# Simulated properties of Sr2SnB12O21, polymorph F1 (part 2 of 2)

The nominal charges in Sr2SnB12O21 are Sr +2, Sn +2, B +3 and O -2. A structure search gave the polymorphs and their orderings their names. “The learned potential” is the interatomic potential of that search. PET-MAD and PET-OMat are open learned potentials, and are named wherever they're used. These logs supplement a report on the compound, whose other calculations supply the inputs that aren't derived here.

F1-1, one ordering of polymorph F1, as relaxed in r²SCAN+rVV10 with no U, in fractional coordinates:
P1; a 6.128, b 6.178, c 8.630, α 78.5, β 71.4, γ 89.1
Sr 0.359 0.808 0.389
Sr 0.693 0.474 0.721
Sn 0.998 0.155 0.041
B 0.846 0.627 0.326
B 0.494 0.000 0.702
B 0.865 0.000 0.437
B 0.233 0.610 0.081
B 0.509 0.959 0.993
B 0.160 0.334 0.368
B 0.527 0.334 0.105
B 0.894 0.941 0.747
B 0.181 0.296 0.658
B 0.831 0.670 0.034
B 0.195 0.668 0.774
B 0.564 0.276 0.413
O 0.666 0.465 0.440
O 0.065 0.502 0.251
O 0.774 0.738 0.188
O 0.092 0.681 0.960
O 0.894 0.773 0.422
O 0.422 0.779 0.705
O 0.040 0.773 0.689
O 0.338 0.797 0.107
O 0.731 0.833 0.917
O 0.447 0.076 0.853
O 0.756 0.011 0.627
O 0.570 0.108 0.085
O 0.116 0.414 0.519
O 0.704 0.104 0.357
O 0.995 0.136 0.773
O 0.089 0.114 0.379
O 0.395 0.168 0.585
O 0.425 0.346 0.291
O 0.223 0.438 0.760
O 0.760 0.446 0.036
O 0.378 0.443 0.021
Sr has 10 O at 2.49–2.88 Å; Sn has 5 O at 2.30–2.71 Å (uncounted ones from 2.80); B has 4 O at 1.41–1.58 Å.
By those neighbours, the Sr polyhedra share edges and faces with one another and form chains; no two Sn share an anion; the B polyhedra share corners with one another and form a three-dimensional network. All the bonds between cations and anions together form a three-dimensional network.

A calculation below may use another cell or other axes, or relax the structure again.

## Native point defects in polymorph F1 of Sr₂SnB₁₂O₂₁

### The set-up

The host is state F1-1, which belongs to polymorph F1. Its space group is P1, with 36 atoms in its smallest cell.

Each defect is put in a supercell of 72 atoms, whose edges are 8.63, 8.77 and 8.85 Å and whose angles are 97.9°, 113.7° and 90.5°. A defect lies 8.63 Å from its nearest image. The supercell's vectors are the rows (1, −1, 0), (1, 1, 0) and (−1, 0, 1) in the small cell's. The cell is held at the perfect crystal's size and shape, as suits a dilute defect, and all the atoms move, with no symmetry imposed.

The energies are from VASP in r²SCAN+rVV10, with plane waves to 420 eV and lighter PAW datasets than the crystal's own relaxation had, as is usual for supercells. The supercell has one k-point, (0.230, −0.188, 0.208), chosen so that the waves of the shortest lattice vectors are small there, which is meant to average a defect level's dispersion. A second point, (0.230, −0.272, −0.292), is used to measure the error of that choice. VASP's output for the small cell, with these settings, ended as follows.

```
       N       E                     dE             d eps       ncg     rms          rms(c)
...
DAV:   2    -0.360391745802E+03    0.58439E-01   -0.26553E-01  9015   0.210E+00    0.237E+00
DAV:   3    -0.360400346249E+03   -0.86004E-02   -0.25670E-01  8910   0.203E+00    0.823E-01
DAV:   4    -0.360396035562E+03    0.43107E-02   -0.25750E-02  8445   0.560E-01    0.680E-01
DAV:   5    -0.360392235791E+03    0.37998E-02   -0.18852E-02  9540   0.571E-01    0.288E-01
DAV:   6    -0.360391365875E+03    0.86992E-03   -0.10320E-02  8535   0.377E-01    0.189E-01
DAV:   7    -0.360390856351E+03    0.50952E-03   -0.10727E-03  8520   0.156E-01    0.884E-02
DAV:   8    -0.360390808770E+03    0.47582E-04   -0.93010E-04  8790   0.121E-01    0.249E-02
DAV:   9    -0.360390810614E+03   -0.18443E-05   -0.70785E-05  5805   0.274E-02
   1 F= -.36039081E+03 E0= -.36039081E+03  d E =-.358860E-46

  free  energy   TOTEN  =      -360.39081061 eV
  energy  without entropy=     -360.39081061  energy(sigma->0) =     -360.39081061
```

The perfect supercell's runs took 7 min of wall time on 16 CPU cores. VASP's last iterations for it, and its energy in eV, were these.

```
       N       E                     dE             d eps       ncg     rms          rms(c)
...
DAV:   3    -0.720852295052E+03   -0.10833E-01   -0.63189E-01   496   0.240E+00    0.111E+00
DAV:   4    -0.720842384903E+03    0.99101E-02   -0.69465E-02   472   0.878E-01    0.798E-01
DAV:   5    -0.720839290144E+03    0.30948E-02   -0.39382E-02   488   0.653E-01    0.267E-01
DAV:   6    -0.720838965659E+03    0.32448E-03   -0.96877E-03   568   0.258E-01    0.203E-01
DAV:   7    -0.720838268271E+03    0.69739E-03   -0.37138E-03   432   0.221E-01    0.675E-02
DAV:   8    -0.720838301617E+03   -0.33346E-04   -0.10198E-03   400   0.946E-02
   1 F= -.72083830E+03 E0= -.72083830E+03  d E =-.500598E-53

  free  energy   TOTEN  =      -720.83830162 eV
  energy  without entropy=     -720.83830162  energy(sigma->0) =     -720.83830162
```

With the second sampling of k, which measures the error of the first, it gave this.

```
   1 F= -.72072715E+03 E0= -.72072715E+03  d E =-.338671E-42
```

Its levels round the gap, in eV, were these.

```
 k-point     1 :       0.2300   -0.1880    0.2080
  band No.  band energies     occupation
    191       2.8417      2.00000
    192       2.8858      2.00000
    193       2.9605      2.00000
    194       3.0069      2.00000
    195       3.8333      2.00000
    196       4.0422      2.00000
    197       9.4028      0.00000
    198       9.4040      0.00000
    199       9.9679      0.00000
    200      10.1105      0.00000
    201      10.3904      0.00000
    202      10.6781      0.00000
```

It printed this electrostatic potential at each atom, as an electron's energy in eV. Its atoms are B 1 to 24, O 25 to 66, Sr 67 to 70 and Sn 71 to 72.

```
       1 -29.8336       2 -30.1269       3 -29.7679       4 -30.0858       5 -29.8358
       6 -30.1068       7 -30.0066       8 -30.2504       9 -30.0155      10 -30.2456
      11 -29.9409      12 -30.1488      13 -29.8336      14 -30.1269      15 -29.7679
      16 -30.0858      17 -29.8358      18 -30.1068      19 -30.0066      20 -30.2503
      21 -30.0155      22 -30.2457      23 -29.9409      24 -30.1488      25 -74.0874
      26 -75.0741      27 -74.0572      28 -75.1772      29 -73.6579      30 -74.1440
      31 -74.1104      32 -73.9570      33 -75.1682      34 -73.9983      35 -75.0893
      36 -73.9869      37 -74.0978      38 -74.0595      39 -74.5302      40 -73.9403
      41 -75.1768      42 -75.1620      43 -73.9347      44 -74.5775      45 -74.0338
      46 -74.0877      47 -75.0741      48 -74.0571      49 -75.1773      50 -73.6578
      51 -74.1439      52 -74.1101      53 -73.9571      54 -75.1678      55 -73.9984
      56 -75.0891      57 -73.9869      58 -74.0979      59 -74.0593      60 -74.5306
      61 -73.9402      62 -75.1771      63 -75.1622      64 -73.9348      65 -74.5776
      66 -74.0338      67 -38.9942      68 -39.1122      69 -38.9942      70 -39.1122
      71-106.8883      72-106.8883
```

With these settings the largest force in the small cell was 0.111 eV/Å, so its atoms were relaxed again, which left 0.018 eV/Å on a 4×4×3 mesh. All the work on the small cell took 4 min of wall time on 60 CPU cores. The perfect supercell's energy is −720.8383 eV, or −10.0116 eV per atom, against −360.3908/36 = −10.0109 from the small cell on that mesh. Defects are compared with the perfect supercell, and the second sampling shows how much of that difference cancels.

A defect's formation energy is

E_f = E_defect − E_perfect + E_corr − Σ n_i μ_i + q (E_v + E_F),

where n_i atoms of element i are added from a reservoir at the chemical potential μ_i, q is the defect's charge, E_v is the top of the valence band, E_F is the Fermi level above it, and E_corr removes what the charge owes to the cell's finite size. The sections that follow find each term.

### The band edges and the screening

These are the small cell's levels, in eV, at the k-points that hold the valence band's top and the conduction band's bottom.

```
 k-point     1 :       0.5000    0.5000    0.3333
  band No.  band energies     occupation
     95       2.7758      2.00000
     96       2.8615      2.00000
     97       3.0123      2.00000
     98       4.0713      2.00000
     99       9.3475      0.00000
    100       9.9550      0.00000
    101      10.4407      0.00000

 k-point    19 :       0.0000    0.5000    0.3333
  band No.  band energies     occupation
     96       2.9112      2.00000
     97       3.0553      2.00000
     98       4.0030      2.00000
     99       9.1179      0.00000
    100      10.0074      0.00000
    101      10.6433      0.00000
    102      11.5685      0.00000
```

In the small cell the valence band's top is at 4.071 eV and the conduction band's bottom at 9.118 eV, from the cell's mean electrostatic potential. That is a gap of 5.05 eV, against 5.08 eV with the fuller PAW datasets and cutoff of the crystal's own relaxation.

A semilocal gap is too narrow, and it's mostly the edges that are wrong, while a localised level stays nearly put against the mean potential. So the edges were also calculated in HSE06, at the same geometry, and both functionals were given the same 2×2×2 mesh. Together the two took 7 min of wall time on 60 CPU cores.

r²SCAN+rVV10 gave these levels at the two edges.

```
 k-point     8 :       0.5000    0.5000    0.5000
  band No.  band energies     occupation
     95       2.7792      2.00000
     96       2.8578      2.00000
     97       3.0179      2.00000
     98       4.0787      2.00000
     99       9.3323      0.00000
    100       9.9490      0.00000
    101      10.4250      0.00000

 k-point     7 :       0.0000    0.5000    0.5000
  band No.  band energies     occupation
     96       2.9434      2.00000
     97       3.0381      2.00000
     98       4.0195      2.00000
     99       9.1173      0.00000
    100       9.9565      0.00000
    101      10.6338      0.00000
    102      11.6078      0.00000
```

HSE06 gave these levels at the two edges.

```
 k-point     8 :       0.5000    0.5000    0.5000
  band No.  band energies     occupation
     95       1.8972      2.00000
     96       1.9647      2.00000
     97       2.1076      2.00000
     98       3.5020      2.00000
     99       9.6084      0.00000
    100      10.2197      0.00000
    101      10.6799      0.00000

 k-point     7 :       0.0000    0.5000    0.5000
  band No.  band energies     occupation
     96       2.0482      2.00000
     97       2.1490      2.00000
     98       3.4447      2.00000
     99       9.3935      0.00000
    100      10.2283      0.00000
    101      10.9037      0.00000
    102      12.0154      0.00000
```

| Edge on that mesh | r²SCAN+rVV10 (eV) | HSE06 (eV) | Shift (eV) |
|---|---|---|---|
| Valence top | 4.079 | 3.502 | −0.577 |
| Conduction bottom | 9.117 | 9.393 | +0.276 |

With those shifts E_v = 4.071 + (−0.577) = 3.495 eV, and the gap is 9.118 + (0.276) − (3.495) = 5.90 eV. All Fermi levels and transition levels below are measured from this E_v. The defects' own energies stay those of r²SCAN+rVV10. Spin–orbit coupling is left out.

A charged defect is screened by both the electrons and the relaxed ions, so its correction needs the static permittivity.

The tensor is the one that DFT gave for this polymorph's dielectric response, and its principal values are 10.0, 10.3 and 85.9.

| Static permittivity | x | y | z |
|---|---|---|---|
| x | 44.69 | 18.23 | −33.10 |
| y | 18.23 | 19.77 | −17.25 |
| z | −33.10 | −17.25 | 41.70 |

### The chemical potentials

The potentials must add up to the crystal's energy, and mustn't be so high that another phase would grow instead. From the competing phases that the structure search had relaxed in its learned potential, those that bound this region were picked, with the pure elements, and calculated with the supercells' settings. Each takes the form that that potential puts lowest at 0 K, or a nearly equal one, so molecular elements are solids or lone molecules with no thermal energy. A phase whose cell had already been relaxed in DFT, for the crystal's stability, keeps that cell, and only its atoms move. A large or difficult phase's cell was relaxed in the machine-learned potential that the table names, and only its atoms in DFT.

VASP's last line for each phase is this, with the cell that it's for.

```
B6O9            1 F= -.13424456E+03 E0= -.13424456E+03  d E =-.368234E-19
Sn2O4           1 F= -.83340218E+02 E0= -.83340218E+02  d E =-.624533E-23
B8O14Sn2        1 F= -.24590751E+03 E0= -.24590751E+03  d E =-.617418E-22
B8O14Sr2        1 F= -.23781983E+03 E0= -.23781983E+03  d E =-.144336E-31
Sr1             1 F= -.14837438E+02 E0= -.14833116E+02  d E =-.864406E-02
B12             1 F= -.87849406E+02 E0= -.87849406E+02  d E =-.232742E-17
O36Sn12B16      1 F= -.75541649E+03 E0= -.75541649E+03  d E =-.499426E-26
O2              1 F= -.11352063E+02 E0= -.11352063E+02  d E =-.307837E-23  mag=     2.0000
Sn2             1 F= -.48676828E+02 E0= -.48676575E+02  d E =-.505333E-03
```

A phase's energy is its E0 over its atoms, and its formation energy is that less the pure elements' in the same proportions. For the crystal that is −10.0109 − (0.0556 × (−14.8331) + 0.0278 × (−24.3383) + 0.3333 × (−7.3208) + 0.5833 × (−5.6760)) = −2.759 eV per atom.

| Phase | Space group | Energy (eV/atom) | Formation energy (eV/atom) | In the learned potential | Source | Wall time |
|---|---|---|---|---|---|---|
| B₂O₃ | Cmc2_1 | −8.9496 | −2.616 | −2.651 | DFT | 3 min on 60 CPU cores, with the cell held |
| SnO₂ | P4_2/mnm | −13.8900 | −1.993 | −1.961 | DFT | 2 min on 16 CPU cores, with the cell's relaxation |
| SnB₄O₇ | Pmn2_1 | −10.2461 | −2.467 | −2.479 | DFT | 8 min on 60 CPU cores, with the cell held |
| SrB₄O₇ | Pmn2_1 | −9.9092 | −2.922 | −2.940 | DFT | 13 min on 60 CPU cores, with the cell held |
| Sr | Fm-3m | −14.8331 | 0.000 | 0.000 | DFT | 1 min on 16 CPU cores, with the cell's relaxation |
| B | R-3m | −7.3208 | 0.000 | 0.000 | DFT | 3 min on 16 CPU cores, with the cell's relaxation |
| Sn₃B₄O₉ | P2_1/c | −11.8034 | −2.217 | −2.227 | DFT, in PET-MAD's cell | 55 min on 60 CPU cores, with the cell held |
| O | a lone molecule | −5.6760 | 0.000 | 0.000 | DFT | 9 min on 16 CPU cores, with the cell held |
| Sn | Fd-3m | −24.3383 | 0.000 | 0.000 | DFT | 2 min on 16 CPU cores, with the cell's relaxation |
| Sr₂SnB₁₂O₂₁ | P1 | −10.0109 | −2.759 |  | DFT |  |

With these settings the crystal lies 11 meV per atom above a mixture of SnB₄O₇ and SrB₄O₇, so no chemical potentials make it stable. A choice has to be made, and the one made here is to raise every other phase by those 11 meV per atom. The crystal then just touches that mixture, and the potentials can move only as far as the mixture's own can. This describes a metastable crystal that is kept from splitting, and a potential can exceed its pure element's by that much.

Writing Δμ for a potential less the pure element's, the crystal requires 0.0556 Δμ(Sr) + 0.0278 Δμ(Sn) + 0.3333 Δμ(B) + 0.5833 Δμ(O) = −2.759 eV. The region's corners are these, in eV.

| Δμ(Sr) | Δμ(Sn) | Δμ(B) | Δμ(O) | Phases that it touches |
|---|---|---|---|---|
| −6.36 | −0.90 | −2.72 | −2.53 | B₂O₃, SnO₂, SnB₄O₇, SrB₄O₇ |
| −5.45 | 0.01 | −1.36 | −3.43 | B₂O₃, SnB₄O₇, SrB₄O₇, Sn |
| −5.45 | 0.01 | −2.16 | −2.98 | SnO₂, SnB₄O₇, SrB₄O₇, Sn |

Two conditions are followed in full, each the mean of the corners at one extreme. O-rich, where the crystal touches B₂O₃, SnO₂, SnB₄O₇ and SrB₄O₇, has Δμ = −6.36 eV for Sr, −0.90 eV for Sn, −2.72 eV for B and −2.53 eV for O. O-poor, where the crystal touches B₂O₃, SnB₄O₇, SrB₄O₇ and Sn, has Δμ = −5.45 eV for Sr, 0.01 eV for Sn, −1.36 eV for B and −3.43 eV for O.

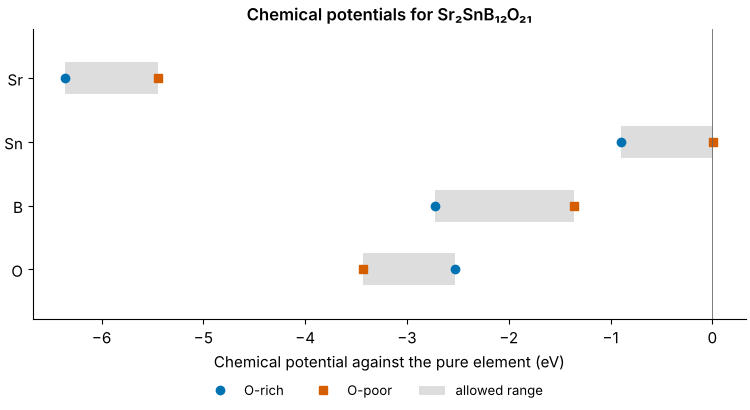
The range over which each element's chemical potential can vary, and its values under the two conditions that are used. The ranges aren't independent, since the potentials must add up to the crystal's own energy.

### Choosing each defect's site

The small cell has 36 distinct sites, and the widest corners of the atoms' Voronoi cells give 8 distinct voids. Its vectors are (6.128, −0.001, 0.000), (0.100, 6.177, −0.003) and (2.750, 1.686, 8.004) Å.

| Site | Fractional coordinates | In the small cell | Nearest atom (Å) |
|---|---|---|---|
| Sr1 | 0.359 0.808 0.389 | 1 |  |
| Sr2 | 0.693 0.474 0.721 | 1 |  |
| Sn1 | 0.998 0.155 0.041 | 1 |  |
| B1 | 0.846 0.627 0.326 | 1 |  |
| B2 | 0.494 0.000 0.702 | 1 |  |
| B3 | 0.865 0.000 0.437 | 1 |  |
| B4 | 0.233 0.610 0.081 | 1 |  |
| B5 | 0.509 0.959 0.993 | 1 |  |
| B6 | 0.160 0.334 0.368 | 1 |  |
| B7 | 0.527 0.334 0.105 | 1 |  |
| B8 | 0.894 0.941 0.747 | 1 |  |
| B9 | 0.181 0.296 0.658 | 1 |  |
| B10 | 0.831 0.670 0.034 | 1 |  |
| B11 | 0.195 0.668 0.774 | 1 |  |
| B12 | 0.564 0.276 0.413 | 1 |  |
| O1 | 0.666 0.465 0.440 | 1 |  |
| O2 | 0.065 0.502 0.251 | 1 |  |
| O3 | 0.774 0.738 0.188 | 1 |  |
| O4 | 0.092 0.681 0.960 | 1 |  |
| O5 | 0.894 0.773 0.422 | 1 |  |
| O6 | 0.422 0.779 0.705 | 1 |  |
| O7 | 0.040 0.773 0.689 | 1 |  |
| O8 | 0.338 0.797 0.107 | 1 |  |
| O9 | 0.731 0.833 0.917 | 1 |  |
| O10 | 0.447 0.076 0.853 | 1 |  |
| O11 | 0.756 0.011 0.627 | 1 |  |
| O12 | 0.570 0.108 0.085 | 1 |  |
| O13 | 0.116 0.414 0.519 | 1 |  |
| O14 | 0.704 0.104 0.357 | 1 |  |
| O15 | 0.995 0.136 0.773 | 1 |  |
| O16 | 0.089 0.114 0.379 | 1 |  |
| O17 | 0.395 0.168 0.585 | 1 |  |
| O18 | 0.425 0.346 0.291 | 1 |  |
| O19 | 0.223 0.438 0.760 | 1 |  |
| O20 | 0.760 0.446 0.036 | 1 |  |
| O21 | 0.378 0.443 0.021 | 1 |  |
| void 1 | 0.235 0.087 0.148 | 1 | 1.95 |
| void 2 | 0.077 0.953 0.213 | 1 | 1.92 |
| void 3 | 0.413 0.601 0.558 | 1 | 1.85 |
| void 4 | 0.577 0.734 0.493 | 1 | 1.84 |
| void 5 | 0.909 0.403 0.825 | 1 | 1.83 |
| void 6 | 0.752 0.276 0.888 | 1 | 1.82 |
| void 7 | 0.150 0.978 0.901 | 1 | 1.82 |
| void 8 | 0.823 0.308 0.568 | 1 | 1.82 |

Every vacancy, interstitial and antisite was first relaxed, shaken and neutral, in the potential PET-MAD, with the far atoms held, and the lowest site of each kind went on to DFT. Cations and anions were put on one another's sites only where their electronegativities are close. Such a potential knows no charge states, so a charged defect may prefer another site. The table gives the energy that it returned for each, in eV, with a star where the relaxation hadn't ended. The perfect supercell's was −611.647.

| Defect | Sites | Chosen |
|---|---|---|
| Sr vacancy | Sr1 −600.774; Sr2 −601.111 | Sr2 |
| Sr interstitial | void 1 −608.668; void 2 −608.723; void 3 −607.243; void 4 −607.421; void 5 −607.076*; void 6 −607.430; void 7 −607.679; void 8 −606.633 | void 2 |
| Sr-on-Sn antisite | Sn1 −614.650 | Sn1 |
| Sr-on-B antisite | B1 −597.928; B2 −601.085; B3 −598.306; B4 −602.289; B5 −599.952; B6 −602.364; B7 −601.126; B8 −601.277; B9 −598.610; B10 −601.777; B11 −598.260; B12 −601.149 | B6 |
| Sn vacancy | Sn1 −603.398 | Sn1 |
| Sn interstitial | void 1 −606.143; void 2 −606.240; void 3 −605.531; void 4 −605.594; void 5 −606.284; void 6 −606.213; void 7 −605.067; void 8 −604.655 | void 5 |
| Sn-on-Sr antisite | Sr1 −608.642; Sr2 −608.654 | Sr2 |
| Sn-on-B antisite | B1 −601.288; B2 −601.685; B3 −601.639; B4 −601.880; B5 −601.585; B6 −601.791; B7 −601.526; B8 −601.856; B9 −601.312; B10 −601.778; B11 −601.206; B12 −601.822 | B4 |
| B vacancy | B1 −594.062; B2 −595.226; B3 −596.391; B4 −596.413; B5 −595.924; B6 −594.314*; B7 −596.352; B8 −595.408; B9 −595.761; B10 −597.097; B11 −594.980; B12 −595.531 | B10 |
| B interstitial | void 1 −612.424; void 2 −612.612; void 3 −611.802; void 4 −611.803; void 5 −612.640; void 6 −611.509; void 7 −612.439; void 8 −611.123 | void 5 |
| B-on-Sr antisite | Sr1 −609.680; Sr2 −609.341 | Sr1 |
| B-on-Sn antisite | Sn1 −612.471 | Sn1 |
| O vacancy | O1 −599.243; O2 −598.896; O3 −599.652; O4 −598.824; O5 −598.970; O6 −599.265; O7 −599.484; O8 −599.429; O9 −599.126; O10 −599.680; O11 −599.200; O12 −599.034; O13 −599.497; O14 −599.615; O15 −599.308; O16 −599.303; O17 −598.690; O18 −598.426*; O19 −599.007; O20 −599.365; O21 −599.610 | O10 |
| O interstitial | void 1 −615.251; void 2 −615.250; void 3 −614.445; void 4 −614.318; void 5 −614.518; void 6 −614.561; void 7 −612.756; void 8 −613.236 | void 1 |

Together these 98 relaxations took 3 min of wall time on 60 CPU cores.

### How a charged supercell is read

A charged supercell has a neutralising background, and its charge meets its own images. The correction is that of Kumagai and Oba: the energy of a point charge's lattice in the permittivity above is taken away, and so is q times the constant by which the potential at the far atoms differs from that point charge's. The scatter about that constant, to which strain, shifted layers and any carrier held far from the defect also add, goes into the error bar. One thing is added to their method. A host atom whose potential misses the far atoms' median by over 1.5 V, and five times their median miss, has usually changed its charge or its bonds. So it and its nearest neighbours aren't counted among the far atoms.

Each defect's orbitals are measured from the perfect supercell's highest filled level, 4.042 eV, after aligning the two cells' mean potentials. Those well inside its gap, which ends at 5.36 eV on this scale, are listed, with the last filled and first empty ones. That highest level isn't E_v, since the supercell's one k-point misses the true band edges. In the same functional those lie at 0.03 and 5.08 eV on this scale. Atoms are numbered as in each supercell.

An orbital spans 1/Σw² atoms, where w are its shares in the atoms' spheres. The perfect supercell's highest filled and lowest empty orbitals span 9.9 and 3.7. A carrier counts as gone to a band if its orbital spans over 40% as many atoms as that band's, and lies no more than 0.35 eV into the gap from it. If the orbital closely resembles the band's own, twice that depth is allowed. An orbital that spans at most 12 atoms, and is centred within 3.2 Å of the defect, always counts as the defect's own. So does one that is mostly on a single ion, or whose band's edge is itself a level of single ions.

### The defects, one by one

Each energy's error bar adds these in quadrature, in this order: its change with the second sampling of k, the charge times the scatter of the far atoms' potentials, and the energy that the optimiser still expected to gain, or that of the last three steps where a large force was left. The sum goes up to the next 0.01 eV, unless it's within 0.003 eV of the one below, and is never under 0.01 eV. In VASP's lines F is the free energy and E0 the energy without smearing, which is the one used, and the count of steps starts again whenever the program did. Each defect's first charges were guessed from its ions' nominal charges or valence electrons, and go up to three steps towards neutral or just past it. The cheaper defects at least got a further charge where the last had a half-filled level or lost a carrier to a band, and some a second start where two charges had relaxed to different structures. Where a cation can lose or gain a lone pair, a charge two away from the nominal one was also started that way, though its carriers may have ended elsewhere, as its orbitals show. A transition level's error bar is found in the same way, from the difference of its two states' changes with k and from their other parts, over the change of charge.

The nominal charges, +2 for Sr, +2 for Sn, +3 for B and −2 for O, balance the formula and choose the charges and dopants that are tried. They needn't be the ions' real ones.

#### The Sr vacancy, on site Sr2

##### Charge 0

VASP printed this energy after each step of the relaxation, in eV, and then these last iterations.

```
   1 F= -.69488640E+03 E0= -.69488640E+03  d E =-.951155E-09  mag=    -0.0007
   1 F= -.69377752E+03 E0= -.69377752E+03  d E =-.693778E+03  mag=    -0.0000
   2 F= -.69576007E+03 E0= -.69576007E+03  d E =-.695760E+03  mag=     0.0000
   1 F= -.69554920E+03 E0= -.69554920E+03  d E =-.200760E-13  mag=     0.0000
   1 F= -.69610737E+03 E0= -.69610737E+03  d E =-.172181E-16  mag=     0.0000
   1 F= -.69600489E+03 E0= -.69600489E+03  d E =-.790897E-16  mag=    -0.0000
   1 F= -.69618901E+03 E0= -.69618901E+03  d E =-.190170E-17  mag=     0.0000
   1 F= -.69610519E+03 E0= -.69610519E+03  d E =-.521104E-15  mag=     0.0000
   1 F= -.69625907E+03 E0= -.69625907E+03  d E =-.316229E-15  mag=     0.0000
   1 F= -.69618048E+03 E0= -.69618048E+03  d E =-.331147E-26  mag=    -0.0000
   1 F= -.69624701E+03 E0= -.69624701E+03  d E =-.953223E-12  mag=    -0.0000
   1 F= -.69623420E+03 E0= -.69623420E+03  d E =-.111197E-19  mag=    -0.0000
   1 F= -.69623803E+03 E0= -.69623803E+03  d E =-.350553E-23  mag=     0.0000
   1 F= -.69621408E+03 E0= -.69621408E+03  d E =-.247164E-21  mag=     0.0000
   1 F= -.69627862E+03 E0= -.69627862E+03  d E =-.101711E-11  mag=     0.0000
   1 F= -.69627844E+03 E0= -.69627844E+03  d E =-.422800E-14  mag=     0.0000
   1 F= -.69628176E+03 E0= -.69628176E+03  d E =-.238402E-14  mag=     0.0000
   1 F= -.69628072E+03 E0= -.69628072E+03  d E =-.829597E-12  mag=    -0.0000
   1 F= -.69628584E+03 E0= -.69628584E+03  d E =-.251121E-15  mag=    -0.0000
   1 F= -.69639148E+03 E0= -.69639148E+03  d E =-.239019E-28  mag=    -0.0000
   1 F= -.69638535E+03 E0= -.69638535E+03  d E =-.328984E-12  mag=    -0.0000
   1 F= -.69645742E+03 E0= -.69645742E+03  d E =-.273293E-13  mag=     0.0000
   1 F= -.69643006E+03 E0= -.69643006E+03  d E =-.122791E-13  mag=     0.0000
   1 F= -.69648490E+03 E0= -.69648490E+03  d E =-.438676E-50  mag=     0.0000
   1 F= -.69648788E+03 E0= -.69648788E+03  d E =-.199615E-12  mag=     0.0000
   1 F= -.69649235E+03 E0= -.69649235E+03  d E =-.223709E-51  mag=     0.0000
   1 F= -.69648819E+03 E0= -.69648819E+03  d E =-.482521E-11  mag=     0.0000
   1 F= -.69649596E+03 E0= -.69649596E+03  d E =-.132819E-13  mag=     0.0000
   1 F= -.69648836E+03 E0= -.69648836E+03  d E =-.452676E-56  mag=     0.0000
   1 F= -.69649909E+03 E0= -.69649909E+03  d E =-.182026E-54  mag=     0.0000
   1 F= -.69649183E+03 E0= -.69649183E+03  d E =-.108869E-12  mag=     0.0000
   1 F= -.69650062E+03 E0= -.69650062E+03  d E =-.888740E-15  mag=     0.0000
   1 F= -.69649321E+03 E0= -.69649321E+03  d E =-.891988E-57  mag=     0.0000
   1 F= -.69650166E+03 E0= -.69650166E+03  d E =-.439685E-49  mag=     0.0000
   1 F= -.69648898E+03 E0= -.69648898E+03  d E =-.175710E-13  mag=     0.0000

       N       E                     dE             d eps       ncg     rms          rms(c)
...
DAV:   3    -0.696475726466E+03    0.16055E+00   -0.50164E-01   920   0.349E+00    0.926E-01
DAV:   4    -0.696493951459E+03   -0.18225E-01   -0.22952E-01   920   0.136E+00    0.771E-01
DAV:   5    -0.696489400749E+03    0.45507E-02   -0.44458E-02   968   0.786E-01    0.289E-01
DAV:   6    -0.696489291824E+03    0.10892E-03   -0.68960E-03   896   0.273E-01    0.190E-01
DAV:   7    -0.696488910909E+03    0.38092E-03   -0.22162E-03   848   0.213E-01    0.409E-02
DAV:   8    -0.696488975440E+03   -0.64531E-04   -0.95529E-04   816   0.993E-02
   1 F= -.69648898E+03 E0= -.69648898E+03  d E =-.175710E-13  mag=     0.0000

  free  energy   TOTEN  =      -696.48897544 eV
  energy  without entropy=     -696.48897544  energy(sigma->0) =     -696.48897544
```

It has 2 holes more than the nominal charges would give. It started from PET-MAD's structure, with the bonds round one or two ions bent to hold the extra charge, slightly shaken. In 35 steps F fell by 1.60 eV, E0 ended at −696.4890 eV, and the largest force ended at 0.312 eV/Å. The cell's moment is 0.00 μB. The relaxation and the second sampling of k took 70 min of wall time on 16 CPU cores.

Its atoms are B 1 to 24, O 25 to 66, Sr 67 to 69 and Sn 70 to 71. These are the relaxed atoms nearest to the defect, and any others that moved far or hold much spin, with the moments that VASP found in their spheres.

| Atom | From the defect (Å) | Offset x, y, z (Å) | Moved (Å) | Moment (μB) |
|---|---|---|---|---|
| O25 | 2.49 | −0.97 −0.47 −2.25 | 0.06 | 0.01 |
| O30 | 2.54 | −1.71 1.87 −0.16 | 0.04 | 0.00 |
| O58 | 2.73 | 2.07 −0.70 −1.64 | 0.05 | 0.00 |
| O66 | 2.74 | −1.23 0.19 2.45 | 0.18 | −0.08 |
| O52 | 2.81 | 2.10 1.84 −0.28 | 0.06 | 0.00 |
| O65 | 2.85 | 1.25 0.40 2.53 | 0.04 | 0.06 |
| O34 | 2.86 | −1.30 −2.29 1.12 | 0.14 | −0.05 |
| O43 | 2.86 | −2.83 −0.16 0.35 | 0.07 | −0.02 |
| O39 | 2.89 | 1.99 −2.06 0.42 | 0.07 | 0.05 |
| O29 | 2.90 | 0.50 1.39 −2.49 | 0.13 | 0.00 |
| B21 | 3.06 | 2.76 −1.20 −0.54 | 0.05 | 0.00 |
| B19 | 3.07 | 0.02 −0.25 3.06 | 0.04 | 0.00 |
| O35 | 3.10 | 0.06 −3.01 −0.72 | 0.04 | 0.00 |
| O33 | 3.13 | 0.81 2.59 1.57 | 0.04 | 0.01 |
| Sn71 | 3.67 | 2.62 −1.25 2.25 | 0.37 | 0.38 |
| Sn70 | 3.91 | −3.02 −1.22 2.16 | 0.59 | −0.39 |

VASP's levels round the last filled one were these, in eV.

```
 spin component 1
 k-point     1 :       0.2300   -0.1880    0.2080
  band No.  band energies     occupation
    186       2.5407      1.00000
    187       2.6169      1.00000
    188       2.6628      1.00000
    189       2.7545      1.00000
    190       2.8982      1.00000
    191       3.1607      1.00000
    192       4.2505      0.00000
    193       8.8418      0.00000
    194       9.6859      0.00000
    195       9.8200      0.00000
    196      10.2222      0.00000
    197      10.4625      0.00000
 spin component 2
 k-point     1 :       0.2300   -0.1880    0.2080
  band No.  band energies     occupation
    186       2.5427      1.00000
    187       2.6092      1.00000
    188       2.6790      1.00000
    189       2.7553      1.00000
    190       2.9934      1.00000
    191       3.2704      1.00000
    192       3.9936      0.00000
    193       9.1839      0.00000
    194       9.4032      0.00000
    195       9.6716      0.00000
    196      10.3021      0.00000
    197      10.5777      0.00000
```

The mean potential at the atoms differs from the perfect cell's so that +0.467 eV is added to each, and the perfect cell's highest filled level, 4.042 eV, is taken away. The shares are from VASP's projections on the atoms.

| Spin | Band | Level (eV) | Filling | Atoms spanned | Largest shares |
|---|---|---|---|---|---|
| up | 191 | −0.41 | 1.00 | 9.7 | Sn71 25%, O27 13%, O25 8% |
| up | 192 | 0.68 | 0.00 | 3.8 | Sn70 48%, O44 9%, O66 9% |
| down | 191 | −0.30 | 1.00 | 6.3 | Sn70 36%, O66 8%, O44 8% |
| down | 192 | 0.42 | 0.00 | 4.2 | Sn71 47%, O65 8%, O39 6% |

E_defect − E_perfect = −696.4890 − (−720.8383) = 24.349 eV.

With the second sampling of k the same atoms gave this.

```
   1 F= -.69641166E+03 E0= -.69641166E+03  d E =-.525130E-26  mag=    -0.0000
```

There the difference is −696.4117 − (−720.7272) = 24.315 eV. The error bar is √(0.034² + 0.019²), which is rounded to 0.04 eV.

Against the pure elements, with E_F = 0, E_f = 24.349 + (−14.833) = 9.52 ± 0.04 eV. It becomes 9.52 + (−6.36) = 3.16 eV when O-rich and 9.52 + (−5.45) = 4.07 eV when O-poor.

##### Charge 0, another start, started with one Sn oxidised by two

VASP printed this energy after each step of the relaxation, in eV, and then these last iterations.

```
   1 F= -.67557951E+03 E0= -.67557951E+03  d E =-.752532E-38
   1 F= -.68638497E+03 E0= -.68638497E+03  d E =-.686385E+03
   2 F= -.69153884E+03 E0= -.69153884E+03  d E =-.691539E+03
   3 F= -.69462871E+03 E0= -.69462871E+03  d E =-.694629E+03
   4 F= -.69510422E+03 E0= -.69510422E+03  d E =-.695104E+03
   5 F= -.69474000E+03 E0= -.69474000E+03  d E =-.694740E+03
   6 F= -.69586023E+03 E0= -.69586023E+03  d E =-.695860E+03
   7 F= -.69556106E+03 E0= -.69556106E+03  d E =-.695561E+03
   8 F= -.69611046E+03 E0= -.69611046E+03  d E =-.696110E+03
   9 F= -.69570504E+03 E0= -.69570504E+03  d E =-.695705E+03
  10 F= -.69621646E+03 E0= -.69621646E+03  d E =-.696216E+03
  11 F= -.69608626E+03 E0= -.69608626E+03  d E =-.696086E+03
  12 F= -.69627072E+03 E0= -.69627072E+03  d E =-.696271E+03
  13 F= -.69618504E+03 E0= -.69618504E+03  d E =-.696185E+03
  14 F= -.69627357E+03 E0= -.69627357E+03  d E =-.696274E+03
  15 F= -.69626194E+03 E0= -.69626194E+03  d E =-.696262E+03
  16 F= -.69626800E+03 E0= -.69626800E+03  d E =-.696268E+03
  17 F= -.69624472E+03 E0= -.69624472E+03  d E =-.696245E+03
  18 F= -.69628644E+03 E0= -.69628644E+03  d E =-.696286E+03
  19 F= -.69626453E+03 E0= -.69626453E+03  d E =-.696265E+03
  20 F= -.69628713E+03 E0= -.69628713E+03  d E =-.696287E+03
  21 F= -.69628330E+03 E0= -.69628330E+03  d E =-.696283E+03
  22 F= -.69628637E+03 E0= -.69628637E+03  d E =-.696286E+03
  23 F= -.69627866E+03 E0= -.69627866E+03  d E =-.696279E+03
  24 F= -.69628705E+03 E0= -.69628705E+03  d E =-.696287E+03
  25 F= -.69627188E+03 E0= -.69627188E+03  d E =-.696272E+03
   1 F= -.69627186E+03 E0= -.69627186E+03  d E =-.988555E-24
   1 F= -.69628704E+03 E0= -.69628704E+03  d E =-.246701E-12

       N       E                     dE             d eps       ncg     rms          rms(c)
...
DAV:   6    -0.696287998540E+03    0.30715E-02   -0.55172E-02   624   0.776E-01    0.455E-01
DAV:   7    -0.696287870558E+03    0.12798E-03   -0.37009E-02   584   0.612E-01    0.268E-01
DAV:   8    -0.696288311199E+03   -0.44064E-03   -0.42833E-02   568   0.565E-01    0.299E-01
DAV:   9    -0.696286897980E+03    0.14132E-02   -0.26141E-02   544   0.444E-01    0.106E-01
DAV:  10    -0.696287040104E+03   -0.14212E-03   -0.43025E-03   408   0.158E-01    0.606E-02
DAV:  11    -0.696287039565E+03    0.53904E-06   -0.10002E-03   232   0.903E-02
   1 F= -.69628704E+03 E0= -.69628704E+03  d E =-.246701E-12

  free  energy   TOTEN  =      -696.28703956 eV
  energy  without entropy=     -696.28703956  energy(sigma->0) =     -696.28703956
```

It started from the atoms of charge −1, with that cation's neighbours drawn in. In 28 steps F fell by 20.71 eV, E0 ended at −696.2870 eV, and the largest force ended at 0.159 eV/Å. Its electrons are even in number, and this run had no unpaired spins. The relaxation and the second sampling of k took 17 min of wall time on 16 CPU cores.

Its atoms are B 1 to 24, O 25 to 66, Sr 67 to 69 and Sn 70 to 71. These are the relaxed atoms nearest to the defect, and any others that moved far.

| Atom | From the defect (Å) | Offset x, y, z (Å) | Moved (Å) |
|---|---|---|---|
| O25 | 2.46 | −0.97 −0.53 −2.20 | 0.05 |
| O30 | 2.51 | −1.71 1.84 −0.12 | 0.04 |
| O58 | 2.71 | 2.05 −0.75 −1.61 | 0.03 |
| O52 | 2.77 | 2.10 1.80 −0.25 | 0.07 |
| O66 | 2.78 | −1.25 0.12 2.48 | 0.20 |
| O65 | 2.84 | 1.22 0.33 2.55 | 0.05 |
| O29 | 2.85 | 0.48 1.34 −2.47 | 0.13 |
| O43 | 2.86 | −2.83 −0.19 0.37 | 0.05 |
| O34 | 2.92 | −1.31 −2.33 1.16 | 0.15 |
| O39 | 2.92 | 1.99 −2.09 0.46 | 0.06 |
| B21 | 3.06 | 2.75 −1.25 −0.50 | 0.05 |
| B1 | 3.10 | −0.15 0.24 −3.09 | 0.05 |
| O33 | 3.11 | 0.82 2.54 1.60 | 0.04 |
| B19 | 3.12 | 0.03 −0.33 3.10 | 0.06 |
| Sn71 | 3.84 | 2.76 −1.29 2.33 | 0.33 |
| Sn70 | 3.89 | −2.99 −1.24 2.17 | 0.65 |

VASP's levels round the last filled one were these, in eV.

```
 k-point     1 :       0.2300   -0.1880    0.2080
  band No.  band energies     occupation
    186       2.5315      2.00000
    187       2.5856      2.00000
    188       2.6545      2.00000
    189       2.7431      2.00000
    190       2.9509      2.00000
    191       3.4397      2.00000
    192       3.7403      0.00000
    193       9.0345      0.00000
    194       9.4829      0.00000
    195       9.7118      0.00000
    196      10.1788      0.00000
    197      10.4740      0.00000
```

The mean potential at the atoms differs from the perfect cell's so that +0.473 eV is added to each, and the perfect cell's highest filled level, 4.042 eV, is taken away. The shares are from VASP's projections on the atoms.

| Band | Level (eV) | Filling | Atoms spanned | Largest shares |
|---|---|---|---|---|
| 191 | −0.13 | 1.00 | 8.6 | Sn71 29%, Sn70 12%, O55 5% |
| 192 | 0.17 | 0.00 | 7.3 | Sn70 32%, Sn71 12%, O44 7% |

The orbital that holds the hole, or part of it, spans 7.3 atoms and lies near the valence band's edge, so the hole has gone to the band. Another start for this charge left no carrier in a band, and that one counts as the defect's own state. Its cell's energy is 0.20 eV lower than this.

##### Charge −1

VASP printed this energy after each step of the relaxation, in eV, and then these last iterations.

```
   1 F= -.69059827E+03 E0= -.69059827E+03  d E =-.449848E-08  mag=     0.9998
   1 F= -.69184550E+03 E0= -.69184550E+03  d E =-.691845E+03  mag=     0.9990
   2 F= -.69054434E+03 E0= -.69054434E+03  d E =-.690544E+03  mag=     1.0000
   3 F= -.69226343E+03 E0= -.69226343E+03  d E =-.692263E+03  mag=     1.0001
   4 F= -.69176685E+03 E0= -.69176685E+03  d E =-.691767E+03  mag=     1.0005
   5 F= -.69245454E+03 E0= -.69245454E+03  d E =-.692455E+03  mag=     1.0000
   6 F= -.69253347E+03 E0= -.69253347E+03  d E =-.692533E+03  mag=     1.0000
   7 F= -.69245062E+03 E0= -.69245062E+03  d E =-.692451E+03  mag=     0.9999
   8 F= -.69257074E+03 E0= -.69257074E+03  d E =-.692571E+03  mag=     1.0002
   9 F= -.69257322E+03 E0= -.69257322E+03  d E =-.692573E+03  mag=     0.9998
  10 F= -.69258221E+03 E0= -.69258221E+03  d E =-.692582E+03  mag=     0.9999
  11 F= -.69257809E+03 E0= -.69257809E+03  d E =-.692578E+03  mag=     1.0001
  12 F= -.69259894E+03 E0= -.69259894E+03  d E =-.692599E+03  mag=     1.0000
  13 F= -.69260281E+03 E0= -.69260281E+03  d E =-.692603E+03  mag=     1.0004
  14 F= -.69263356E+03 E0= -.69263356E+03  d E =-.692634E+03  mag=     1.0002
  15 F= -.69265688E+03 E0= -.69265688E+03  d E =-.692657E+03  mag=     1.0001
  16 F= -.69268889E+03 E0= -.69268889E+03  d E =-.692689E+03  mag=     1.0000
  17 F= -.69263736E+03 E0= -.69263736E+03  d E =-.692637E+03  mag=     1.0001
  18 F= -.69272332E+03 E0= -.69272332E+03  d E =-.692723E+03  mag=     1.0000
  19 F= -.69273633E+03 E0= -.69273633E+03  d E =-.692736E+03  mag=     1.0000
  20 F= -.69272073E+03 E0= -.69272073E+03  d E =-.692721E+03  mag=     1.0000
  21 F= -.69273978E+03 E0= -.69273978E+03  d E =-.692740E+03  mag=     1.0000
  22 F= -.69272375E+03 E0= -.69272375E+03  d E =-.692724E+03  mag=     1.0000
  23 F= -.69274106E+03 E0= -.69274106E+03  d E =-.692741E+03  mag=     1.0000
  24 F= -.69271544E+03 E0= -.69271544E+03  d E =-.692715E+03  mag=     1.0000
  25 F= -.69274352E+03 E0= -.69274352E+03  d E =-.692744E+03  mag=     1.0000
  26 F= -.69273957E+03 E0= -.69273957E+03  d E =-.692740E+03  mag=     1.0000
  27 F= -.69274386E+03 E0= -.69274386E+03  d E =-.692744E+03  mag=     1.0000
  28 F= -.69273774E+03 E0= -.69273774E+03  d E =-.692738E+03  mag=     1.0000
   1 F= -.69273773E+03 E0= -.69273773E+03  d E =-.257902E-39  mag=     1.0000

       N       E                     dE             d eps       ncg     rms          rms(c)
DAV:   1    -0.692737736966E+03   -0.69274E+03   -0.73887E-05   432   0.448E-02    0.119E-02
DAV:   2    -0.692737733430E+03    0.35363E-05   -0.25016E-05   432   0.235E-02    0.864E-03
DAV:   3    -0.692737732757E+03    0.67300E-06   -0.31310E-05   424   0.253E-02    0.505E-03
DAV:   4    -0.692737733282E+03   -0.52550E-06   -0.76978E-06   416   0.142E-02
   1 F= -.69273773E+03 E0= -.69273773E+03  d E =-.257902E-39  mag=     1.0000

  free  energy   TOTEN  =      -692.73773328 eV
  energy  without entropy=     -692.73773328  energy(sigma->0) =     -692.73773328
```

It has 1 hole more than the nominal charges would give. It started from the perfect crystal's positions, with the bonds round one or two ions bent to hold the extra charge, slightly shaken. In 30 steps F fell by 2.14 eV, E0 ended at −692.7377 eV, and the largest force ended at 0.169 eV/Å. The cell's moment is 1.00 μB. The relaxation and the second sampling of k took 23 min of wall time on 16 CPU cores.

Its atoms are B 1 to 24, O 25 to 66, Sr 67 to 69 and Sn 70 to 71. These are the relaxed atoms nearest to the defect, and any others that moved far or hold much spin, with the moments that VASP found in their spheres.

| Atom | From the defect (Å) | Offset x, y, z (Å) | Moved (Å) | Moment (μB) |
|---|---|---|---|---|
| O25 | 2.47 | −0.96 −0.48 −2.23 | 0.05 | 0.00 |
| O30 | 2.53 | −1.71 1.86 −0.15 | 0.04 | 0.00 |
| O58 | 2.73 | 2.06 −0.70 −1.64 | 0.04 | 0.00 |
| O66 | 2.75 | −1.24 0.18 2.45 | 0.19 | 0.09 |
| O52 | 2.80 | 2.10 1.83 −0.27 | 0.06 | 0.00 |
| O65 | 2.82 | 1.21 0.38 2.52 | 0.06 | 0.01 |
| O34 | 2.85 | −1.29 −2.28 1.12 | 0.13 | 0.05 |
| O43 | 2.88 | −2.85 −0.16 0.37 | 0.09 | 0.01 |
| O39 | 2.88 | 1.99 −2.05 0.41 | 0.06 | 0.00 |
| O29 | 2.91 | 0.50 1.39 −2.51 | 0.15 | 0.00 |
| B21 | 3.04 | 2.75 −1.20 −0.52 | 0.05 | 0.00 |
| B19 | 3.07 | 0.02 −0.26 3.06 | 0.05 | 0.00 |
| O35 | 3.09 | 0.06 −3.01 −0.72 | 0.04 | 0.01 |
| O33 | 3.14 | 0.83 2.58 1.58 | 0.04 | 0.00 |
| Sn70 | 3.91 | −3.01 −1.23 2.18 | 0.59 | 0.38 |

VASP's levels round the last filled one were these, in eV.

```
 spin component 1
 k-point     1 :       0.2300   -0.1880    0.2080
  band No.  band energies     occupation
    187       2.5724      1.00000
    188       2.6319      1.00000
    189       2.7162      1.00000
    190       2.9188      1.00000
    191       3.2122      1.00000
    192       3.5548      1.00000
    193       8.9416      0.00000
    194       9.1906      0.00000
    195       9.5135      0.00000
    196       9.9322      0.00000
    197      10.2741      0.00000
    198      10.5019      0.00000
 spin component 2
 k-point     1 :       0.2300   -0.1880    0.2080
  band No.  band energies     occupation
    186       2.5238      1.00000
    187       2.6090      1.00000
    188       2.6455      1.00000
    189       2.7311      1.00000
    190       2.9369      1.00000
    191       3.5113      1.00000
    192       4.2150      0.00000
    193       8.9866      0.00000
    194       9.6420      0.00000
    195       9.7988      0.00000
    196      10.1545      0.00000
    197      10.4117      0.00000
```

The mean potential at the atoms differs from the perfect cell's so that +0.437 eV is added to each, and the perfect cell's highest filled level, 4.042 eV, is taken away. The shares are from VASP's projections on the atoms.

| Spin | Band | Level (eV) | Filling | Atoms spanned | Largest shares |
|---|---|---|---|---|---|
| up | 192 | −0.05 | 1.00 | 7 | Sn71 34%, O65 7%, O27 7% |
| up | 193 | 5.34 | 0.00 | 2.3 | Sn71 65%, Sn70 7%, O45 3% |
| down | 191 | −0.09 | 1.00 | 5.9 | Sn71 38%, O27 7%, O39 6% |
| down | 192 | 0.61 | 0.00 | 4.2 | Sn70 46%, O66 9%, O44 9% |

VASP's potentials at the atoms were these, in eV.

```
       1 -29.9301       2 -30.3964       3 -30.1335       4 -30.6348       5 -30.2352
       6 -30.5900       7 -30.4380       8 -30.5503       9 -30.8106      10 -30.8144
      11 -30.5413      12 -30.3331      13 -30.2436      14 -30.7895      15 -30.0153
      16 -30.7374      17 -30.5509      18 -30.3788      19 -30.5717      20 -30.7011
      21 -30.2698      22 -30.5826      23 -30.2824      24 -30.4578      25 -73.8658
      26 -75.5567      27 -74.2760      28 -75.8528      29 -73.6891      30 -74.2134
      31 -74.5694      32 -74.5896      33 -75.4216      34 -75.1072      35 -75.3852
      36 -74.1021      37 -74.8110      38 -74.2582      39 -74.8541      40 -74.2891
      41 -75.6872      42 -75.4436      43 -75.1996      44 -75.2159      45 -74.5412
      46 -74.5056      47 -75.4072      48 -74.3407      49 -75.5746      50 -74.0663
      51 -74.5230      52 -74.1688      53 -74.4745      54 -75.7974      55 -74.4384
      56 -75.3070      57 -74.5201      58 -74.1256      59 -74.3358      60 -75.2801
      61 -74.3786      62 -75.3034      63 -75.3899      64 -74.4528      65 -74.8143
      66 -75.2242      67 -39.4720      68 -39.2823      69 -39.6916      70-108.5598
      71-107.3475
```

The point-charge model gives +0.108 eV for the images. Beyond 4.32 Å the 26 far atoms' potentials differ from the model's by +0.378 V, with a scatter of 0.162 V. So E_corr = 0.108 − (−1)(0.378) = +0.486 eV.

E_defect − E_perfect = −692.7377 − (−720.8383) = 28.101 eV.

With the second sampling of k the same atoms gave this.

```
   1 F= -.69263360E+03 E0= -.69263360E+03  d E =-.199282E-38  mag=     1.0000
```

There the difference is −692.6336 − (−720.7272) = 28.094 eV. The error bar is √(0.007² + 0.162² + 0.012²), which is rounded to 0.16 eV.

Against the pure elements, with E_F = 0, E_f = 28.101 + (0.486) + (−14.833) + (−1)(3.495) = 10.26 ± 0.16 eV. It becomes 10.26 + (−6.36) = 3.90 eV when O-rich and 10.26 + (−5.45) = 4.81 eV when O-poor.

##### Charge −2

VASP printed this energy after each step of the relaxation, in eV, and then these last iterations.

```
   1 F= -.68772461E+03 E0= -.68772461E+03  d E =-.240502E-11
   1 F= -.68794735E+03 E0= -.68794735E+03  d E =-.687947E+03
   2 F= -.68837039E+03 E0= -.68837039E+03  d E =-.688370E+03
   3 F= -.68805393E+03 E0= -.68805393E+03  d E =-.688054E+03
   4 F= -.68844664E+03 E0= -.68844664E+03  d E =-.688447E+03
   5 F= -.68832318E+03 E0= -.68832318E+03  d E =-.688323E+03
   6 F= -.68870584E+03 E0= -.68870584E+03  d E =-.688706E+03
   7 F= -.68863021E+03 E0= -.68863021E+03  d E =-.688630E+03
   8 F= -.68878269E+03 E0= -.68878269E+03  d E =-.688783E+03
   9 F= -.68870231E+03 E0= -.68870231E+03  d E =-.688702E+03
  10 F= -.68880912E+03 E0= -.68880912E+03  d E =-.688809E+03
  11 F= -.68878806E+03 E0= -.68878806E+03  d E =-.688788E+03
  12 F= -.68883118E+03 E0= -.68883118E+03  d E =-.688831E+03
  13 F= -.68880977E+03 E0= -.68880977E+03  d E =-.688810E+03
  14 F= -.68883439E+03 E0= -.68883439E+03  d E =-.688834E+03
  15 F= -.68883191E+03 E0= -.68883191E+03  d E =-.688832E+03
  16 F= -.68883488E+03 E0= -.68883488E+03  d E =-.688835E+03
  17 F= -.68883070E+03 E0= -.68883070E+03  d E =-.688831E+03
  18 F= -.68883658E+03 E0= -.68883658E+03  d E =-.688837E+03
  19 F= -.68882957E+03 E0= -.68882957E+03  d E =-.688830E+03
   1 F= -.68882955E+03 E0= -.68882955E+03  d E =-.990419E-13

       N       E                     dE             d eps       ncg     rms          rms(c)
DAV:   1    -0.688829554629E+03   -0.68883E+03   -0.18443E-04   216   0.596E-02    0.185E-02
DAV:   2    -0.688829547097E+03    0.75326E-05   -0.49322E-05   216   0.343E-02    0.126E-02
DAV:   3    -0.688829547739E+03   -0.64211E-06   -0.83372E-05   216   0.408E-02    0.919E-03
DAV:   4    -0.688829545829E+03    0.19101E-05   -0.17026E-05   216   0.240E-02
   1 F= -.68882955E+03 E0= -.68882955E+03  d E =-.990419E-13

  free  energy   TOTEN  =      -688.82954583 eV
  energy  without entropy=     -688.82954583  energy(sigma->0) =     -688.82954583
```

At this charge every ion could keep its nominal one. It started from the perfect crystal's positions, slightly shaken. In 21 steps F fell by 1.10 eV, E0 ended at −688.8296 eV, and the largest force ended at 0.177 eV/Å. Its electrons are even in number, and this run had no unpaired spins. The relaxation and the second sampling of k took 12 min of wall time on 16 CPU cores.

Its atoms are B 1 to 24, O 25 to 66, Sr 67 to 69 and Sn 70 to 71. These are the relaxed atoms nearest to the defect, and any others that moved far.

| Atom | From the defect (Å) | Offset x, y, z (Å) | Moved (Å) |
|---|---|---|---|
| O25 | 2.47 | −0.94 −0.48 −2.23 | 0.05 |
| O30 | 2.53 | −1.72 1.85 −0.15 | 0.04 |
| O66 | 2.70 | −1.17 0.25 2.42 | 0.08 |
| O58 | 2.74 | 2.08 −0.69 −1.64 | 0.06 |
| O52 | 2.79 | 2.10 1.81 −0.28 | 0.06 |
| O34 | 2.84 | −1.26 −2.29 1.10 | 0.10 |
| O65 | 2.84 | 1.26 0.37 2.52 | 0.01 |
| O39 | 2.88 | 1.99 −2.04 0.40 | 0.06 |
| O43 | 2.91 | −2.88 −0.18 0.39 | 0.12 |
| O29 | 2.92 | 0.51 1.38 −2.52 | 0.16 |
| B19 | 3.03 | 0.02 −0.23 3.02 | 0.06 |
| B21 | 3.05 | 2.76 −1.19 −0.51 | 0.03 |
| O35 | 3.11 | 0.06 −3.03 −0.73 | 0.03 |
| O33 | 3.13 | 0.83 2.58 1.58 | 0.04 |
| Sn70 | 4.13 | −3.12 −1.34 2.35 | 0.37 |

VASP's levels round the last filled one were these, in eV.

```
 k-point     1 :       0.2300   -0.1880    0.2080
  band No.  band energies     occupation
    187       2.5774      2.00000
    188       2.6199      2.00000
    189       2.7110      2.00000
    190       2.8666      2.00000
    191       3.4342      2.00000
    192       3.7072      2.00000
    193       8.9723      0.00000
    194       9.1651      0.00000
    195       9.5544      0.00000
    196       9.8686      0.00000
    197      10.1799      0.00000
    198      10.4040      0.00000
```

The mean potential at the atoms differs from the perfect cell's so that +0.401 eV is added to each, and the perfect cell's highest filled level, 4.042 eV, is taken away. The shares are from VASP's projections on the atoms.

| Band | Level (eV) | Filling | Atoms spanned | Largest shares |
|---|---|---|---|---|
| 192 | 0.07 | 1.00 | 8.7 | Sn70 28%, Sn71 14%, O66 7% |
| 193 | 5.33 | 0.00 | 2.1 | Sn71 68%, Sn70 4%, O45 4% |

VASP's potentials at the atoms were these, in eV.

```
       1 -30.0308       2 -30.4700       3 -30.2256       4 -30.6731       5 -30.2959
       6 -30.6460       7 -30.4369       8 -30.5595       9 -30.5912      10 -30.7024
      11 -30.3772      12 -30.4249      13 -30.3360      14 -30.6801      15 -30.1399
      16 -30.5491      17 -30.4170      18 -30.4483      19 -30.3957      20 -30.7112
      21 -30.3707      22 -30.6252      23 -30.4073      24 -30.5542      25 -73.9580
      26 -75.5997      27 -74.3043      28 -75.6545      29 -73.7897      30 -74.1584
      31 -74.4885      32 -74.5352      33 -75.4210      34 -74.6039      35 -75.4326
      36 -74.1723      37 -74.7258      38 -74.2899      39 -74.9278      40 -74.3892
      41 -75.6265      42 -75.4814      43 -74.6196      44 -74.8502      45 -74.5450
      46 -74.5679      47 -75.4031      48 -74.3447      49 -75.6460      50 -74.1374
      51 -74.5762      52 -74.2720      53 -74.4123      54 -75.7176      55 -74.5086
      56 -75.3635      57 -74.4443      58 -74.2013      59 -74.4350      60 -74.8877
      61 -74.3967      62 -75.3826      63 -75.3891      64 -74.5316      65 -74.8103
      66 -74.4738      67 -39.5950      68 -39.4749      69 -39.8225      70-107.3182
      71-107.3872
```

The point-charge model gives +0.432 eV for the images. Beyond 4.32 Å the 26 far atoms' potentials differ from the model's by +0.342 V, with a scatter of 0.143 V. So E_corr = 0.432 − (−2)(0.342) = +1.117 eV.

E_defect − E_perfect = −688.8296 − (−720.8383) = 32.009 eV.

With the second sampling of k the same atoms gave this.

```
   1 F= -.68870937E+03 E0= -.68870937E+03  d E =-.523357E-16
```

There the difference is −688.7094 − (−720.7272) = 32.018 eV. The error bar is √(0.009² + 0.285² + 0.013²), which is rounded to 0.29 eV.

Against the pure elements, with E_F = 0, E_f = 32.009 + (1.117) + (−14.833) + (−2)(3.495) = 11.30 ± 0.29 eV. It becomes 11.30 + (−6.36) = 4.95 eV when O-rich and 11.30 + (−5.45) = 5.85 eV when O-poor.

##### Its transition levels

Its lowest states cross where E_F = (10.26 − (9.52))/1 = 0.74 eV, from 0 to −1 and E_F = (11.30 − (10.26))/1 = 1.04 eV, from −1 to −2.

#### The Sr interstitial, from void 2

##### Charge +2

VASP printed this energy after each step of the relaxation, in eV, and then these last iterations.

```
   1 F= -.74502262E+03 E0= -.74502262E+03  d E =-.408621E-26
   1 F= -.74510962E+03 E0= -.74510962E+03  d E =-.745110E+03
   2 F= -.74455214E+03 E0= -.74455214E+03  d E =-.744552E+03
   3 F= -.74537665E+03 E0= -.74537665E+03  d E =-.745377E+03
   4 F= -.74494825E+03 E0= -.74494825E+03  d E =-.744948E+03
   5 F= -.74558593E+03 E0= -.74558593E+03  d E =-.745586E+03
   6 F= -.74555312E+03 E0= -.74555312E+03  d E =-.745553E+03
   7 F= -.74564488E+03 E0= -.74564488E+03  d E =-.745645E+03
   8 F= -.74561550E+03 E0= -.74561550E+03  d E =-.745616E+03
   9 F= -.74568268E+03 E0= -.74568268E+03  d E =-.745683E+03
  10 F= -.74564395E+03 E0= -.74564395E+03  d E =-.745644E+03
  11 F= -.74569493E+03 E0= -.74569493E+03  d E =-.745695E+03
  12 F= -.74568361E+03 E0= -.74568361E+03  d E =-.745684E+03
  13 F= -.74569501E+03 E0= -.74569501E+03  d E =-.745695E+03
  14 F= -.74567635E+03 E0= -.74567635E+03  d E =-.745676E+03
  15 F= -.74569657E+03 E0= -.74569657E+03  d E =-.745697E+03
  16 F= -.74565506E+03 E0= -.74565506E+03  d E =-.745655E+03
  17 F= -.74569760E+03 E0= -.74569760E+03  d E =-.745698E+03
  18 F= -.74569464E+03 E0= -.74569464E+03  d E =-.745695E+03
   1 F= -.74569461E+03 E0= -.74569461E+03  d E =-.376587E-24

       N       E                     dE             d eps       ncg     rms          rms(c)
DAV:   1    -0.745694641640E+03   -0.74569E+03   -0.56446E-04   352   0.115E-01    0.353E-02
DAV:   2    -0.745694606453E+03    0.35187E-04   -0.14323E-04   240   0.555E-02    0.225E-02
DAV:   3    -0.745694619780E+03   -0.13326E-04   -0.40565E-04   312   0.662E-02    0.234E-02
DAV:   4    -0.745694605539E+03    0.14240E-04   -0.67516E-05   224   0.391E-02
   1 F= -.74569461E+03 E0= -.74569461E+03  d E =-.376587E-24

  free  energy   TOTEN  =      -745.69460554 eV
  energy  without entropy=     -745.69460554  energy(sigma->0) =     -745.69460554
```

At this charge every ion could keep its nominal one. It started from PET-MAD's structure, slightly shaken. In 20 steps F fell by 0.67 eV, E0 ended at −745.6946 eV, and the largest force ended at 0.228 eV/Å. Its electrons are even in number, and this run had no unpaired spins. The relaxation and the second sampling of k took 11 min of wall time on 16 CPU cores.

Its atoms are B 1 to 24, O 25 to 66, Sr 67 to 71 and Sn 72 to 73. These are the relaxed atoms nearest to the defect, and any others that moved far.

| Atom | From the defect (Å) | Offset x, y, z (Å) | Moved (Å) |
|---|---|---|---|
| Sr71 (the defect's) | 0.00 | 0.00 0.00 0.00 |  |
| O32 | 2.23 | 1.40 −1.55 −0.79 | 0.47 |
| O61 | 2.27 | 0.41 1.27 1.83 | 0.30 |
| O50 | 2.35 | −0.85 −0.80 2.04 | 0.20 |
| O57 | 2.50 | 2.34 0.61 −0.63 | 0.27 |
| B3 | 2.50 | −0.90 0.68 2.23 | 0.24 |
| B17 | 2.57 | 1.98 −0.44 −1.57 | 0.12 |
| O48 | 2.58 | −2.14 −1.44 0.05 | 0.06 |
| Sn72 | 2.63 | −1.42 1.42 −1.70 | 0.80 |
| B13 | 2.65 | −1.39 −1.91 1.19 | 0.13 |
| B4 | 2.70 | 0.36 −2.53 −0.88 | 0.15 |
| O38 | 2.70 | −1.99 1.16 1.42 | 0.08 |
| O26 | 2.75 | −0.19 −2.69 0.54 | 0.08 |
| O34 | 2.79 | 1.08 0.10 −2.57 | 0.12 |
| Sr67 | 3.02 | 2.34 −0.69 1.78 | 0.35 |
| O45 | 4.08 | 0.87 −3.79 −1.24 | 0.37 |
| O44 | 4.26 | −2.85 2.85 −1.39 | 0.38 |

These pairs are much closer than any of their kind in the perfect crystal: B–Sr at 2.50 Å, B–Sr at 2.57 Å, Sn–Sr at 2.63 Å and Sr–Sr at 3.02 Å.

VASP's levels round the last filled one were these, in eV.

```
 k-point     1 :       0.2300   -0.1880    0.2080
  band No.  band energies     occupation
    195       3.1157      2.00000
    196       3.1746      2.00000
    197       3.2630      2.00000
    198       3.3121      2.00000
    199       4.3932      2.00000
    200       4.5956      2.00000
    201       9.5989      0.00000
    202       9.9362      0.00000
    203      10.1551      0.00000
    204      10.3768      0.00000
    205      10.8789      0.00000
    206      11.0022      0.00000
```

The mean potential at the atoms differs from the perfect cell's so that −0.259 eV is added to each, and the perfect cell's highest filled level, 4.042 eV, is taken away. The shares are from VASP's projections on the atoms.

| Band | Level (eV) | Filling | Atoms spanned | Largest shares |
|---|---|---|---|---|
| 200 | 0.30 | 1.00 | 7.6 | Sn72 29%, Sn73 17%, O44 6% |
| 201 | 5.30 | 0.00 | 4.4 | Sn72 41%, Sr71 24%, Sn73 5% |

VASP's potentials at the atoms were these, in eV.

```
       1 -29.4015       2 -29.7435       3 -29.7640       4 -30.0181       5 -29.5437
       6 -29.7189       7 -29.9250       8 -29.9814       9 -29.9435      10 -30.1036
      11 -29.8372      12 -29.8071      13 -29.7467      14 -29.8615      15 -29.2629
      16 -29.7746      17 -29.7318      18 -29.7608      19 -29.6150      20 -29.9042
      21 -29.4601      22 -30.0163      23 -29.5583      24 -29.6081      25 -73.7269
      26 -74.8909      27 -73.6490      28 -75.1383      29 -73.1735      30 -73.9833
      31 -73.8322      32 -73.8054      33 -74.9102      34 -73.8670      35 -75.1640
      36 -73.8120      37 -73.8801      38 -73.7657      39 -74.1066      40 -73.5668
      41 -74.9635      42 -74.8378      43 -74.4034      44 -74.8155      45 -74.2167
      46 -73.8857      47 -74.7965      48 -73.8304      49 -75.0564      50 -73.5493
      51 -73.8451      52 -73.7994      53 -73.6713      54 -75.1861      55 -73.8046
      56 -74.6475      57 -73.6302      58 -73.6307      59 -73.5169      60 -74.7290
      61 -73.8051      62 -74.7462      63 -74.7658      64 -73.6634      65 -74.0654
      66 -73.6542      67 -38.8996      68 -38.6438      69 -38.3351      70 -38.6186
      71 -38.1424      72-106.4800      73-106.2772
```

The point-charge model gives +0.432 eV for the images. Beyond 4.32 Å the 33 far atoms' potentials differ from the model's by −0.279 V, with a scatter of 0.214 V. So E_corr = 0.432 − (+2)(−0.279) = +0.991 eV.

E_defect − E_perfect = −745.6946 − (−720.8383) = −24.856 eV.

With the second sampling of k the same atoms gave this.

```
   1 F= -.74561302E+03 E0= -.74561302E+03  d E =-.464714E-38
```

There the difference is −745.6130 − (−720.7272) = −24.886 eV. The error bar is √(0.030² + 0.429² + 0.009²), which is rounded to 0.43 eV.

Against the pure elements, with E_F = 0, E_f = −24.856 + (0.991) − (−14.833) + (+2)(3.495) = −2.04 ± 0.43 eV. It becomes −2.04 − (−6.36) = 4.31 eV when O-rich and −2.04 − (−5.45) = 3.41 eV when O-poor.

##### Charge +1

VASP printed this energy after each step of the relaxation, in eV, and then these last iterations.

```
   1 F= -.73381372E+03 E0= -.73381372E+03  d E =-.336782E-26  mag=     1.0000
   1 F= -.73476651E+03 E0= -.73476651E+03  d E =-.734767E+03  mag=     0.9999
   2 F= -.73528294E+03 E0= -.73528294E+03  d E =-.735283E+03  mag=     1.0000
   3 F= -.73625176E+03 E0= -.73625176E+03  d E =-.736252E+03  mag=     0.9999
   4 F= -.73686135E+03 E0= -.73686135E+03  d E =-.736861E+03  mag=     1.0001
   5 F= -.73635662E+03 E0= -.73635662E+03  d E =-.736357E+03  mag=     0.9999
   6 F= -.73720481E+03 E0= -.73720481E+03  d E =-.737205E+03  mag=     1.0000
   7 F= -.73678874E+03 E0= -.73678874E+03  d E =-.736789E+03  mag=     1.0000
   8 F= -.73735888E+03 E0= -.73735888E+03  d E =-.737359E+03  mag=     0.9999
   9 F= -.73722491E+03 E0= -.73722491E+03  d E =-.737225E+03  mag=     1.0001
  10 F= -.73749859E+03 E0= -.73749859E+03  d E =-.737499E+03  mag=     1.0000
  11 F= -.73736954E+03 E0= -.73736954E+03  d E =-.737370E+03  mag=     0.9999
  12 F= -.73756666E+03 E0= -.73756666E+03  d E =-.737567E+03  mag=     1.0000
  13 F= -.73747929E+03 E0= -.73747929E+03  d E =-.737479E+03  mag=     1.0000
  14 F= -.73759187E+03 E0= -.73759187E+03  d E =-.737592E+03  mag=     1.0000
  15 F= -.73755710E+03 E0= -.73755710E+03  d E =-.737557E+03  mag=     1.0001
  16 F= -.73760015E+03 E0= -.73760015E+03  d E =-.737600E+03  mag=     1.0000
  17 F= -.73759002E+03 E0= -.73759002E+03  d E =-.737590E+03  mag=     1.0000
  18 F= -.73759914E+03 E0= -.73759914E+03  d E =-.737599E+03  mag=     1.0000
  19 F= -.73758007E+03 E0= -.73758007E+03  d E =-.737580E+03  mag=     1.0000
  20 F= -.73760255E+03 E0= -.73760255E+03  d E =-.737603E+03  mag=     1.0000
  21 F= -.73756835E+03 E0= -.73756835E+03  d E =-.737568E+03  mag=     1.0000
  22 F= -.73760542E+03 E0= -.73760542E+03  d E =-.737605E+03  mag=     1.0000
  23 F= -.73760005E+03 E0= -.73760005E+03  d E =-.737600E+03  mag=     1.0000
   1 F= -.73760005E+03 E0= -.73760005E+03  d E =-.292395E-14  mag=     1.0000

       N       E                     dE             d eps       ncg     rms          rms(c)
DAV:   1    -0.737600049047E+03   -0.73760E+03   -0.51552E-05   480   0.325E-02    0.888E-03
DAV:   2    -0.737600048252E+03    0.79420E-06   -0.16443E-05   480   0.179E-02    0.662E-03
DAV:   3    -0.737600047265E+03    0.98758E-06   -0.11321E-05   480   0.160E-02    0.221E-03
DAV:   4    -0.737600047407E+03   -0.14180E-06   -0.34018E-06   480   0.849E-03
   1 F= -.73760005E+03 E0= -.73760005E+03  d E =-.292395E-14  mag=     1.0000

  free  energy   TOTEN  =      -737.60004741 eV
  energy  without entropy=     -737.60004741  energy(sigma->0) =     -737.60004741
```

It has 1 electron more than the nominal charges would give. It started from PET-MAD's structure, with the bonds round one or two ions bent to hold the extra charge, slightly shaken. In 25 steps F fell by 3.79 eV, E0 ended at −737.6001 eV, and the largest force ended at 0.189 eV/Å. The cell's moment is 1.00 μB. The relaxation and the second sampling of k took 23 min of wall time on 16 CPU cores.

Its atoms are B 1 to 24, O 25 to 66, Sr 67 to 71 and Sn 72 to 73. These are the relaxed atoms nearest to the defect, and any others that moved far or hold much spin, with the moments that VASP found in their spheres.

| Atom | From the defect (Å) | Offset x, y, z (Å) | Moved (Å) | Moment (μB) |
|---|---|---|---|---|
| Sr71 (the defect's) | 0.00 | 0.00 0.00 0.00 |  | 0.07 |
| O32 | 2.32 | 1.31 −1.89 −0.30 | 0.21 | 0.00 |
| O61 | 2.33 | 0.49 0.71 2.16 | 0.32 | 0.00 |
| O57 | 2.56 | 2.52 0.11 −0.47 | 0.04 | 0.00 |
| O66 | 2.57 | 1.23 2.02 −1.00 | 0.07 | 0.00 |
| B3 | 2.59 | −0.81 0.08 2.46 | 0.15 | 0.00 |
| B17 | 2.60 | 2.03 −1.02 −1.26 | 0.16 | 0.00 |
| O38 | 2.60 | −1.89 0.62 1.67 | 0.15 | 0.00 |
| O50 | 2.62 | −0.64 −1.34 2.16 | 0.10 | 0.00 |
| O34 | 2.63 | 1.14 −0.54 −2.30 | 0.09 | 0.00 |
| Sn72 | 2.72 | −2.04 0.63 −1.69 | 1.30 | 0.38 |
| O48 | 2.82 | −2.06 −1.90 0.32 | 0.10 | 0.00 |
| B19 | 2.90 | 2.42 1.56 −0.34 | 0.08 | 0.00 |
| B18 | 2.91 | 0.89 2.06 1.85 | 0.13 | 0.00 |
| O44 | 3.60 | −2.68 2.33 −0.56 | 0.41 | 0.03 |
| O60 | 3.77 | −1.56 −0.62 −3.38 | 0.62 | 0.04 |
| O52 | 4.99 | −2.01 −2.87 −3.55 | 0.33 | 0.00 |
| Sr70 | 5.25 | −1.32 −2.53 4.41 | 0.31 | 0.08 |

These pairs are much closer than any of their kind in the perfect crystal: B–Sr at 2.59 Å, B–Sr at 2.60 Å, Sn–Sr at 2.72 Å and Sn–Sr at 3.02 Å.

VASP's levels round the last filled one were these, in eV.

```
 spin component 1
 k-point     1 :       0.2300   -0.1880    0.2080
  band No.  band energies     occupation
    196       3.1260      1.00000
    197       3.1584      1.00000
    198       3.2478      1.00000
    199       4.3637      1.00000
    200       5.0446      1.00000
    201       6.7565      1.00000
    202       9.7895      0.00000
    203       9.9896      0.00000
    204      10.2765      0.00000
    205      10.9936      0.00000
    206      11.2240      0.00000
    207      11.3654      0.00000
 spin component 2
 k-point     1 :       0.2300   -0.1880    0.2080
  band No.  band energies     occupation
    195       3.0805      1.00000
    196       3.1413      1.00000
    197       3.1688      1.00000
    198       3.2658      1.00000
    199       4.3815      1.00000
    200       5.5281      1.00000
    201       8.2784      0.00000
    202       9.8969      0.00000
    203      10.0913      0.00000
    204      10.4271      0.00000
    205      11.0033      0.00000
    206      11.3380      0.00000
```

The mean potential at the atoms differs from the perfect cell's so that −0.273 eV is added to each, and the perfect cell's highest filled level, 4.042 eV, is taken away. The shares are from VASP's projections on the atoms.

| Spin | Band | Level (eV) | Filling | Atoms spanned | Largest shares |
|---|---|---|---|---|---|
| up | 200 | 0.73 | 1.00 | 5.3 | Sn72 36%, O44 14%, O60 14% |
| up | 201 | 2.44 | 1.00 | 2.8 | Sn72 57%, Sr71 12%, Sr70 11% |
| up | 202 | 5.48 | 0.00 | 5.7 | Sn73 31%, Sn72 27%, Sr71 8% |
| down | 200 | 1.21 | 1.00 | 4.2 | Sn72 44%, O60 13%, O44 13% |
| down | 201 | 3.96 | 0.00 | 2.7 | Sn72 57%, Sr71 12%, Sr70 12% |

VASP's potentials at the atoms were these, in eV.

```
       1 -29.3765       2 -29.8189       3 -29.8648       4 -29.9226       5 -29.6739
       6 -29.6770       7 -29.7812       8 -29.8045       9 -29.7651      10 -29.8746
      11 -29.6938      12 -29.8978      13 -29.6780      14 -30.0875      15 -29.2920
      16 -29.7957      17 -29.9075      18 -29.9194      19 -29.7857      20 -30.0906
      21 -29.6816      22 -29.9213      23 -29.6373      24 -29.8220      25 -73.8579
      26 -74.8690      27 -73.5976      28 -74.8923      29 -73.2500      30 -73.8527
      31 -73.8614      32 -74.0302      33 -74.8399      34 -73.9485      35 -75.2609
      36 -73.8289      37 -73.8119      38 -73.8731      39 -74.2605      40 -73.6139
      41 -75.0151      42 -74.8867      43 -73.7087      44 -74.0084      45 -73.9293
      46 -73.9515      47 -74.8497      48 -73.8013      49 -74.9193      50 -73.7165
      51 -74.0025      52 -73.6272      53 -73.7599      54 -75.2835      55 -73.8374
      56 -74.7757      57 -73.7141      58 -73.8026      59 -73.6389      60 -73.8338
      61 -73.9146      62 -74.8435      63 -74.8785      64 -73.7745      65 -74.1401
      66 -73.8297      67 -38.8842      68 -38.6239      69 -38.5379      70 -38.3352
      71 -38.0924      72-105.4324      73-106.4450
```

The point-charge model gives +0.108 eV for the images. Beyond 4.32 Å the 32 far atoms' potentials differ from the model's by −0.286 V, with a scatter of 0.152 V. So E_corr = 0.108 − (+1)(−0.286) = +0.394 eV.

E_defect − E_perfect = −737.6001 − (−720.8383) = −16.762 eV.

With the second sampling of k the same atoms gave this.

```
   1 F= -.73750985E+03 E0= -.73750985E+03  d E =-.134456E-13  mag=     0.9999
```

There the difference is −737.5099 − (−720.7272) = −16.783 eV. The error bar is √(0.021² + 0.152² + 0.011²), which is rounded to 0.16 eV.

Against the pure elements, with E_F = 0, E_f = −16.762 + (0.394) − (−14.833) + (+1)(3.495) = 1.96 ± 0.16 eV. It becomes 1.96 − (−6.36) = 8.32 eV when O-rich and 1.96 − (−5.45) = 7.41 eV when O-poor.

##### Charge 0

VASP printed this energy after each step of the relaxation, in eV, and then these last iterations.

```
   1 F= -.72505026E+03 E0= -.72504510E+03  d E =-.103269E-01
   1 F= -.72502114E+03 E0= -.72502114E+03  d E =-.725021E+03
   2 F= -.72561923E+03 E0= -.72561377E+03  d E =-.725619E+03
   3 F= -.72670247E+03 E0= -.72670247E+03  d E =-.726702E+03
   4 F= -.72686594E+03 E0= -.72686594E+03  d E =-.726866E+03
   5 F= -.72726259E+03 E0= -.72726259E+03  d E =-.727263E+03
   6 F= -.72733559E+03 E0= -.72733559E+03  d E =-.727336E+03
   7 F= -.72770649E+03 E0= -.72770649E+03  d E =-.727706E+03
   8 F= -.72827927E+03 E0= -.72827927E+03  d E =-.728279E+03
   9 F= -.72790686E+03 E0= -.72790686E+03  d E =-.727907E+03
  10 F= -.72894864E+03 E0= -.72894864E+03  d E =-.728949E+03
  11 F= -.72911913E+03 E0= -.72911913E+03  d E =-.729119E+03
  12 F= -.72882531E+03 E0= -.72882531E+03  d E =-.728825E+03
  13 F= -.72937842E+03 E0= -.72937842E+03  d E =-.729378E+03
  14 F= -.72934149E+03 E0= -.72934149E+03  d E =-.729341E+03
  15 F= -.72950590E+03 E0= -.72950590E+03  d E =-.729506E+03
  16 F= -.72936316E+03 E0= -.72936316E+03  d E =-.729363E+03
  17 F= -.72955127E+03 E0= -.72955127E+03  d E =-.729551E+03
  18 F= -.72949948E+03 E0= -.72949948E+03  d E =-.729499E+03
  19 F= -.72956027E+03 E0= -.72956027E+03  d E =-.729560E+03
  20 F= -.72955077E+03 E0= -.72955077E+03  d E =-.729551E+03
  21 F= -.72955226E+03 E0= -.72955226E+03  d E =-.729552E+03
  22 F= -.72953301E+03 E0= -.72953301E+03  d E =-.729533E+03
  23 F= -.72955382E+03 E0= -.72955382E+03  d E =-.729554E+03
  24 F= -.72951658E+03 E0= -.72951658E+03  d E =-.729517E+03
  25 F= -.72957005E+03 E0= -.72957005E+03  d E =-.729570E+03
  26 F= -.72955099E+03 E0= -.72955099E+03  d E =-.729551E+03
  27 F= -.72957212E+03 E0= -.72957212E+03  d E =-.729572E+03
  28 F= -.72954600E+03 E0= -.72954600E+03  d E =-.729546E+03
  29 F= -.72957286E+03 E0= -.72957286E+03  d E =-.729573E+03
  30 F= -.72957081E+03 E0= -.72957081E+03  d E =-.729571E+03
  31 F= -.72957311E+03 E0= -.72957311E+03  d E =-.729573E+03
  32 F= -.72956864E+03 E0= -.72956864E+03  d E =-.729569E+03
   1 F= -.72956862E+03 E0= -.72956862E+03  d E =-.226585E-21

       N       E                     dE             d eps       ncg     rms          rms(c)
DAV:   1    -0.729568621407E+03   -0.72957E+03   -0.13448E-04   240   0.524E-02    0.157E-02
DAV:   2    -0.729568617493E+03    0.39139E-05   -0.42598E-05   240   0.291E-02    0.110E-02
DAV:   3    -0.729568616250E+03    0.12434E-05   -0.48375E-05   240   0.300E-02    0.597E-03
DAV:   4    -0.729568615961E+03    0.28916E-06   -0.10537E-05   240   0.160E-02
   1 F= -.72956862E+03 E0= -.72956862E+03  d E =-.226585E-21

  free  energy   TOTEN  =      -729.56861596 eV
  energy  without entropy=     -729.56861596  energy(sigma->0) =     -729.56861596
```

It has 2 electrons more than the nominal charges would give. It started from PET-MAD's structure, slightly shaken. In 34 steps F fell by 4.52 eV, E0 ended at −729.5686 eV, and the largest force ended at 0.200 eV/Å. Its electrons are even in number, and this run had no unpaired spins. The relaxation and the second sampling of k took 25 min of wall time on 16 CPU cores.

Its atoms are B 1 to 24, O 25 to 66, Sr 67 to 71 and Sn 72 to 73. These are the relaxed atoms nearest to the defect, and any others that moved far.

| Atom | From the defect (Å) | Offset x, y, z (Å) | Moved (Å) |
|---|---|---|---|
| Sr71 (the defect's) | 0.00 | 0.00 0.00 0.00 |  |
| O32 | 2.34 | 1.39 −1.87 −0.27 | 0.22 |
| O61 | 2.37 | 0.55 0.74 2.18 | 0.30 |
| O38 | 2.59 | −1.83 0.63 1.72 | 0.13 |
| O66 | 2.60 | 1.31 2.03 −0.96 | 0.08 |
| B3 | 2.60 | −0.73 0.09 2.50 | 0.13 |
| O50 | 2.62 | −0.56 −1.33 2.19 | 0.10 |
| B17 | 2.63 | 2.11 −1.00 −1.22 | 0.16 |
| O34 | 2.64 | 1.24 −0.53 −2.27 | 0.10 |
| O57 | 2.65 | 2.62 0.13 −0.43 | 0.03 |
| O48 | 2.77 | −1.98 −1.89 0.37 | 0.08 |
| Sn72 | 2.77 | −2.00 0.79 −1.75 | 1.44 |
| O47 | 2.96 | 0.05 2.82 0.91 | 0.07 |
| B18 | 2.96 | 0.96 2.08 1.88 | 0.10 |
| O44 | 3.53 | −2.57 2.39 −0.36 | 0.55 |
| O60 | 3.68 | −1.42 −0.64 −3.33 | 0.67 |
| O27 | 4.70 | 4.35 −1.75 0.33 | 0.32 |
| O52 | 4.92 | −1.96 −2.86 −3.49 | 0.36 |
| Sr70 | 5.22 | −1.28 −2.47 4.41 | 0.38 |

These pairs are much closer than any of their kind in the perfect crystal: B–Sn at 2.54 Å, B–Sn at 2.55 Å, B–Sr at 2.60 Å and Sn–Sr at 2.77 Å.

VASP's levels round the last filled one were these, in eV.

```
 k-point     1 :       0.2300   -0.1880    0.2080
  band No.  band energies     occupation
    196       3.1065      2.00000
    197       3.1320      2.00000
    198       3.2382      2.00000
    199       4.3175      2.00000
    200       5.5445      2.00000
    201       8.0526      2.00000
    202       9.7934      0.00000
    203      10.0180      0.00000
    204      10.4579      0.00000
    205      10.9614      0.00000
    206      11.2821      0.00000
    207      11.4085      0.00000
```

The mean potential at the atoms differs from the perfect cell's so that −0.233 eV is added to each, and the perfect cell's highest filled level, 4.042 eV, is taken away. The shares are from VASP's projections on the atoms.

| Band | Level (eV) | Filling | Atoms spanned | Largest shares |
|---|---|---|---|---|
| 200 | 1.27 | 1.00 | 4.3 | Sn72 42%, O44 16%, O60 15% |
| 201 | 3.78 | 1.00 | 2.6 | Sn72 59%, Sr71 15%, Sr70 11% |
| 202 | 5.52 | 0.00 | 2.2 | Sn73 67%, O39 6%, O45 4% |

E_defect − E_perfect = −729.5686 − (−720.8383) = −8.730 eV.

With the second sampling of k the same atoms gave this.

```
   1 F= -.72946198E+03 E0= -.72946198E+03  d E =-.604053E-27
```

There the difference is −729.4620 − (−720.7272) = −8.735 eV. The error bar is √(0.005² + 0.011²), which is rounded to 0.01 eV.

Against the pure elements, with E_F = 0, E_f = −8.730 − (−14.833) = 6.10 ± 0.01 eV. It becomes 6.10 − (−6.36) = 12.46 eV when O-rich and 6.10 − (−5.45) = 11.55 eV when O-poor.

##### Its transition levels

Its lowest states cross where E_F = (1.96 − (−2.04))/1 = 4.00 eV, from +2 to +1 and E_F = (6.10 − (1.96))/1 = 4.14 eV, from +1 to 0.

#### The Sr-on-Sn antisite, on site Sn1

##### Charge +2, started with one Sn oxidised by two

VASP printed this energy after each step of the relaxation, in eV, and then these last iterations.

```
   1 F= -.69356533E+03 E0= -.69356516E+03  d E =-.323377E-03
   1 F= -.70877315E+03 E0= -.70877315E+03  d E =-.708773E+03
   2 F= -.71865449E+03 E0= -.71865449E+03  d E =-.718654E+03
   3 F= -.72257130E+03 E0= -.72257130E+03  d E =-.722571E+03
   4 F= -.72259078E+03 E0= -.72259078E+03  d E =-.722591E+03
   5 F= -.72146053E+03 E0= -.72146053E+03  d E =-.721461E+03
   6 F= -.72369475E+03 E0= -.72369475E+03  d E =-.723695E+03
   7 F= -.72219870E+03 E0= -.72219870E+03  d E =-.722199E+03
   8 F= -.72376915E+03 E0= -.72376915E+03  d E =-.723769E+03
   9 F= -.72311643E+03 E0= -.72311643E+03  d E =-.723116E+03
  10 F= -.72400952E+03 E0= -.72400952E+03  d E =-.724010E+03
  11 F= -.72356646E+03 E0= -.72356646E+03  d E =-.723566E+03
  12 F= -.72403721E+03 E0= -.72403721E+03  d E =-.724037E+03
  13 F= -.72394245E+03 E0= -.72394245E+03  d E =-.723942E+03
  14 F= -.72410352E+03 E0= -.72410352E+03  d E =-.724104E+03
  15 F= -.72409342E+03 E0= -.72409342E+03  d E =-.724093E+03
  16 F= -.72409572E+03 E0= -.72409572E+03  d E =-.724096E+03
  17 F= -.72409024E+03 E0= -.72409024E+03  d E =-.724090E+03
  18 F= -.72408859E+03 E0= -.72408859E+03  d E =-.724089E+03
  19 F= -.72410667E+03 E0= -.72410667E+03  d E =-.724107E+03
  20 F= -.72406692E+03 E0= -.72406692E+03  d E =-.724067E+03
  21 F= -.72421638E+03 E0= -.72421638E+03  d E =-.724216E+03
  22 F= -.72428895E+03 E0= -.72428895E+03  d E =-.724289E+03
  23 F= -.72421473E+03 E0= -.72421473E+03  d E =-.724215E+03
  24 F= -.72432009E+03 E0= -.72432009E+03  d E =-.724320E+03
  25 F= -.72432866E+03 E0= -.72432866E+03  d E =-.724329E+03
  26 F= -.72431799E+03 E0= -.72431799E+03  d E =-.724318E+03
  27 F= -.72432992E+03 E0= -.72432992E+03  d E =-.724330E+03
  28 F= -.72431378E+03 E0= -.72431378E+03  d E =-.724314E+03
  29 F= -.72433141E+03 E0= -.72433141E+03  d E =-.724331E+03
  30 F= -.72430117E+03 E0= -.72430117E+03  d E =-.724301E+03
  31 F= -.72434926E+03 E0= -.72434926E+03  d E =-.724349E+03
  32 F= -.72433327E+03 E0= -.72433327E+03  d E =-.724333E+03
  33 F= -.72434553E+03 E0= -.72434553E+03  d E =-.724346E+03
  34 F= -.72432312E+03 E0= -.72432312E+03  d E =-.724323E+03
  35 F= -.72435674E+03 E0= -.72435674E+03  d E =-.724357E+03
  36 F= -.72434534E+03 E0= -.72434534E+03  d E =-.724345E+03
  37 F= -.72435501E+03 E0= -.72435501E+03  d E =-.724355E+03
  38 F= -.72432748E+03 E0= -.72432748E+03  d E =-.724327E+03
  39 F= -.72435418E+03 E0= -.72435418E+03  d E =-.724354E+03
  40 F= -.72435040E+03 E0= -.72435040E+03  d E =-.724350E+03
  41 F= -.72434763E+03 E0= -.72434763E+03  d E =-.724348E+03
  42 F= -.72434664E+03 E0= -.72434664E+03  d E =-.724347E+03
   1 F= -.72434696E+03 E0= -.72434696E+03  d E =-.412664E-30

       N       E                     dE             d eps       ncg     rms          rms(c)
DAV:   1    -0.724346962227E+03   -0.72435E+03   -0.50737E-06   232   0.584E-03    0.168E-03
DAV:   2    -0.724346962341E+03   -0.11408E-06   -0.14451E-06   232   0.379E-03    0.182E-03
DAV:   3    -0.724346962398E+03   -0.56796E-07   -0.54556E-07   232   0.197E-03
   1 F= -.72434696E+03 E0= -.72434696E+03  d E =-.412664E-30

  free  energy   TOTEN  =      -724.34696240 eV
  energy  without entropy=     -724.34696240  energy(sigma->0) =     -724.34696240
```

It started from the atoms of charge 0, with that cation's neighbours drawn in. In 44 steps F fell by 30.78 eV, E0 ended at −724.3470 eV, and the largest force ended at 0.274 eV/Å. Its electrons are even in number, and this run had no unpaired spins. The relaxation and the second sampling of k took 35 min of wall time on 16 CPU cores.

Its atoms are B 1 to 24, O 25 to 66, Sr 67 to 71 and Sn 72. These are the relaxed atoms nearest to the defect, and any others that moved far.

| Atom | From the defect (Å) | Offset x, y, z (Å) | Moved (Å) |
|---|---|---|---|
| Sr69 (the defect's) | 0.00 | 0.00 0.00 0.00 | 0.27 |
| O60 | 2.52 | −0.99 −0.59 −2.25 | 0.04 |
| O44 | 2.58 | −1.82 1.82 −0.17 | 0.13 |
| O34 | 2.66 | 1.96 −0.82 −1.60 | 0.05 |
| O38 | 2.67 | −1.15 0.23 2.40 | 0.03 |
| O43 | 2.76 | 0.41 1.27 −2.42 | 0.04 |
| O36 | 2.78 | −2.75 −0.25 0.27 | 0.07 |
| O66 | 2.80 | 2.14 1.78 −0.29 | 0.09 |
| O61 | 2.83 | 1.25 0.29 2.52 | 0.07 |
| O48 | 2.86 | −1.27 −2.34 1.05 | 0.03 |
| O32 | 3.00 | 2.01 −2.19 0.38 | 0.10 |
| O47 | 3.01 | 0.78 2.46 1.55 | 0.04 |
| B3 | 3.07 | 0.03 −0.28 3.05 | 0.02 |
| B17 | 3.10 | 2.76 −1.31 −0.51 | 0.03 |
| Sn72 | 5.93 | 0.05 −5.90 −0.54 | 0.63 |

VASP's levels round the last filled one were these, in eV.

```
 k-point     1 :       0.2300   -0.1880    0.2080
  band No.  band energies     occupation
    188       2.5906      2.00000
    189       2.6958      2.00000
    190       2.7361      2.00000
    191       2.8071      2.00000
    192       2.8666      2.00000
    193       2.8972      2.00000
    194       3.8587      0.00000
    195       9.6232      0.00000
    196      10.2487      0.00000
    197      10.7223      0.00000
    198      11.2372      0.00000
    199      11.3338      0.00000
```

The mean potential at the atoms differs from the perfect cell's so that +0.251 eV is added to each, and the perfect cell's highest filled level, 4.042 eV, is taken away. The shares are from VASP's projections on the atoms.

| Band | Level (eV) | Filling | Atoms spanned | Largest shares |
|---|---|---|---|---|
| 193 | −0.89 | 1.00 | 20.7 | O29 10%, O59 9%, O40 7% |
| 194 | 0.07 | 0.00 | 4.6 | Sn72 43%, O65 9%, O45 9% |

The orbital that holds the hole, or part of it, spans 4.6 atoms and lies near the valence band's edge, so the hole has gone to the band. From this start the defect doesn't localise that carrier, so this isn't counted as a charge state of its own. The carrier is taken as free, which leaves out any weaker binding.

##### Charge 0

VASP printed this energy after each step of the relaxation, in eV, and then these last iterations.

```
   1 F= -.71650188E+03 E0= -.71650188E+03  d E =-.840581E-17
   1 F= -.71498435E+03 E0= -.71498435E+03  d E =-.714984E+03
   2 F= -.71666084E+03 E0= -.71666084E+03  d E =-.716661E+03
   3 F= -.71656915E+03 E0= -.71656915E+03  d E =-.716569E+03
   4 F= -.71677116E+03 E0= -.71677116E+03  d E =-.716771E+03
   5 F= -.71675427E+03 E0= -.71675427E+03  d E =-.716754E+03
   6 F= -.71677301E+03 E0= -.71677301E+03  d E =-.716773E+03
   7 F= -.71673152E+03 E0= -.71673152E+03  d E =-.716732E+03
   8 F= -.71679813E+03 E0= -.71679813E+03  d E =-.716798E+03
   9 F= -.71677161E+03 E0= -.71677161E+03  d E =-.716772E+03
  10 F= -.71680585E+03 E0= -.71680585E+03  d E =-.716806E+03
  11 F= -.71679896E+03 E0= -.71679896E+03  d E =-.716799E+03
  12 F= -.71680710E+03 E0= -.71680710E+03  d E =-.716807E+03
  13 F= -.71679745E+03 E0= -.71679745E+03  d E =-.716797E+03
  14 F= -.71680853E+03 E0= -.71680853E+03  d E =-.716809E+03
  15 F= -.71679572E+03 E0= -.71679572E+03  d E =-.716796E+03
  16 F= -.71680918E+03 E0= -.71680918E+03  d E =-.716809E+03
  17 F= -.71679326E+03 E0= -.71679326E+03  d E =-.716793E+03
   1 F= -.71679326E+03 E0= -.71679326E+03  d E =-.952008E-38
   1 F= -.71680914E+03 E0= -.71680914E+03  d E =-.481142E-23

       N       E                     dE             d eps       ncg     rms          rms(c)
...
DAV:   4    -0.716814675551E+03   -0.22872E-01   -0.28468E-01   456   0.145E+00    0.853E-01
DAV:   5    -0.716810598788E+03    0.40768E-02   -0.68767E-02   544   0.860E-01    0.374E-01
DAV:   6    -0.716810066688E+03    0.53210E-03   -0.97971E-03   448   0.285E-01    0.251E-01
DAV:   7    -0.716809011133E+03    0.10556E-02   -0.65877E-03   480   0.363E-01    0.538E-02
DAV:   8    -0.716809183469E+03   -0.17234E-03   -0.20867E-03   448   0.119E-01    0.589E-02
DAV:   9    -0.716809136880E+03    0.46589E-04   -0.20679E-04   248   0.509E-02
   1 F= -.71680914E+03 E0= -.71680914E+03  d E =-.481142E-23

  free  energy   TOTEN  =      -716.80913688 eV
  energy  without entropy=     -716.80913688  energy(sigma->0) =     -716.80913688
```

At this charge every ion could keep its nominal one. It started from PET-MAD's structure, slightly shaken. In 20 steps F fell by 0.31 eV, E0 ended at −716.8091 eV, and the largest force ended at 0.085 eV/Å. Its electrons are even in number, and this run had no unpaired spins. The relaxation and the second sampling of k took 16 min of wall time on 16 CPU cores.

Its atoms are B 1 to 24, O 25 to 66, Sr 67 to 71 and Sn 72. These are the relaxed atoms nearest to the defect, and any others that moved far.

| Atom | From the defect (Å) | Offset x, y, z (Å) | Moved (Å) |
|---|---|---|---|
| Sr69 (the defect's) | 0.00 | 0.00 0.00 0.00 | 0.25 |
| O44 | 2.50 | −1.66 1.86 −0.15 | 0.02 |
| O60 | 2.52 | −0.95 −0.50 −2.27 | 0.02 |
| O38 | 2.67 | −1.14 0.31 2.40 | 0.02 |
| O34 | 2.68 | 2.01 −0.72 −1.63 | 0.01 |
| O48 | 2.72 | −1.19 −2.21 1.05 | 0.05 |
| O66 | 2.72 | 2.05 1.77 −0.26 | 0.07 |
| O43 | 2.79 | 0.45 1.36 −2.40 | 0.04 |
| O36 | 2.80 | −2.78 −0.14 0.27 | 0.08 |
| O32 | 2.82 | 1.97 −1.97 0.41 | 0.06 |
| O61 | 2.85 | 1.26 0.38 2.53 | 0.06 |
| B3 | 3.07 | 0.04 −0.21 3.06 | 0.02 |
| O49 | 3.07 | 0.09 −2.97 −0.78 | 0.01 |
| B17 | 3.09 | 2.79 −1.21 −0.52 | 0.03 |

VASP's levels round the last filled one were these, in eV.

```
 k-point     1 :       0.2300   -0.1880    0.2080
  band No.  band energies     occupation
    189       2.6295      2.00000
    190       2.6807      2.00000
    191       2.7363      2.00000
    192       2.7695      2.00000
    193       2.8271      2.00000
    194       3.7057      2.00000
    195       9.1704      0.00000
    196       9.7683      0.00000
    197      10.2125      0.00000
    198      11.0649      0.00000
    199      11.1704      0.00000
    200      11.2989      0.00000
```

The mean potential at the atoms differs from the perfect cell's so that +0.182 eV is added to each, and the perfect cell's highest filled level, 4.042 eV, is taken away. The shares are from VASP's projections on the atoms.

| Band | Level (eV) | Filling | Atoms spanned | Largest shares |
|---|---|---|---|---|
| 194 | −0.15 | 1.00 | 5.7 | Sn72 38%, O27 8%, O65 7% |
| 195 | 5.31 | 0.00 | 1.9 | Sn72 72%, O27 4%, O45 4% |

E_defect − E_perfect = −716.8091 − (−720.8383) = 4.029 eV.

With the second sampling of k the same atoms gave this.

```
   1 F= -.71672718E+03 E0= -.71672718E+03  d E =-.710248E-19
```

There the difference is −716.7272 − (−720.7272) = 4.000 eV. The error bar is √(0.029² + 0.004²), which is rounded to 0.03 eV.

Against the pure elements, with E_F = 0, E_f = 4.029 − (−14.833) + (−24.338) = −5.48 ± 0.03 eV. It becomes −5.48 − (−6.36) + (−0.90) = −0.02 eV when O-rich and −5.48 − (−5.45) + (0.01) = −0.02 eV when O-poor.

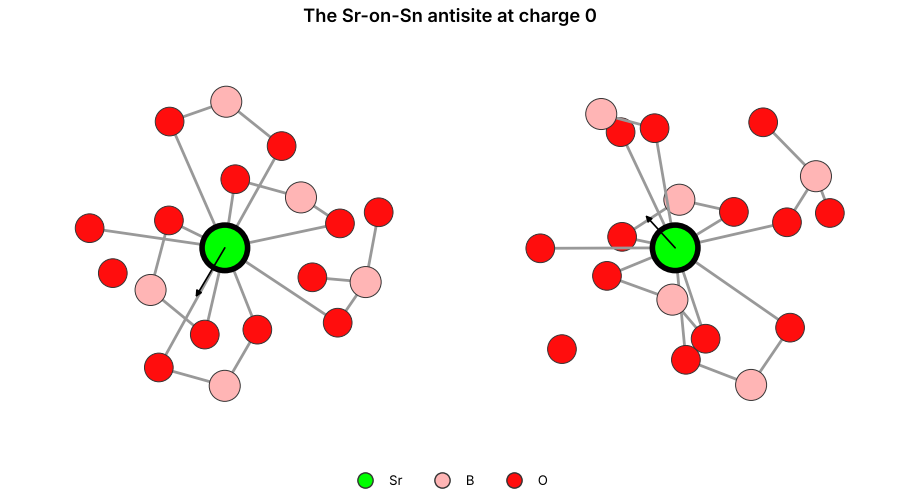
The relaxed atoms within 3.2 Å of the Sr-on-Sn antisite at charge 0, in two views. The defect's own atom has a thick black ring. An arrow starts at an atom's new place and shows the move that brought it there, 5 times enlarged, where that is over 0.1 Å.

##### Its transition levels

Only charge 0 counts as a state of its own, so no level is found.

#### The Sr-on-B antisite, on site B6

##### Charge +1, started with one Sn oxidised by two

VASP printed this energy after each step of the relaxation, in eV, and then these last iterations.

```
   1 F= -.72208353E+03 E0= -.72208353E+03  d E =-.584408E-24
   1 F= -.72936146E+03 E0= -.72936146E+03  d E =-.729361E+03
   2 F= -.73044629E+03 E0= -.73044629E+03  d E =-.730446E+03
   3 F= -.72984762E+03 E0= -.72984762E+03  d E =-.729848E+03
   4 F= -.73083314E+03 E0= -.73083314E+03  d E =-.730833E+03
   5 F= -.73053479E+03 E0= -.73053479E+03  d E =-.730535E+03
   6 F= -.73097012E+03 E0= -.73097012E+03  d E =-.730970E+03
   7 F= -.73066514E+03 E0= -.73066514E+03  d E =-.730665E+03
   8 F= -.73102905E+03 E0= -.73102905E+03  d E =-.731029E+03
   9 F= -.73097688E+03 E0= -.73097688E+03  d E =-.730977E+03
  10 F= -.73109853E+03 E0= -.73109853E+03  d E =-.731099E+03
  11 F= -.73106356E+03 E0= -.73106356E+03  d E =-.731064E+03
  12 F= -.73112994E+03 E0= -.73112994E+03  d E =-.731130E+03
  13 F= -.73111476E+03 E0= -.73111476E+03  d E =-.731115E+03
  14 F= -.73108766E+03 E0= -.73108766E+03  d E =-.731088E+03
  15 F= -.73115309E+03 E0= -.73115309E+03  d E =-.731153E+03
  16 F= -.73108301E+03 E0= -.73108301E+03  d E =-.731083E+03
  17 F= -.73115565E+03 E0= -.73115565E+03  d E =-.731156E+03
  18 F= -.73115667E+03 E0= -.73115667E+03  d E =-.731157E+03
  19 F= -.73114708E+03 E0= -.73114708E+03  d E =-.731147E+03
  20 F= -.73115322E+03 E0= -.73115322E+03  d E =-.731153E+03
  21 F= -.73114216E+03 E0= -.73114216E+03  d E =-.731142E+03
  22 F= -.73115101E+03 E0= -.73115101E+03  d E =-.731151E+03
   1 F= -.73115100E+03 E0= -.73115100E+03  d E =-.123654E-15

       N       E                     dE             d eps       ncg     rms          rms(c)
DAV:   1    -0.731151003739E+03   -0.73115E+03   -0.15548E-04   256   0.558E-02    0.157E-02
DAV:   2    -0.731150999675E+03    0.40635E-05   -0.44601E-05   232   0.302E-02    0.112E-02
DAV:   3    -0.731150996927E+03    0.27481E-05   -0.38512E-05   224   0.292E-02    0.419E-03
DAV:   4    -0.731150997658E+03   -0.73028E-06   -0.11537E-05   224   0.155E-02
   1 F= -.73115100E+03 E0= -.73115100E+03  d E =-.123654E-15

  free  energy   TOTEN  =      -731.15099766 eV
  energy  without entropy=     -731.15099766  energy(sigma->0) =     -731.15099766
```

It has 2 holes more than the nominal charges would give. It started from the atoms of charge 0, with that cation's neighbours drawn in. In 24 steps F fell by 9.07 eV, E0 ended at −731.1510 eV, and the largest force ended at 0.488 eV/Å. Its electrons are even in number, and this run had no unpaired spins. The relaxation and the second sampling of k took 15 min of wall time on 16 CPU cores.

Its atoms are B 1 to 23, O 24 to 65, Sr 66 to 70 and Sn 71 to 72. These are the relaxed atoms nearest to the defect, and any others that moved far.

| Atom | From the defect (Å) | Offset x, y, z (Å) | Moved (Å) |
|---|---|---|---|
| Sr66 (the defect's) | 0.00 | 0.00 0.00 0.00 | 1.18 |
| O36 | 2.28 | 0.68 1.86 1.14 | 0.35 |
| O55 | 2.39 | −1.29 −0.23 2.00 | 0.48 |
| O25 | 2.41 | −0.40 1.89 −1.44 | 0.17 |
| O39 | 2.42 | −0.89 −1.09 −1.97 | 2.09 |
| O41 | 2.48 | 2.08 0.91 −0.99 | 0.11 |
| B14 | 2.67 | −1.76 −1.70 −1.07 | 1.58 |
| O28 | 2.68 | −0.96 −2.50 −0.12 | 0.19 |
| O45 | 2.68 | −2.15 1.60 0.09 | 0.33 |
| O58 | 2.77 | −2.61 −0.85 −0.35 | 0.51 |
| O51 | 2.83 | 0.58 −1.76 2.14 | 0.22 |
| B7 | 2.88 | −0.15 −0.65 2.80 | 0.25 |
| B8 | 2.89 | 1.49 1.33 2.09 | 0.19 |
| O40 | 2.93 | 2.55 0.33 1.40 | 0.06 |
| Sr69 | 3.24 | 2.03 −2.52 −0.17 | 0.36 |
| Sn72 | 3.72 | −0.95 −0.17 −3.59 | 0.88 |
| Sr67 | 3.95 | 1.65 3.59 −0.16 | 0.42 |
| O54 | 4.57 | 0.61 −1.47 −4.28 | 0.35 |

These pairs are much closer than any of their kind in the perfect crystal: B–B at 2.07 Å and Sr–Sr at 3.24 Å.

VASP's levels round the last filled one were these, in eV.

```
 k-point     1 :       0.2300   -0.1880    0.2080
  band No.  band energies     occupation
    194       3.1479      2.00000
    195       3.2047      2.00000
    196       3.2942      2.00000
    197       3.3874      2.00000
    198       3.7085      2.00000
    199       4.2938      2.00000
    200       7.9028      0.00000
    201       9.7478      0.00000
    202      10.1014      0.00000
    203      10.2890      0.00000
    204      10.9749      0.00000
    205      11.0791      0.00000
```

The mean potential at the atoms differs from the perfect cell's so that −0.165 eV is added to each, and the perfect cell's highest filled level, 4.042 eV, is taken away. The shares are from VASP's projections on the atoms.

| Band | Level (eV) | Filling | Atoms spanned | Largest shares |
|---|---|---|---|---|
| 199 | 0.09 | 1.00 | 5 | Sn71 42%, O59 9%, O43 6% |
| 200 | 3.70 | 0.00 | 3.8 | Sn72 48%, O39 11%, O63 8% |

VASP's potentials at the atoms were these, in eV.

```
       1 -29.7662       2 -29.9382       3 -29.4123       4 -29.7383       5 -29.8806
       6 -29.7519       7 -29.8871       8 -29.0729       9 -30.4364      10 -29.6593
      11 -29.3656      12 -29.3742      13 -29.8397      14 -29.9289      15 -29.9459
      16 -29.4862      17 -30.0709      18 -29.7991      19 -30.2225      20 -30.4278
      21 -30.1686      22 -30.2925      23 -30.2158      24 -73.8559      25 -73.6816
      26 -74.9293      27 -75.0326      28 -73.4405      29 -73.7902      30 -73.9078
      31 -73.8434      32 -75.1002      33 -73.8477      34 -74.7785      35 -73.7172
      36 -72.0170      37 -73.4736      38 -75.1052      39 -74.2274      40 -74.5294
      41 -73.5384      42 -73.7280      43 -74.1987      44 -74.6104      45 -73.8517
      46 -75.2575      47 -73.8347      48 -75.3019      49 -73.4107      50 -74.2373
      51 -74.1982      52 -73.7502      53 -75.1826      54 -74.6334      55 -73.9232
      56 -73.4440      57 -74.3333      58 -73.9380      59 -74.1992      60 -73.7193
      61 -75.2007      62 -75.0819      63 -75.2535      64 -74.8278      65 -73.8809
      66 -38.1187      67 -38.0317      68 -38.7811      69 -39.2904      70 -38.6784
      71-106.4650      72-108.1783
```

The point-charge model gives +0.108 eV for the images. Beyond 4.32 Å the 30 far atoms' potentials differ from the model's by −0.003 V, with a scatter of 0.382 V. So E_corr = 0.108 − (+1)(−0.003) = +0.111 eV.

E_defect − E_perfect = −731.1510 − (−720.8383) = −10.313 eV.

With the second sampling of k the same atoms gave this.

```
   1 F= -.73101359E+03 E0= -.73101359E+03  d E =-.943095E-14
```

There the difference is −731.0136 − (−720.7272) = −10.286 eV. The error bar is √(0.026² + 0.382² + 0.012²), which is rounded to 0.38 eV.

Against the pure elements, with E_F = 0, E_f = −10.313 + (0.111) − (−14.833) + (−7.321) + (+1)(3.495) = 0.80 ± 0.38 eV. It becomes 0.80 − (−6.36) + (−2.72) = 4.44 eV when O-rich and 0.80 − (−5.45) + (−1.36) = 4.89 eV when O-poor.

Another start ended at nearly the same energy, in 57 min of wall time on 16 CPU cores.

```
1 F= -.73114846E+03 E0= -.73114846E+03  d E =-.234499E-13  mag=    -0.0000
```

##### Charge 0

VASP printed this energy after each step of the relaxation, in eV, and then these last iterations.

```
   1 F= -.72155615E+03 E0= -.72155615E+03  d E =-.393426E-13  mag=     0.9999
   1 F= -.72328943E+03 E0= -.72328943E+03  d E =-.723289E+03  mag=     1.0000
   2 F= -.72340627E+03 E0= -.72340627E+03  d E =-.723406E+03  mag=     1.0000
   3 F= -.72324742E+03 E0= -.72324742E+03  d E =-.723247E+03  mag=     1.0000
   4 F= -.72389697E+03 E0= -.72389697E+03  d E =-.723897E+03  mag=     1.0000
   5 F= -.72365350E+03 E0= -.72365350E+03  d E =-.723653E+03  mag=     1.0000
   6 F= -.72393248E+03 E0= -.72393248E+03  d E =-.723932E+03  mag=     1.0000
   7 F= -.72379674E+03 E0= -.72379674E+03  d E =-.723797E+03  mag=     1.0000
   8 F= -.72397640E+03 E0= -.72397640E+03  d E =-.723976E+03  mag=     1.0000
   9 F= -.72387977E+03 E0= -.72387977E+03  d E =-.723880E+03  mag=     1.0000
  10 F= -.72402678E+03 E0= -.72402678E+03  d E =-.724027E+03  mag=     1.0000
  11 F= -.72395275E+03 E0= -.72395275E+03  d E =-.723953E+03  mag=     1.0000
  12 F= -.72407764E+03 E0= -.72407764E+03  d E =-.724078E+03  mag=     1.0000
  13 F= -.72399905E+03 E0= -.72399905E+03  d E =-.723999E+03  mag=     1.0000
  14 F= -.72407816E+03 E0= -.72407816E+03  d E =-.724078E+03  mag=     1.0000
  15 F= -.72407192E+03 E0= -.72407192E+03  d E =-.724072E+03  mag=     1.0000
  16 F= -.72408185E+03 E0= -.72408185E+03  d E =-.724082E+03  mag=     1.0000
  17 F= -.72406882E+03 E0= -.72406882E+03  d E =-.724069E+03  mag=     1.0000
  18 F= -.72408098E+03 E0= -.72408098E+03  d E =-.724081E+03  mag=     1.0000
  19 F= -.72405870E+03 E0= -.72405870E+03  d E =-.724059E+03  mag=     1.0000
   1 F= -.72408100E+03 E0= -.72408100E+03  d E =-.112397E-35  mag=     1.0000

       N       E                     dE             d eps       ncg     rms          rms(c)
...
DAV:   5    -0.724085915402E+03    0.23936E-01   -0.19232E-01  1096   0.145E+00    0.788E-01
DAV:   6    -0.724086039471E+03   -0.12407E-03   -0.55085E-02  1104   0.721E-01    0.503E-01
DAV:   7    -0.724080430778E+03    0.56087E-02   -0.24854E-02  1232   0.747E-01    0.129E-01
DAV:   8    -0.724081311073E+03   -0.88029E-03   -0.12539E-02  1016   0.340E-01    0.158E-01
DAV:   9    -0.724080942072E+03    0.36900E-03   -0.21668E-03   936   0.171E-01    0.542E-02
DAV:  10    -0.724080995115E+03   -0.53043E-04   -0.77553E-04   832   0.844E-02
   1 F= -.72408100E+03 E0= -.72408100E+03  d E =-.112397E-35  mag=     1.0000

  free  energy   TOTEN  =      -724.08099511 eV
  energy  without entropy=     -724.08099511  energy(sigma->0) =     -724.08099511
```

It has 1 hole more than the nominal charges would give. It started from PET-MAD's structure, with the bonds round one or two ions bent to hold the extra charge, slightly shaken. In 21 steps F fell by 2.52 eV, E0 ended at −724.0810 eV, and the largest force ended at 0.315 eV/Å. The cell's moment is 1.00 μB. The relaxation and the second sampling of k took 13 min of wall time on 16 CPU cores.

Its atoms are B 1 to 23, O 24 to 65, Sr 66 to 70 and Sn 71 to 72. These are the relaxed atoms nearest to the defect, and any others that moved far or hold much spin, with the moments that VASP found in their spheres.

| Atom | From the defect (Å) | Offset x, y, z (Å) | Moved (Å) | Moment (μB) |
|---|---|---|---|---|
| Sr66 (the defect's) | 0.00 | 0.00 0.00 0.00 | 1.16 | 0.00 |
| O36 | 2.28 | 0.66 1.87 1.12 | 0.36 | 0.00 |
| O55 | 2.36 | −1.30 −0.26 1.95 | 0.45 | 0.00 |
| O39 | 2.36 | −0.76 −1.23 −1.86 | 1.95 | 0.14 |
| O25 | 2.41 | −0.42 1.87 −1.47 | 0.15 | 0.00 |
| O41 | 2.47 | 2.07 0.91 −1.01 | 0.14 | 0.00 |
| B14 | 2.64 | −1.73 −1.72 −1.02 | 1.49 | 0.00 |
| O45 | 2.72 | −2.19 1.61 0.06 | 0.32 | 0.00 |
| O28 | 2.76 | −1.05 −2.55 −0.03 | 0.15 | 0.01 |
| O58 | 2.78 | −2.62 −0.82 −0.41 | 0.46 | 0.00 |
| O51 | 2.83 | 0.55 −1.79 2.13 | 0.20 | 0.00 |
| B7 | 2.85 | −0.17 −0.67 2.77 | 0.24 | 0.00 |
| B8 | 2.86 | 1.46 1.34 2.07 | 0.21 | 0.00 |
| O40 | 2.87 | 2.50 0.30 1.37 | 0.06 | 0.00 |
| Sr69 | 3.25 | 1.98 −2.58 −0.19 | 0.40 | 0.00 |
| Sn72 | 3.67 | −1.02 −0.25 −3.52 | 0.76 | 0.42 |
| Sr67 | 3.95 | 1.64 3.59 −0.21 | 0.39 | 0.00 |
| O54 | 4.60 | −2.76 0.18 3.68 | 0.30 | 0.03 |

These pairs are much closer than any of their kind in the perfect crystal: B–B at 2.07 Å and Sr–Sr at 3.25 Å.

VASP's levels round the last filled one were these, in eV.

```
 spin component 1
 k-point     1 :       0.2300   -0.1880    0.2080
  band No.  band energies     occupation
    195       3.1697      1.00000
    196       3.3324      1.00000
    197       3.3772      1.00000
    198       3.7334      1.00000
    199       4.3350      1.00000
    200       6.3199      1.00000
    201       9.8155      0.00000
    202      10.0370      0.00000
    203      10.2454      0.00000
    204      10.5832      0.00000
    205      10.8131      0.00000
    206      11.0297      0.00000
 spin component 2
 k-point     1 :       0.2300   -0.1880    0.2080
  band No.  band energies     occupation
    194       3.1275      1.00000
    195       3.1887      1.00000
    196       3.3590      1.00000
    197       3.4195      1.00000
    198       3.7429      1.00000
    199       4.3488      1.00000
    200       7.2133      0.00000
    201       9.8369      0.00000
    202      10.0475      0.00000
    203      10.3019      0.00000
    204      10.7861      0.00000
    205      10.9998      0.00000
```

The mean potential at the atoms differs from the perfect cell's so that −0.208 eV is added to each, and the perfect cell's highest filled level, 4.042 eV, is taken away. The shares are from VASP's projections on the atoms.

| Spin | Band | Level (eV) | Filling | Atoms spanned | Largest shares |
|---|---|---|---|---|---|
| up | 200 | 2.07 | 1.00 | 4 | Sn72 46%, O39 13%, O64 9% |
| up | 201 | 5.57 | 0.00 | 2.6 | Sn71 62%, Sr69 5%, O43 4% |
| down | 199 | 0.10 | 1.00 | 5.2 | Sn71 40%, O59 10%, O65 8% |
| down | 200 | 2.96 | 0.00 | 3.7 | Sn72 49%, O39 13%, O64 8% |

E_defect − E_perfect = −724.0810 − (−720.8383) = −3.243 eV.

With the second sampling of k the same atoms gave this.

```
   1 F= -.72394216E+03 E0= -.72394216E+03  d E =-.181195E-12  mag=     1.0000
```

There the difference is −723.9422 − (−720.7272) = −3.215 eV. The error bar is √(0.028² + 0.007²), which is rounded to 0.03 eV.

Against the pure elements, with E_F = 0, E_f = −3.243 − (−14.833) + (−7.321) = 4.27 ± 0.03 eV. It becomes 4.27 − (−6.36) + (−2.72) = 7.90 eV when O-rich and 4.27 − (−5.45) + (−1.36) = 8.36 eV when O-poor.

##### Charge −1

VASP printed this energy after each step of the relaxation, in eV, and then these last iterations.

```
   1 F= -.67187363E+03 E0= -.67187363E+03  d E =-.791014E-14
   1 F= -.70081125E+03 E0= -.70081125E+03  d E =-.700811E+03
   2 F= -.70729987E+03 E0= -.70729987E+03  d E =-.707300E+03
   3 F= -.71132953E+03 E0= -.71132953E+03  d E =-.711330E+03
   4 F= -.71409799E+03 E0= -.71409799E+03  d E =-.714098E+03
   5 F= -.71556981E+03 E0= -.71556981E+03  d E =-.715570E+03
   6 F= -.71652901E+03 E0= -.71652901E+03  d E =-.716529E+03
   7 F= -.71582301E+03 E0= -.71582301E+03  d E =-.715823E+03
   8 F= -.71717467E+03 E0= -.71717467E+03  d E =-.717175E+03
   9 F= -.71644720E+03 E0= -.71644720E+03  d E =-.716447E+03
  10 F= -.71747629E+03 E0= -.71747629E+03  d E =-.717476E+03
  11 F= -.71731594E+03 E0= -.71731594E+03  d E =-.717316E+03
  12 F= -.71770526E+03 E0= -.71770526E+03  d E =-.717705E+03
  13 F= -.71746569E+03 E0= -.71746569E+03  d E =-.717466E+03
  14 F= -.71780431E+03 E0= -.71780431E+03  d E =-.717804E+03
  15 F= -.71759234E+03 E0= -.71759234E+03  d E =-.717592E+03
  16 F= -.71786035E+03 E0= -.71786035E+03  d E =-.717860E+03
  17 F= -.71781657E+03 E0= -.71781657E+03  d E =-.717817E+03
  18 F= -.71789391E+03 E0= -.71789391E+03  d E =-.717894E+03
  19 F= -.71790944E+03 E0= -.71790944E+03  d E =-.717909E+03
  20 F= -.71791766E+03 E0= -.71791766E+03  d E =-.717918E+03
  21 F= -.71794167E+03 E0= -.71794167E+03  d E =-.717942E+03
  22 F= -.71796693E+03 E0= -.71796693E+03  d E =-.717967E+03
  23 F= -.71798057E+03 E0= -.71798057E+03  d E =-.717981E+03
  24 F= -.71799784E+03 E0= -.71799784E+03  d E =-.717998E+03
  25 F= -.71798911E+03 E0= -.71798911E+03  d E =-.717989E+03
  26 F= -.71798034E+03 E0= -.71798034E+03  d E =-.717980E+03
  27 F= -.71797114E+03 E0= -.71797114E+03  d E =-.717971E+03
  28 F= -.71797508E+03 E0= -.71797508E+03  d E =-.717975E+03
  29 F= -.71792314E+03 E0= -.71792314E+03  d E =-.717923E+03
  30 F= -.71805904E+03 E0= -.71805904E+03  d E =-.718059E+03
  31 F= -.71800228E+03 E0= -.71800228E+03  d E =-.718002E+03
  32 F= -.71805690E+03 E0= -.71805690E+03  d E =-.718057E+03
  33 F= -.71804905E+03 E0= -.71804905E+03  d E =-.718049E+03
  34 F= -.71805572E+03 E0= -.71805572E+03  d E =-.718056E+03
  35 F= -.71803818E+03 E0= -.71803818E+03  d E =-.718038E+03
  36 F= -.71806552E+03 E0= -.71806552E+03  d E =-.718066E+03
  37 F= -.71804651E+03 E0= -.71804651E+03  d E =-.718047E+03
  38 F= -.71806570E+03 E0= -.71806570E+03  d E =-.718066E+03
  39 F= -.71804493E+03 E0= -.71804493E+03  d E =-.718045E+03
  40 F= -.71810067E+03 E0= -.71810067E+03  d E =-.718101E+03
  41 F= -.71805326E+03 E0= -.71805326E+03  d E =-.718053E+03
  42 F= -.71811052E+03 E0= -.71811052E+03  d E =-.718111E+03
  43 F= -.71809896E+03 E0= -.71809896E+03  d E =-.718099E+03
  44 F= -.71811110E+03 E0= -.71811110E+03  d E =-.718111E+03
  45 F= -.71809497E+03 E0= -.71809497E+03  d E =-.718095E+03
  46 F= -.71811291E+03 E0= -.71811291E+03  d E =-.718113E+03
  47 F= -.71808657E+03 E0= -.71808657E+03  d E =-.718087E+03
  48 F= -.71811387E+03 E0= -.71811387E+03  d E =-.718114E+03
  49 F= -.71811203E+03 E0= -.71811203E+03  d E =-.718112E+03
   1 F= -.71811200E+03 E0= -.71811200E+03  d E =-.473792E-31

       N       E                     dE             d eps       ncg     rms          rms(c)
DAV:   1    -0.718112022514E+03   -0.71811E+03   -0.33373E-04   264   0.831E-02    0.271E-02
DAV:   2    -0.718112004442E+03    0.18073E-04   -0.96698E-05   224   0.450E-02    0.173E-02
DAV:   3    -0.718112005148E+03   -0.70617E-06   -0.15815E-04   224   0.495E-02    0.115E-02
DAV:   4    -0.718112003425E+03    0.17233E-05   -0.30669E-05   224   0.280E-02
   1 F= -.71811200E+03 E0= -.71811200E+03  d E =-.473792E-31

  free  energy   TOTEN  =      -718.11200342 eV
  energy  without entropy=     -718.11200342  energy(sigma->0) =     -718.11200342
```

At this charge every ion could keep its nominal one. It started from the perfect crystal's positions, slightly shaken. In 51 steps F fell by 46.24 eV, E0 ended at −718.1120 eV, and the largest force ended at 0.148 eV/Å. Its electrons are even in number, and this run had no unpaired spins. The relaxation and the second sampling of k took 37 min of wall time on 16 CPU cores.

Its atoms are B 1 to 23, O 24 to 65, Sr 66 to 70 and Sn 71 to 72. These are the relaxed atoms nearest to the defect, and any others that moved far.

| Atom | From the defect (Å) | Offset x, y, z (Å) | Moved (Å) |
|---|---|---|---|
| Sr66 (the defect's) | 0.00 | 0.00 0.00 0.00 | 0.83 |
| O36 | 2.18 | 1.10 1.67 0.87 | 0.71 |
| O25 | 2.23 | −0.59 1.34 −1.69 | 0.28 |
| O39 | 2.27 | −0.29 −1.90 −1.21 | 1.30 |
| O55 | 2.35 | −1.36 −0.94 1.68 | 0.22 |
| O41 | 2.38 | 2.04 0.27 −1.20 | 0.21 |
| B14 | 2.54 | −1.47 −1.99 −0.60 | 0.83 |
| B8 | 2.62 | 1.58 0.92 1.87 | 0.31 |
| O45 | 2.66 | −2.29 1.34 0.02 | 0.08 |
| O58 | 2.67 | −2.39 −0.97 −0.71 | 0.10 |
| O59 | 2.72 | 0.56 0.06 2.66 | 0.16 |
| O40 | 2.79 | 2.48 −0.24 1.25 | 0.05 |
| B7 | 2.79 | −0.19 −1.23 2.50 | 0.12 |
| B12 | 2.86 | −1.53 2.19 −1.01 | 0.14 |
| O28 | 3.56 | −1.74 −3.10 0.11 | 0.71 |
| Sn72 | 3.70 | −1.11 −1.03 −3.38 | 0.45 |
| O37 | 3.92 | 3.66 −1.28 −0.53 | 0.31 |
| O42 | 3.99 | 2.09 1.79 2.89 | 0.33 |
| O24 | 4.09 | 3.97 0.97 0.05 | 0.46 |

These pairs are much closer than any of their kind in the perfect crystal: Sr–B at 2.54 Å, Sr–B at 2.62 Å, Sr–Sr at 3.36 Å and Sr–Sr at 3.47 Å.

VASP's levels round the last filled one were these, in eV.

```
 k-point     1 :       0.2300   -0.1880    0.2080
  band No.  band energies     occupation
    195       3.1375      2.00000
    196       3.3012      2.00000
    197       3.5160      2.00000
    198       4.0120      2.00000
    199       4.2437      2.00000
    200       4.7488      2.00000
    201       9.5285      0.00000
    202       9.6581      0.00000
    203      10.2904      0.00000
    204      10.4825      0.00000
    205      10.7269      0.00000
    206      10.9151      0.00000
```

The mean potential at the atoms differs from the perfect cell's so that −0.226 eV is added to each, and the perfect cell's highest filled level, 4.042 eV, is taken away. The shares are from VASP's projections on the atoms.

| Band | Level (eV) | Filling | Atoms spanned | Largest shares |
|---|---|---|---|---|
| 200 | 0.48 | 1.00 | 5 | Sn72 40%, O39 13%, O64 8% |
| 201 | 5.26 | 0.00 | 3.9 | Sn71 41%, Sn72 29%, O59 3% |

VASP's potentials at the atoms were these, in eV.

```
       1 -29.6449       2 -29.9606       3 -29.5902       4 -29.6577       5 -29.6712
       6 -29.5630       7 -29.9935       8 -29.3557       9 -30.0886      10 -29.9048
      11 -29.3380      12 -29.5293      13 -29.9970      14 -29.5064      15 -29.9635
      16 -29.6802      17 -30.2134      18 -29.8023      19 -30.1236      20 -30.1506
      21 -30.0181      22 -29.9540      23 -30.4964      24 -73.6457      25 -73.8288
      26 -73.9628      27 -75.2197      28 -74.0028      29 -74.0093      30 -73.9742
      31 -73.7659      32 -75.1164      33 -74.1045      34 -74.8814      35 -73.5095
      36 -72.0890      37 -73.6067      38 -74.4445      39 -73.0590      40 -74.6648
      41 -73.6007      42 -74.0892      43 -74.2615      44 -73.9625      45 -74.1708
      46 -75.1457      47 -73.7457      48 -74.9339      49 -73.5311      50 -74.1251
      51 -74.0895      52 -73.7019      53 -75.0985      54 -74.2489      55 -74.0103
      56 -73.5681      57 -74.2850      58 -74.5747      59 -74.1968      60 -73.9565
      61 -75.2482      62 -75.1666      63 -74.2361      64 -74.0794      65 -73.9169
      66 -37.5941      67 -38.3116      68 -39.0827      69 -38.7648      70 -39.2708
      71-106.6645      72-106.4906
```

The point-charge model gives +0.108 eV for the images. Beyond 4.32 Å the 35 far atoms' potentials differ from the model's by −0.118 V, with a scatter of 0.180 V. So E_corr = 0.108 − (−1)(−0.118) = −0.010 eV.

E_defect − E_perfect = −718.1120 − (−720.8383) = 2.726 eV.

With the second sampling of k the same atoms gave this.

```
   1 F= -.71797593E+03 E0= -.71797593E+03  d E =-.737803E-37
```

There the difference is −717.9759 − (−720.7272) = 2.751 eV. The error bar is √(0.025² + 0.180² + 0.008²), which is rounded to 0.18 eV.

Against the pure elements, with E_F = 0, E_f = 2.726 + (−0.010) − (−14.833) + (−7.321) + (−1)(3.495) = 6.73 ± 0.18 eV. It becomes 6.73 − (−6.36) + (−2.72) = 10.37 eV when O-rich and 6.73 − (−5.45) + (−1.36) = 10.82 eV when O-poor.

##### Its transition levels

Its lowest states cross where E_F = (6.73 − (0.80))/2 = 2.96 eV, from +1 to −1.

#### The Sn vacancy, on site Sn1

##### Charge 0

VASP printed this energy after each step of the relaxation, in eV, and then these last iterations.

```
   1 F= -.68993132E+03 E0= -.68992599E+03  d E =-.106472E-01  mag=     1.2368
   1 F= -.69037642E+03 E0= -.69037372E+03  d E =-.690376E+03  mag=     0.0915
   2 F= -.69010307E+03 E0= -.69010307E+03  d E =-.690103E+03  mag=     0.0030
   3 F= -.69106938E+03 E0= -.69106365E+03  d E =-.691069E+03  mag=     0.0650
   4 F= -.69073670E+03 E0= -.69073662E+03  d E =-.690737E+03  mag=    -0.8601
   5 F= -.69122013E+03 E0= -.69121819E+03  d E =-.691220E+03  mag=    -0.1636
   6 F= -.69116906E+03 E0= -.69116906E+03  d E =-.691169E+03  mag=    -0.1719
   7 F= -.69131689E+03 E0= -.69131689E+03  d E =-.691317E+03  mag=    -0.0105
   8 F= -.69131390E+03 E0= -.69131390E+03  d E =-.691314E+03  mag=     0.0090
   9 F= -.69128313E+03 E0= -.69128313E+03  d E =-.691283E+03  mag=     0.0207
  10 F= -.69138074E+03 E0= -.69138074E+03  d E =-.691381E+03  mag=     0.0175
  11 F= -.69141791E+03 E0= -.69141791E+03  d E =-.691418E+03  mag=     0.0370
  12 F= -.69147391E+03 E0= -.69147391E+03  d E =-.691474E+03  mag=     0.0172
  13 F= -.69151277E+03 E0= -.69151277E+03  d E =-.691513E+03  mag=     0.0022
  14 F= -.69145123E+03 E0= -.69145123E+03  d E =-.691451E+03  mag=    -0.0009
  15 F= -.69161801E+03 E0= -.69161801E+03  d E =-.691618E+03  mag=     0.0009
  16 F= -.69157003E+03 E0= -.69157003E+03  d E =-.691570E+03  mag=     0.0003
  17 F= -.69166009E+03 E0= -.69166009E+03  d E =-.691660E+03  mag=    -0.0002
  18 F= -.69167053E+03 E0= -.69167053E+03  d E =-.691671E+03  mag=     0.0001
  19 F= -.69166972E+03 E0= -.69166972E+03  d E =-.691670E+03  mag=     0.0002
  20 F= -.69167898E+03 E0= -.69167898E+03  d E =-.691679E+03  mag=     0.0001
  21 F= -.69167363E+03 E0= -.69167363E+03  d E =-.691674E+03  mag=     0.0005
  22 F= -.69168754E+03 E0= -.69168754E+03  d E =-.691688E+03  mag=    -0.0005
  23 F= -.69167856E+03 E0= -.69167856E+03  d E =-.691679E+03  mag=    -0.0002
  24 F= -.69169344E+03 E0= -.69169344E+03  d E =-.691693E+03  mag=    -0.0005
  25 F= -.69167691E+03 E0= -.69167691E+03  d E =-.691677E+03  mag=    -0.0002
  26 F= -.69169653E+03 E0= -.69169653E+03  d E =-.691697E+03  mag=     0.0001
  27 F= -.69167357E+03 E0= -.69167357E+03  d E =-.691674E+03  mag=    -0.0003
  28 F= -.69169831E+03 E0= -.69169831E+03  d E =-.691698E+03  mag=    -0.0000
  29 F= -.69169627E+03 E0= -.69169627E+03  d E =-.691696E+03  mag=    -0.0000
  30 F= -.69169899E+03 E0= -.69169899E+03  d E =-.691699E+03  mag=    -0.0000
  31 F= -.69169520E+03 E0= -.69169520E+03  d E =-.691695E+03  mag=    -0.0000
   1 F= -.69169519E+03 E0= -.69169519E+03  d E =-.170677E-44  mag=     0.0000

       N       E                     dE             d eps       ncg     rms          rms(c)
DAV:   1    -0.691695192641E+03   -0.69170E+03   -0.61512E-05   432   0.347E-02    0.101E-02
DAV:   2    -0.691695190056E+03    0.25848E-05   -0.19806E-05   432   0.179E-02    0.753E-03
DAV:   3    -0.691695189605E+03    0.45076E-06   -0.18528E-05   432   0.177E-02    0.331E-03
DAV:   4    -0.691695189962E+03   -0.35691E-06   -0.40045E-06   432   0.910E-03
   1 F= -.69169519E+03 E0= -.69169519E+03  d E =-.170677E-44  mag=     0.0000

  free  energy   TOTEN  =      -691.69518996 eV
  energy  without entropy=     -691.69518996  energy(sigma->0) =     -691.69518996
```

It started from PET-MAD's structure, with the bonds round one or two ions bent to hold the extra charge, slightly shaken. In 33 steps F fell by 1.76 eV, E0 ended at −691.6952 eV, and the largest force ended at 0.124 eV/Å. The cell's moment is 0.00 μB. The relaxation and the second sampling of k took 36 min of wall time on 16 CPU cores.

Its atoms are B 1 to 24, O 25 to 66, Sr 67 to 70 and Sn 71. These are the relaxed atoms nearest to the defect, and any others that moved far or hold much spin, with the moments that VASP found in their spheres.

| Atom | From the defect (Å) | Offset x, y, z (Å) | Moved (Å) | Moment (μB) |
|---|---|---|---|---|
| O60 | 2.33 | −0.77 −0.54 −2.14 | 0.04 | 0.00 |
| O44 | 2.46 | −1.65 1.82 −0.09 | 0.20 | 0.00 |
| O36 | 2.68 | −2.63 −0.28 0.47 | 0.19 | 0.00 |
| O38 | 2.71 | −0.95 0.21 2.53 | 0.02 | 0.00 |
| O34 | 2.79 | 2.22 −0.80 −1.49 | 0.03 | 0.00 |
| O43 | 2.85 | 0.72 1.31 −2.43 | 0.19 | 0.00 |
| O48 | 2.90 | −1.10 −2.40 1.20 | 0.12 | 0.00 |
| B7 | 2.95 | −2.67 1.12 0.57 | 0.13 | 0.00 |
| O66 | 3.03 | 2.42 1.81 −0.19 | 0.15 | 0.00 |
| B9 | 3.04 | 0.08 0.19 −3.03 | 0.06 | 0.00 |
| O28 | 3.07 | 0.36 2.97 −0.66 | 0.15 | 0.00 |
| O61 | 3.08 | 1.49 0.29 2.68 | 0.04 | 0.00 |
| O49 | 3.11 | 0.28 −3.03 −0.65 | 0.04 | 0.00 |
| B3 | 3.11 | 0.25 −0.29 3.09 | 0.07 | 0.00 |
| Sn71 | 5.78 | −5.75 0.30 −0.42 | 0.63 | 0.00 |

VASP's levels round the last filled one were these, in eV. The second spin's were the same.

```
 spin component 1
 k-point     1 :       0.2300   -0.1880    0.2080
  band No.  band energies     occupation
    184       2.3480      1.00000
    185       2.4038      1.00000
    186       2.4311      1.00000
    187       2.4993      1.00000
    188       2.5464      1.00000
    189       2.7620      1.00000
    190       3.4887      0.00000
    191       9.2609      0.00000
    192       9.8978      0.00000
    193      10.2425      0.00000
    194      10.7466      0.00000
    195      10.8758      0.00000
```

The mean potential at the atoms differs from the perfect cell's so that +0.652 eV is added to each, and the perfect cell's highest filled level, 4.042 eV, is taken away. The shares are from VASP's projections on the atoms.

| Band | Level (eV) | Filling | Atoms spanned | Largest shares |
|---|---|---|---|---|
| 189 | −0.63 | 1.00 | 6.9 | O43 29%, O60 18%, O37 15% |
| 190 | 0.10 | 0.00 | 4.9 | Sn71 42%, O45 10%, O65 10% |

The orbital that holds the hole, or part of it, spans 4.9 atoms and lies near the valence band's edge, so the hole has gone to the band. From this start the defect doesn't localise that carrier, so this isn't counted as a charge state of its own. The carrier is taken as free, which leaves out any weaker binding.

Another start, started with one Sn oxidised by two, ended at nearly the same energy, in 19 min of wall time on 16 CPU cores.

```
1 F= -.69168559E+03 E0= -.69168559E+03  d E =-.641105E-45
```

##### Charge −1

VASP printed this energy after each step of the relaxation, in eV, and then these last iterations.

```
   1 F= -.68638879E+03 E0= -.68638879E+03  d E =-.132236E-05  mag=     0.9996
   1 F= -.68630624E+03 E0= -.68630624E+03  d E =-.686306E+03  mag=     0.9999
   2 F= -.68761270E+03 E0= -.68761270E+03  d E =-.687613E+03  mag=     1.0000
   3 F= -.68785435E+03 E0= -.68785435E+03  d E =-.687854E+03  mag=     1.0000
   4 F= -.68784841E+03 E0= -.68784841E+03  d E =-.687848E+03  mag=     1.0001
   5 F= -.68762170E+03 E0= -.68762170E+03  d E =-.687622E+03  mag=     1.0000
   6 F= -.68818424E+03 E0= -.68818424E+03  d E =-.688184E+03  mag=     1.0000
   7 F= -.68826337E+03 E0= -.68826337E+03  d E =-.688263E+03  mag=     1.0000
   8 F= -.68825379E+03 E0= -.68825379E+03  d E =-.688254E+03  mag=     1.0000
   9 F= -.68829831E+03 E0= -.68829831E+03  d E =-.688298E+03  mag=     1.0000
  10 F= -.68826071E+03 E0= -.68826071E+03  d E =-.688261E+03  mag=     1.0000
  11 F= -.68838515E+03 E0= -.68838515E+03  d E =-.688385E+03  mag=     1.0000
  12 F= -.68842861E+03 E0= -.68842861E+03  d E =-.688429E+03  mag=     1.0000
  13 F= -.68841409E+03 E0= -.68841409E+03  d E =-.688414E+03  mag=     1.0000
  14 F= -.68845342E+03 E0= -.68845342E+03  d E =-.688453E+03  mag=     1.0000
  15 F= -.68842595E+03 E0= -.68842595E+03  d E =-.688426E+03  mag=     1.0000
  16 F= -.68847408E+03 E0= -.68847408E+03  d E =-.688474E+03  mag=     1.0000
  17 F= -.68846680E+03 E0= -.68846680E+03  d E =-.688467E+03  mag=     1.0000
  18 F= -.68847037E+03 E0= -.68847037E+03  d E =-.688470E+03  mag=     1.0000
  19 F= -.68844552E+03 E0= -.68844552E+03  d E =-.688446E+03  mag=     1.0000
  20 F= -.68847928E+03 E0= -.68847928E+03  d E =-.688479E+03  mag=     1.0000
  21 F= -.68847768E+03 E0= -.68847768E+03  d E =-.688478E+03  mag=     1.0000
  22 F= -.68848138E+03 E0= -.68848138E+03  d E =-.688481E+03  mag=     1.0000
  23 F= -.68847596E+03 E0= -.68847596E+03  d E =-.688476E+03  mag=     1.0000
  24 F= -.68848166E+03 E0= -.68848166E+03  d E =-.688482E+03  mag=     1.0000
  25 F= -.68847357E+03 E0= -.68847357E+03  d E =-.688474E+03  mag=     1.0000
  26 F= -.68848271E+03 E0= -.68848271E+03  d E =-.688483E+03  mag=     1.0000
  27 F= -.68847127E+03 E0= -.68847127E+03  d E =-.688471E+03  mag=     1.0000
   1 F= -.68847122E+03 E0= -.68847122E+03  d E =-.569483E-27  mag=     1.0000

       N       E                     dE             d eps       ncg     rms          rms(c)
DAV:   1    -0.688471237155E+03   -0.68847E+03   -0.29832E-04   496   0.822E-02    0.233E-02
DAV:   2    -0.688471225821E+03    0.11334E-04   -0.98712E-05   432   0.417E-02    0.167E-02
DAV:   3    -0.688471223848E+03    0.19738E-05   -0.10477E-04   432   0.425E-02    0.858E-03
DAV:   4    -0.688471223542E+03    0.30600E-06   -0.20984E-05   432   0.222E-02
   1 F= -.68847122E+03 E0= -.68847122E+03  d E =-.569483E-27  mag=     1.0000

  free  energy   TOTEN  =      -688.47122354 eV
  energy  without entropy=     -688.47122354  energy(sigma->0) =     -688.47122354
```

It has 1 hole more than the nominal charges would give. It started from the perfect crystal's positions, with the bonds round one or two ions bent to hold the extra charge, slightly shaken. In 29 steps F fell by 2.08 eV, E0 ended at −688.4712 eV, and the largest force ended at 0.192 eV/Å. The cell's moment is 1.00 μB. The relaxation and the second sampling of k took 25 min of wall time on 16 CPU cores.

Its atoms are B 1 to 24, O 25 to 66, Sr 67 to 70 and Sn 71. These are the relaxed atoms nearest to the defect, and any others that moved far or hold much spin, with the moments that VASP found in their spheres.

| Atom | From the defect (Å) | Offset x, y, z (Å) | Moved (Å) | Moment (μB) |
|---|---|---|---|---|
| O60 | 2.34 | −0.76 −0.54 −2.15 | 0.03 | 0.00 |
| O44 | 2.41 | −1.60 1.80 −0.09 | 0.16 | 0.02 |
| O36 | 2.71 | −2.65 −0.25 0.47 | 0.20 | 0.00 |
| O38 | 2.71 | −0.94 0.21 2.53 | 0.03 | 0.00 |
| O34 | 2.80 | 2.23 −0.80 −1.50 | 0.03 | 0.00 |
| O43 | 2.84 | 0.74 1.31 −2.41 | 0.18 | 0.00 |
| O48 | 2.87 | −1.07 −2.38 1.20 | 0.10 | 0.00 |
| O66 | 2.96 | 2.37 1.77 −0.18 | 0.07 | 0.02 |
| B7 | 2.97 | −2.69 1.15 0.54 | 0.08 | 0.00 |
| B9 | 3.04 | 0.09 0.21 −3.03 | 0.05 | 0.00 |
| O61 | 3.10 | 1.50 0.31 2.70 | 0.02 | 0.00 |
| O49 | 3.10 | 0.29 −3.02 −0.64 | 0.04 | 0.00 |
| O28 | 3.11 | 0.37 3.01 −0.65 | 0.12 | 0.00 |
| B3 | 3.12 | 0.26 −0.29 3.10 | 0.06 | 0.00 |
| Sn71 | 5.82 | −5.81 0.24 −0.31 | 0.48 | 0.37 |

VASP's levels round the last filled one were these, in eV.

```
 spin component 1
 k-point     1 :       0.2300   -0.1880    0.2080
  band No.  band energies     occupation
    185       2.3785      1.00000
    186       2.4178      1.00000
    187       2.4641      1.00000
    188       2.5002      1.00000
    189       2.7049      1.00000
    190       3.0384      1.00000
    191       8.8042      0.00000
    192       9.4141      0.00000
    193       9.7989      0.00000
    194      10.6485      0.00000
    195      10.7748      0.00000
    196      10.9888      0.00000
 spin component 2
 k-point     1 :       0.2300   -0.1880    0.2080
  band No.  band energies     occupation
    184       2.3500      1.00000
    185       2.4054      1.00000
    186       2.4574      1.00000
    187       2.5247      1.00000
    188       2.5447      1.00000
    189       2.7234      1.00000
    190       3.8579      0.00000
    191       9.3519      0.00000
    192       9.8750      0.00000
    193      10.2499      0.00000
    194      10.6646      0.00000
    195      10.7855      0.00000
```

The mean potential at the atoms differs from the perfect cell's so that +0.615 eV is added to each, and the perfect cell's highest filled level, 4.042 eV, is taken away. The shares are from VASP's projections on the atoms.

| Spin | Band | Level (eV) | Filling | Atoms spanned | Largest shares |
|---|---|---|---|---|---|
| up | 190 | −0.39 | 1.00 | 7.7 | Sn71 31%, O45 9%, O65 8% |
| up | 191 | 5.38 | 0.00 | 2.1 | Sn71 68%, O45 7%, O65 5% |
| down | 189 | −0.70 | 1.00 | 8.9 | O43 24%, O60 15%, O37 13% |
| down | 190 | 0.43 | 0.00 | 4.3 | Sn71 45%, O45 10%, O65 9% |

The extra carrier sits on Sn71, 5.8 Å away, so this state is a polaron at a distance from the defect, and a nearer ion might bind it more strongly.

VASP's potentials at the atoms were these, in eV.

```
       1 -30.4170       2 -30.9886       3 -30.2257       4 -30.9503       5 -30.5517
       6 -30.7470       7 -30.4663       8 -30.6822       9 -30.2391      10 -30.5307
      11 -30.4158      12 -30.5944      13 -30.4262      14 -30.6178      15 -30.4547
      16 -30.5774      17 -30.2549      18 -30.7851      19 -30.5733      20 -30.9146
      21 -31.1313      22 -30.9835      23 -30.9117      24 -30.8238      25 -74.6311
      26 -75.7873      27 -74.4541      28 -75.5512      29 -74.2841      30 -74.7522
      31 -74.7617      32 -74.6270      33 -75.7796      34 -74.2550      35 -75.4574
      36 -74.1980      37 -74.5245      38 -74.2576      39 -75.7751      40 -74.7213
      41 -75.5676      42 -75.6597      43 -74.0528      44 -74.2942      45 -75.4338
      46 -74.7168      47 -75.5933      48 -74.5108      49 -76.0462      50 -74.2542
      51 -74.8684      52 -74.8072      53 -74.5953      54 -75.5089      55 -75.3699
      56 -75.6176      57 -74.2942      58 -74.9797      59 -74.6478      60 -74.1651
      61 -74.4527      62 -76.0616      63 -75.7896      64 -75.5117      65 -75.4921
      66 -74.3993      67 -39.6574      68 -39.7099      69 -39.6775      70 -39.8238
      71-108.9148
```

The point-charge model gives +0.108 eV for the images. Beyond 4.32 Å the 25 far atoms' potentials differ from the model's by +0.763 V, with a scatter of 0.354 V. So E_corr = 0.108 − (−1)(0.763) = +0.871 eV.

E_defect − E_perfect = −688.4712 − (−720.8383) = 32.367 eV.

With the second sampling of k the same atoms gave this.

```
   1 F= -.68841085E+03 E0= -.68841085E+03  d E =-.219347E-14  mag=     1.0000
```

There the difference is −688.4108 − (−720.7272) = 32.316 eV. The error bar is √(0.051² + 0.354² + 0.018²), which is rounded to 0.36 eV.

Against the pure elements, with E_F = 0, E_f = 32.367 + (0.871) + (−24.338) + (−1)(3.495) = 5.40 ± 0.36 eV. It becomes 5.40 + (−0.90) = 4.51 eV when O-rich and 5.40 + (0.01) = 5.42 eV when O-poor.

##### Charge −2

VASP printed this energy after each step of the relaxation, in eV, and then these last iterations.

```
   1 F= -.68380500E+03 E0= -.68380500E+03  d E =-.460752E-17
   1 F= -.68440466E+03 E0= -.68440466E+03  d E =-.684405E+03
   2 F= -.68440738E+03 E0= -.68440738E+03  d E =-.684407E+03
   3 F= -.68454828E+03 E0= -.68454828E+03  d E =-.684548E+03
   4 F= -.68443147E+03 E0= -.68443147E+03  d E =-.684431E+03
   5 F= -.68482892E+03 E0= -.68482892E+03  d E =-.684829E+03
   6 F= -.68466367E+03 E0= -.68466367E+03  d E =-.684664E+03
   7 F= -.68482358E+03 E0= -.68482358E+03  d E =-.684824E+03
   8 F= -.68481026E+03 E0= -.68481026E+03  d E =-.684810E+03
   9 F= -.68481780E+03 E0= -.68481780E+03  d E =-.684818E+03
  10 F= -.68482555E+03 E0= -.68482555E+03  d E =-.684826E+03
  11 F= -.68482703E+03 E0= -.68482703E+03  d E =-.684827E+03
  12 F= -.68486657E+03 E0= -.68486657E+03  d E =-.684867E+03
  13 F= -.68481813E+03 E0= -.68481813E+03  d E =-.684818E+03
  14 F= -.68492041E+03 E0= -.68492041E+03  d E =-.684920E+03
  15 F= -.68490120E+03 E0= -.68490120E+03  d E =-.684901E+03
  16 F= -.68493078E+03 E0= -.68493078E+03  d E =-.684931E+03
  17 F= -.68490553E+03 E0= -.68490553E+03  d E =-.684906E+03
  18 F= -.68494151E+03 E0= -.68494151E+03  d E =-.684942E+03
  19 F= -.68493268E+03 E0= -.68493268E+03  d E =-.684933E+03
  20 F= -.68494212E+03 E0= -.68494212E+03  d E =-.684942E+03
  21 F= -.68493108E+03 E0= -.68493108E+03  d E =-.684931E+03
  22 F= -.68494286E+03 E0= -.68494286E+03  d E =-.684943E+03
  23 F= -.68492667E+03 E0= -.68492667E+03  d E =-.684927E+03
  24 F= -.68494443E+03 E0= -.68494443E+03  d E =-.684944E+03
  25 F= -.68493112E+03 E0= -.68493112E+03  d E =-.684931E+03
   1 F= -.68493106E+03 E0= -.68493106E+03  d E =-.165733E-26

       N       E                     dE             d eps       ncg     rms          rms(c)
DAV:   1    -0.684931091144E+03   -0.68493E+03   -0.64735E-04   360   0.121E-01    0.361E-02
DAV:   2    -0.684931062529E+03    0.28614E-04   -0.17878E-04   232   0.577E-02    0.252E-02
DAV:   3    -0.684931070282E+03   -0.77526E-05   -0.42362E-04   304   0.745E-02    0.228E-02
DAV:   4    -0.684931055888E+03    0.14394E-04   -0.68206E-05   216   0.397E-02
   1 F= -.68493106E+03 E0= -.68493106E+03  d E =-.165733E-26

  free  energy   TOTEN  =      -684.93105589 eV
  energy  without entropy=     -684.93105589  energy(sigma->0) =     -684.93105589
```

At this charge every ion could keep its nominal one. It started from the perfect crystal's positions, slightly shaken. In 27 steps F fell by 1.13 eV, E0 ended at −684.9311 eV, and the largest force ended at 0.201 eV/Å. Its electrons are even in number, and this run had no unpaired spins. The relaxation and the second sampling of k took 14 min of wall time on 16 CPU cores.

Its atoms are B 1 to 24, O 25 to 66, Sr 67 to 70 and Sn 71. These are the relaxed atoms nearest to the defect, and any others that moved far.

| Atom | From the defect (Å) | Offset x, y, z (Å) | Moved (Å) |
|---|---|---|---|
| O44 | 2.31 | −1.49 1.75 −0.07 | 0.06 |
| O60 | 2.35 | −0.76 −0.53 −2.16 | 0.04 |
| O38 | 2.71 | −0.95 0.20 2.53 | 0.02 |
| O36 | 2.73 | −2.68 −0.23 0.47 | 0.20 |
| O34 | 2.83 | 2.24 −0.81 −1.53 | 0.03 |
| O43 | 2.83 | 0.73 1.31 −2.40 | 0.19 |
| O48 | 2.84 | −1.05 −2.35 1.20 | 0.05 |
| O66 | 2.87 | 2.30 1.71 −0.18 | 0.04 |
| B7 | 2.97 | −2.68 1.19 0.51 | 0.03 |
| B9 | 3.05 | 0.08 0.21 −3.04 | 0.03 |
| O61 | 3.10 | 1.49 0.30 2.70 | 0.02 |
| O32 | 3.11 | 2.23 −2.10 0.53 | 0.01 |
| O33 | 3.11 | −2.01 −2.16 −0.98 | 0.04 |
| O49 | 3.13 | 0.29 −3.05 −0.65 | 0.02 |

VASP's levels round the last filled one were these, in eV.

```
 k-point     1 :       0.2300   -0.1880    0.2080
  band No.  band energies     occupation
    185       2.3729      2.00000
    186       2.4126      2.00000
    187       2.4861      2.00000
    188       2.6073      2.00000
    189       2.6901      2.00000
    190       3.2777      2.00000
    191       8.6885      0.00000
    192       9.3257      0.00000
    193       9.6605      0.00000
    194      10.5416      0.00000
    195      10.7243      0.00000
    196      10.9050      0.00000
```

The mean potential at the atoms differs from the perfect cell's so that +0.573 eV is added to each, and the perfect cell's highest filled level, 4.042 eV, is taken away. The shares are from VASP's projections on the atoms.

| Band | Level (eV) | Filling | Atoms spanned | Largest shares |
|---|---|---|---|---|
| 190 | −0.19 | 1.00 | 6.8 | Sn71 34%, O45 10%, O65 7% |
| 191 | 5.22 | 0.00 | 1.9 | Sn71 72%, O45 5%, O65 3% |

VASP's potentials at the atoms were these, in eV.

```
       1 -30.5822       2 -30.8587       3 -30.3516       4 -30.7049       5 -30.3325
       6 -30.7493       7 -30.2341       8 -30.6574       9 -30.3077      10 -30.5782
      11 -30.5188      12 -30.7271      13 -30.4814      14 -30.7297      15 -30.5671
      16 -30.6084      17 -30.3928      18 -30.8681      19 -30.6453      20 -30.9125
      21 -30.8919      22 -30.8230      23 -30.7054      24 -30.9637      25 -74.7821
      26 -75.7380      27 -74.6016      28 -75.5945      29 -74.4203      30 -74.8382
      31 -74.7936      32 -74.5400      33 -75.5745      34 -74.3528      35 -75.5792
      36 -74.0079      37 -74.5224      38 -74.3911      39 -75.3437      40 -74.6334
      41 -75.6774      42 -75.6455      43 -74.1339      44 -74.1610      45 -74.4864
      46 -74.7952      47 -75.6681      48 -74.4812      49 -75.7519      50 -74.3034
      51 -74.8482      52 -74.7135      53 -74.4388      54 -75.5345      55 -74.7528
      56 -75.6645      57 -74.6011      58 -74.9128      59 -74.8321      60 -74.2221
      61 -74.5834      62 -75.9850      63 -75.8907      64 -74.8017      65 -75.1380
      66 -74.4381      67 -39.9096      68 -39.8866      69 -39.7908      70 -39.8657
      71-107.7573
```

The point-charge model gives +0.432 eV for the images. Beyond 4.32 Å the 24 far atoms' potentials differ from the model's by +0.637 V, with a scatter of 0.161 V. So E_corr = 0.432 − (−2)(0.637) = +1.706 eV.

E_defect − E_perfect = −684.9311 − (−720.8383) = 35.907 eV.

With the second sampling of k the same atoms gave this.

```
   1 F= -.68483860E+03 E0= -.68483860E+03  d E =-.197435E-19
```

There the difference is −684.8386 − (−720.7272) = 35.889 eV. The error bar is √(0.019² + 0.321² + 0.019²), which is rounded to 0.32 eV.

Against the pure elements, with E_F = 0, E_f = 35.907 + (1.706) + (−24.338) + (−2)(3.495) = 6.29 ± 0.32 eV. It becomes 6.29 + (−0.90) = 5.39 eV when O-rich and 6.29 + (0.01) = 6.30 eV when O-poor.

##### Its transition levels

Its lowest states cross where E_F = (6.29 − (5.40))/1 = 0.88 eV, from −1 to −2.

#### The Sn interstitial, from void 5

##### Charge +2

VASP printed this energy after each step of the relaxation, in eV, and then these last iterations.

```
   1 F= -.75001079E+03 E0= -.75001079E+03  d E =-.110578E-52
   1 F= -.74880908E+03 E0= -.74880908E+03  d E =-.748809E+03
   2 F= -.75033871E+03 E0= -.75033871E+03  d E =-.750339E+03
   3 F= -.75021281E+03 E0= -.75021281E+03  d E =-.750213E+03
   4 F= -.75056875E+03 E0= -.75056875E+03  d E =-.750569E+03
   5 F= -.75040337E+03 E0= -.75040337E+03  d E =-.750403E+03
   6 F= -.75073211E+03 E0= -.75073211E+03  d E =-.750732E+03
   7 F= -.75048159E+03 E0= -.75048159E+03  d E =-.750482E+03
   8 F= -.75079056E+03 E0= -.75079056E+03  d E =-.750791E+03
   9 F= -.75074491E+03 E0= -.75074491E+03  d E =-.750745E+03
  10 F= -.75082880E+03 E0= -.75082880E+03  d E =-.750829E+03
  11 F= -.75079973E+03 E0= -.75079973E+03  d E =-.750800E+03
  12 F= -.75084033E+03 E0= -.75084033E+03  d E =-.750840E+03
  13 F= -.75082686E+03 E0= -.75082686E+03  d E =-.750827E+03
  14 F= -.75083837E+03 E0= -.75083837E+03  d E =-.750838E+03
  15 F= -.75082384E+03 E0= -.75082384E+03  d E =-.750824E+03
  16 F= -.75084283E+03 E0= -.75084283E+03  d E =-.750843E+03
  17 F= -.75082019E+03 E0= -.75082019E+03  d E =-.750820E+03
  18 F= -.75084523E+03 E0= -.75084523E+03  d E =-.750845E+03
  19 F= -.75084231E+03 E0= -.75084231E+03  d E =-.750842E+03
   1 F= -.75084231E+03 E0= -.75084231E+03  d E =-.885015E-12

       N       E                     dE             d eps       ncg     rms          rms(c)
DAV:   1    -0.750842313163E+03   -0.75084E+03   -0.44984E-05   240   0.461E-02    0.726E-03
DAV:   2    -0.750842313175E+03   -0.12406E-07   -0.20189E-05   240   0.227E-02    0.611E-03
DAV:   3    -0.750842311965E+03    0.12100E-05   -0.63957E-06   240   0.141E-02    0.249E-03
DAV:   4    -0.750842312197E+03   -0.23161E-06   -0.43598E-06   240   0.123E-02
   1 F= -.75084231E+03 E0= -.75084231E+03  d E =-.885015E-12

  free  energy   TOTEN  =      -750.84231220 eV
  energy  without entropy=     -750.84231220  energy(sigma->0) =     -750.84231220
```

At this charge every ion could keep its nominal one. It started from PET-MAD's structure, slightly shaken. In 21 steps F fell by 0.83 eV, E0 ended at −750.8423 eV, and the largest force ended at 0.187 eV/Å. Its electrons are even in number, and this run had no unpaired spins. The relaxation and the second sampling of k took 30 min of wall time on 16 CPU cores.

Its atoms are B 1 to 24, O 25 to 66, Sr 67 to 70 and Sn 71 to 73. These are the relaxed atoms nearest to the defect, and any others that moved far.

| Atom | From the defect (Å) | Offset x, y, z (Å) | Moved (Å) |
|---|---|---|---|
| Sn73 (the defect's) | 0.00 | 0.00 0.00 0.00 |  |
| O39 | 2.13 | 0.55 −1.47 −1.44 | 0.59 |
| O65 | 2.14 | −0.51 1.47 1.47 | 0.57 |
| O64 | 2.29 | 1.67 0.72 −1.38 | 0.15 |
| O57 | 2.35 | −1.69 −0.68 1.48 | 0.20 |
| B21 | 2.52 | 1.14 −0.39 −2.22 | 0.19 |
| B19 | 2.58 | −1.81 0.78 1.67 | 0.20 |
| Sn72 | 2.65 | 1.62 −1.05 1.82 | 1.18 |
| O54 | 2.76 | −0.99 −2.57 0.01 | 0.18 |
| O49 | 2.83 | 1.33 2.48 0.34 | 0.10 |
| B20 | 2.89 | −0.50 −2.45 −1.44 | 0.12 |
| B23 | 2.90 | 1.51 2.18 −1.16 | 0.04 |
| Sr68 | 2.91 | −2.05 1.05 −1.78 | 0.38 |
| B22 | 2.91 | −0.02 2.72 1.03 | 0.14 |
| O48 | 4.16 | 0.24 3.57 2.13 | 0.33 |

These pairs are much closer than any of their kind in the perfect crystal: B–Sn at 2.51 Å, B–Sn at 2.52 Å, Sn–Sn at 2.65 Å and Sr–Sn at 2.91 Å.

VASP's levels round the last filled one were these, in eV.

```
 k-point     1 :       0.2300   -0.1880    0.2080
  band No.  band energies     occupation
    197       3.3931      2.00000
    198       3.4201      2.00000
    199       3.4829      2.00000
    200       3.6737      2.00000
    201       4.6392      2.00000
    202       5.9208      2.00000
    203       8.2170      0.00000
    204       9.5314      0.00000
    205      10.2495      0.00000
    206      10.5124      0.00000
    207      10.7489      0.00000
    208      10.9295      0.00000
```

The mean potential at the atoms differs from the perfect cell's so that −0.460 eV is added to each, and the perfect cell's highest filled level, 4.042 eV, is taken away. The shares are from VASP's projections on the atoms.

| Band | Level (eV) | Filling | Atoms spanned | Largest shares |
|---|---|---|---|---|
| 201 | 0.14 | 1.00 | 5.1 | Sn71 41%, O48 9%, O44 7% |
| 202 | 1.42 | 1.00 | 4.9 | Sn73 40%, O39 13%, O65 13% |
| 203 | 3.72 | 0.00 | 4.4 | Sn72 36%, Sn73 29%, O53 8% |
| 204 | 5.03 | 0.00 | 4.5 | Sn72 41%, Sn73 20%, O27 7% |

VASP's potentials at the atoms were these, in eV.

```
       1 -29.7131       2 -29.8017       3 -29.0135       4 -29.4417       5 -29.8078
       6 -29.7534       7 -29.4439       8 -29.8065       9 -29.2775      10 -29.7299
      11 -29.2265      12 -29.6231      13 -29.1405      14 -29.3956      15 -30.0196
      16 -29.8963      17 -29.2241      18 -29.4109      19 -29.4450      20 -29.4523
      21 -29.5355      22 -29.6801      23 -29.4421      24 -29.7167      25 -73.8565
      26 -74.5441      27 -74.1686      28 -74.6965      29 -73.9697      30 -73.6447
      31 -73.2862      32 -73.3898      33 -75.0076      34 -73.2622      35 -74.4498
      36 -73.7233      37 -73.5095      38 -73.5357      39 -73.6174      40 -74.6478
      41 -74.5406      42 -74.7017      43 -73.1418      44 -73.8755      45 -73.4873
      46 -73.5172      47 -74.8276      48 -73.6647      49 -74.6464      50 -72.9829
      51 -73.5245      52 -73.6004      53 -74.7363      54 -74.4702      55 -73.6766
      56 -75.1414      57 -73.4020      58 -73.5194      59 -73.9757      60 -73.8426
      61 -73.3698      62 -74.8219      63 -74.7117      64 -73.5482      65 -73.6926
      66 -73.6227      67 -38.2592      68 -37.8634      69 -38.6696      70 -38.0881
      71-106.0675      72-107.3765      73-105.8739
```

The point-charge model gives +0.432 eV for the images. Beyond 4.32 Å the 34 far atoms' potentials differ from the model's by −0.313 V, with a scatter of 0.461 V. So E_corr = 0.432 − (+2)(−0.313) = +1.059 eV.

E_defect − E_perfect = −750.8423 − (−720.8383) = −30.004 eV.

With the second sampling of k the same atoms gave this.

```
   1 F= -.75070848E+03 E0= -.75070848E+03  d E =-.226180E-12
```

There the difference is −750.7085 − (−720.7272) = −29.981 eV. The error bar is √(0.023² + 0.922² + 0.009²), which is rounded to 0.92 eV.

Against the pure elements, with E_F = 0, E_f = −30.004 + (1.059) − (−24.338) + (+2)(3.495) = 2.38 ± 0.92 eV. It becomes 2.38 − (−0.90) = 3.28 eV when O-rich and 2.38 − (0.01) = 2.37 eV when O-poor.

##### Charge +1

VASP printed this energy after each step of the relaxation, in eV, and then these last iterations.

```
   1 F= -.74159323E+03 E0= -.74159323E+03  d E =-.374560E-34  mag=     1.0000
   1 F= -.74029246E+03 E0= -.74029246E+03  d E =-.740292E+03  mag=     1.0000
   2 F= -.74212050E+03 E0= -.74212050E+03  d E =-.742121E+03  mag=     1.0000
   3 F= -.74248935E+03 E0= -.74248935E+03  d E =-.742489E+03  mag=     1.0000
   4 F= -.74261580E+03 E0= -.74261580E+03  d E =-.742616E+03  mag=     1.0000
   5 F= -.74198429E+03 E0= -.74198429E+03  d E =-.741984E+03  mag=     1.0000
   6 F= -.74298538E+03 E0= -.74298538E+03  d E =-.742985E+03  mag=     1.0000
   7 F= -.74295209E+03 E0= -.74295209E+03  d E =-.742952E+03  mag=     1.0000
   8 F= -.74319221E+03 E0= -.74319221E+03  d E =-.743192E+03  mag=     1.0000
   9 F= -.74309323E+03 E0= -.74309323E+03  d E =-.743093E+03  mag=     1.0000
  10 F= -.74324766E+03 E0= -.74324766E+03  d E =-.743248E+03  mag=     1.0000
  11 F= -.74318994E+03 E0= -.74318994E+03  d E =-.743190E+03  mag=     1.0000
  12 F= -.74326915E+03 E0= -.74326915E+03  d E =-.743269E+03  mag=     1.0000
  13 F= -.74324940E+03 E0= -.74324940E+03  d E =-.743249E+03  mag=     1.0000
  14 F= -.74327709E+03 E0= -.74327709E+03  d E =-.743277E+03  mag=     1.0000
  15 F= -.74323725E+03 E0= -.74323725E+03  d E =-.743237E+03  mag=     1.0000
  16 F= -.74329095E+03 E0= -.74329095E+03  d E =-.743291E+03  mag=     1.0000
  17 F= -.74327155E+03 E0= -.74327155E+03  d E =-.743272E+03  mag=     1.0000
  18 F= -.74329358E+03 E0= -.74329358E+03  d E =-.743294E+03  mag=     1.0000
  19 F= -.74327268E+03 E0= -.74327268E+03  d E =-.743273E+03  mag=     1.0000
  20 F= -.74329761E+03 E0= -.74329761E+03  d E =-.743298E+03  mag=     1.0000
  21 F= -.74329410E+03 E0= -.74329410E+03  d E =-.743294E+03  mag=     1.0000
  22 F= -.74329774E+03 E0= -.74329774E+03  d E =-.743298E+03  mag=     1.0000
  23 F= -.74328327E+03 E0= -.74328327E+03  d E =-.743283E+03  mag=     1.0000
  24 F= -.74330028E+03 E0= -.74330028E+03  d E =-.743300E+03  mag=     1.0000
  25 F= -.74328139E+03 E0= -.74328139E+03  d E =-.743281E+03  mag=     1.0000
  26 F= -.74330352E+03 E0= -.74330352E+03  d E =-.743304E+03  mag=     1.0000
  27 F= -.74327544E+03 E0= -.74327544E+03  d E =-.743275E+03  mag=     1.0000
   1 F= -.74330349E+03 E0= -.74330349E+03  d E =-.246157E-30  mag=     1.0000

       N       E                     dE             d eps       ncg     rms          rms(c)
...
DAV:   4    -0.743309438452E+03   -0.50940E-01   -0.57079E-01   960   0.204E+00    0.115E+00
DAV:   5    -0.743305144603E+03    0.42938E-02   -0.10847E-01  1152   0.109E+00    0.573E-01
DAV:   6    -0.743305148816E+03   -0.42134E-05   -0.24329E-02   960   0.462E-01    0.350E-01
DAV:   7    -0.743303283801E+03    0.18650E-02   -0.96082E-03  1160   0.459E-01    0.968E-02
DAV:   8    -0.743303599559E+03   -0.31576E-03   -0.45617E-03   896   0.182E-01    0.845E-02
DAV:   9    -0.743303493893E+03    0.10567E-03   -0.50342E-04   632   0.930E-02
   1 F= -.74330349E+03 E0= -.74330349E+03  d E =-.246157E-30  mag=     1.0000

  free  energy   TOTEN  =      -743.30349389 eV
  energy  without entropy=     -743.30349389  energy(sigma->0) =     -743.30349389
```

It has 1 electron more than the nominal charges would give. It started from PET-MAD's structure, with the bonds round one or two ions bent to hold the extra charge, slightly shaken. In 29 steps F fell by 1.71 eV, E0 ended at −743.3035 eV, and the largest force ended at 0.151 eV/Å. The cell's moment is 1.00 μB. The relaxation and the second sampling of k took 17 min of wall time on 16 CPU cores.

Its atoms are B 1 to 24, O 25 to 66, Sr 67 to 70 and Sn 71 to 73. These are the relaxed atoms nearest to the defect, and any others that moved far or hold much spin, with the moments that VASP found in their spheres.

| Atom | From the defect (Å) | Offset x, y, z (Å) | Moved (Å) | Moment (μB) |
|---|---|---|---|---|
| Sn73 (the defect's) | 0.00 | 0.00 0.00 0.00 |  | 0.22 |
| O39 | 2.15 | 0.68 −1.39 −1.48 | 0.63 | 0.01 |
| O65 | 2.16 | −0.40 1.56 1.43 | 0.51 | 0.01 |
| O57 | 2.28 | −1.59 −0.60 1.51 | 0.25 | 0.00 |
| O64 | 2.38 | 1.80 0.81 −1.34 | 0.13 | 0.00 |
| B19 | 2.54 | −1.69 0.88 1.68 | 0.20 | 0.00 |
| B21 | 2.56 | 1.27 −0.27 −2.20 | 0.18 | 0.00 |
| O54 | 2.60 | −0.86 −2.46 0.03 | 0.16 | 0.00 |
| Sn72 | 2.64 | 1.96 −0.69 1.63 | 1.09 | 0.29 |
| B20 | 2.79 | −0.37 −2.36 −1.44 | 0.15 | 0.00 |
| B17 | 2.79 | −2.12 −1.69 0.65 | 0.09 | 0.00 |
| Sr68 | 2.89 | −1.90 1.23 −1.81 | 0.44 | 0.04 |
| O49 | 2.98 | 1.48 2.56 0.36 | 0.14 | 0.00 |
| B22 | 2.99 | 0.13 2.81 1.03 | 0.10 | 0.00 |
| O31 | 4.02 | 0.15 −3.64 −1.71 | 0.35 | 0.00 |

These pairs are much closer than any of their kind in the perfect crystal: B–Sn at 2.54 Å, Sn–Sn at 2.64 Å and Sr–Sn at 2.89 Å.

VASP's levels round the last filled one were these, in eV.

```
 spin component 1
 k-point     1 :       0.2300   -0.1880    0.2080
  band No.  band energies     occupation
    198       3.3615      1.00000
    199       3.4524      1.00000
    200       3.6744      1.00000
    201       4.5474      1.00000
    202       5.6297      1.00000
    203       7.0319      1.00000
    204       9.3430      0.00000
    205      10.0541      0.00000
    206      10.2301      0.00000
    207      10.5773      0.00000
    208      10.7605      0.00000
    209      11.2743      0.00000
 spin component 2
 k-point     1 :       0.2300   -0.1880    0.2080
  band No.  band energies     occupation
    197       3.3412      1.00000
    198       3.3750      1.00000
    199       3.4682      1.00000
    200       3.7974      1.00000
    201       4.5690      1.00000
    202       5.9785      1.00000
    203       7.9916      0.00000
    204       9.5850      0.00000
    205      10.1007      0.00000
    206      10.3396      0.00000
    207      10.6856      0.00000
    208      10.9425      0.00000
```

The mean potential at the atoms differs from the perfect cell's so that −0.471 eV is added to each, and the perfect cell's highest filled level, 4.042 eV, is taken away. The shares are from VASP's projections on the atoms.

| Spin | Band | Level (eV) | Filling | Atoms spanned | Largest shares |
|---|---|---|---|---|---|
| up | 202 | 1.12 | 1.00 | 6 | Sn73 35%, O39 13%, O65 13% |
| up | 203 | 2.52 | 1.00 | 4.3 | Sn72 36%, Sn73 29%, O40 9% |
| up | 204 | 4.83 | 0.00 | 3.6 | Sn72 50%, Sn73 15%, O45 6% |
| down | 202 | 1.47 | 1.00 | 5.1 | Sn73 39%, O39 12%, O65 12% |
| down | 203 | 3.48 | 0.00 | 4.1 | Sn72 38%, Sn73 30%, O40 7% |
| down | 204 | 5.07 | 0.00 | 3.6 | Sn72 49%, Sn73 16%, O45 5% |

VASP's potentials at the atoms were these, in eV.

```
       1 -29.4407       2 -29.8785       3 -29.1223       4 -29.6812       5 -29.7656
       6 -29.6885       7 -29.6467       8 -29.8425       9 -29.3994      10 -29.6703
      11 -29.3677      12 -29.6519      13 -29.2109      14 -29.5365      15 -29.5688
      16 -29.7306      17 -29.4256      18 -29.4540      19 -29.5226      20 -29.5856
      21 -29.5548      22 -29.7248      23 -29.4824      24 -29.6838      25 -73.7175
      26 -74.6290      27 -73.6439      28 -74.6732      29 -73.4422      30 -73.7497
      31 -73.4198      32 -73.5961      33 -75.0638      34 -73.4388      35 -74.5714
      36 -73.6976      37 -73.5387      38 -73.5641      39 -73.6076      40 -73.8261
      41 -74.5929      42 -74.7103      43 -73.3579      44 -73.9425      45 -73.9097
      46 -73.6111      47 -74.6682      48 -73.6052      49 -74.7233      50 -73.0846
      51 -73.6047      52 -73.6177      53 -74.0939      54 -74.5753      55 -73.8433
      56 -74.9544      57 -73.5200      58 -73.5491      59 -73.6765      60 -73.9238
      61 -73.4248      62 -74.8249      63 -74.7065      64 -73.5130      65 -73.7018
      66 -73.5668      67 -38.3556      68 -37.8028      69 -38.6291      70 -38.3574
      71-106.2194      72-106.3809      73-105.4832
```

The point-charge model gives +0.108 eV for the images. Beyond 4.32 Å the 35 far atoms' potentials differ from the model's by −0.405 V, with a scatter of 0.220 V. So E_corr = 0.108 − (+1)(−0.405) = +0.513 eV.

E_defect − E_perfect = −743.3035 − (−720.8383) = −22.465 eV.

With the second sampling of k the same atoms gave this.

```
   1 F= -.74317455E+03 E0= -.74317455E+03  d E =-.114973E-34  mag=     1.0000
```

There the difference is −743.1745 − (−720.7272) = −22.447 eV. The error bar is √(0.018² + 0.220² + 0.006²), which is rounded to 0.22 eV.

Against the pure elements, with E_F = 0, E_f = −22.465 + (0.513) − (−24.338) + (+1)(3.495) = 5.88 ± 0.22 eV. It becomes 5.88 − (−0.90) = 6.78 eV when O-rich and 5.88 − (0.01) = 5.87 eV when O-poor.

##### Charge 0

VASP printed this energy after each step of the relaxation, in eV, and then these last iterations.

```
   1 F= -.73318296E+03 E0= -.73318296E+03  d E =-.926763E-39
   1 F= -.73470903E+03 E0= -.73470903E+03  d E =-.734709E+03
   2 F= -.73442018E+03 E0= -.73442018E+03  d E =-.734420E+03
   3 F= -.73509651E+03 E0= -.73509651E+03  d E =-.735097E+03
   4 F= -.73509861E+03 E0= -.73509861E+03  d E =-.735099E+03
   5 F= -.73492972E+03 E0= -.73492972E+03  d E =-.734930E+03
   6 F= -.73548594E+03 E0= -.73548594E+03  d E =-.735486E+03
   7 F= -.73528823E+03 E0= -.73528823E+03  d E =-.735288E+03
   8 F= -.73558354E+03 E0= -.73558354E+03  d E =-.735584E+03
   9 F= -.73554901E+03 E0= -.73554901E+03  d E =-.735549E+03
  10 F= -.73559698E+03 E0= -.73559698E+03  d E =-.735597E+03
  11 F= -.73558426E+03 E0= -.73558426E+03  d E =-.735584E+03
  12 F= -.73558599E+03 E0= -.73558599E+03  d E =-.735586E+03
  13 F= -.73560177E+03 E0= -.73560177E+03  d E =-.735602E+03
  14 F= -.73558368E+03 E0= -.73558368E+03  d E =-.735584E+03
  15 F= -.73561231E+03 E0= -.73561231E+03  d E =-.735612E+03
  16 F= -.73557820E+03 E0= -.73557820E+03  d E =-.735578E+03
  17 F= -.73564078E+03 E0= -.73564078E+03  d E =-.735641E+03
  18 F= -.73561076E+03 E0= -.73561076E+03  d E =-.735611E+03
  19 F= -.73564157E+03 E0= -.73564157E+03  d E =-.735642E+03
  20 F= -.73564021E+03 E0= -.73564021E+03  d E =-.735640E+03
  21 F= -.73563972E+03 E0= -.73563972E+03  d E =-.735640E+03
  22 F= -.73564057E+03 E0= -.73564057E+03  d E =-.735641E+03
  23 F= -.73563966E+03 E0= -.73563966E+03  d E =-.735640E+03
  24 F= -.73563504E+03 E0= -.73563504E+03  d E =-.735635E+03
   1 F= -.73563503E+03 E0= -.73563503E+03  d E =-.359293E-38

       N       E                     dE             d eps       ncg     rms          rms(c)
DAV:   1    -0.735635037325E+03   -0.73564E+03   -0.61442E-05   240   0.407E-02    0.995E-03
DAV:   2    -0.735635035692E+03    0.16331E-05   -0.21404E-05   240   0.219E-02    0.756E-03
DAV:   3    -0.735635034764E+03    0.92828E-06   -0.22429E-05   240   0.209E-02    0.362E-03
DAV:   4    -0.735635034969E+03   -0.20572E-06   -0.56163E-06   240   0.116E-02
   1 F= -.73563503E+03 E0= -.73563503E+03  d E =-.359293E-38

  free  energy   TOTEN  =      -735.63503497 eV
  energy  without entropy=     -735.63503497  energy(sigma->0) =     -735.63503497
```

It has 2 electrons more than the nominal charges would give. It started from PET-MAD's structure, slightly shaken. In 26 steps F fell by 2.45 eV, E0 ended at −735.6350 eV, and the largest force ended at 0.243 eV/Å. Its electrons are even in number, and this run had no unpaired spins. The relaxation and the second sampling of k took 13 min of wall time on 16 CPU cores.

Its atoms are B 1 to 24, O 25 to 66, Sr 67 to 70 and Sn 71 to 73. These are the relaxed atoms nearest to the defect, and any others that moved far.

| Atom | From the defect (Å) | Offset x, y, z (Å) | Moved (Å) |
|---|---|---|---|
| Sn73 (the defect's) | 0.00 | 0.00 0.00 0.00 |  |
| O39 | 2.17 | 0.65 −1.45 −1.47 | 0.65 |
| O65 | 2.17 | −0.45 1.54 1.47 | 0.52 |
| O57 | 2.33 | −1.62 −0.66 1.55 | 0.24 |
| O64 | 2.37 | 1.79 0.77 −1.35 | 0.16 |
| B21 | 2.53 | 1.24 −0.31 −2.18 | 0.19 |
| B19 | 2.55 | −1.72 0.81 1.70 | 0.19 |
| Sn72 | 2.62 | 1.90 −0.71 1.65 | 1.05 |
| O54 | 2.65 | −0.89 −2.50 0.07 | 0.16 |
| B20 | 2.79 | −0.40 −2.39 −1.40 | 0.14 |
| B17 | 2.84 | −2.14 −1.73 0.68 | 0.08 |
| Sr68 | 2.89 | −1.97 1.13 −1.78 | 0.45 |
| O49 | 2.93 | 1.46 2.51 0.38 | 0.15 |
| B22 | 2.95 | 0.10 2.76 1.05 | 0.09 |
| O31 | 4.04 | 0.10 −3.68 −1.66 | 0.37 |
| O48 | 4.21 | 0.37 3.61 2.15 | 0.31 |
| O40 | 4.87 | 2.58 −0.04 4.13 | 0.40 |

These pairs are much closer than any of their kind in the perfect crystal: B–Sn at 2.53 Å, B–Sn at 2.55 Å, Sn–Sn at 2.62 Å and Sr–Sn at 2.89 Å.

VASP's levels round the last filled one were these, in eV.

```
 k-point     1 :       0.2300   -0.1880    0.2080
  band No.  band energies     occupation
    198       3.3470      2.00000
    199       3.4584      2.00000
    200       3.8369      2.00000
    201       4.6243      2.00000
    202       5.8527      2.00000
    203       7.4332      2.00000
    204       9.5927      0.00000
    205      10.0693      0.00000
    206      10.3697      0.00000
    207      10.7509      0.00000
    208      10.9193      0.00000
    209      11.4314      0.00000
```

The mean potential at the atoms differs from the perfect cell's so that −0.451 eV is added to each, and the perfect cell's highest filled level, 4.042 eV, is taken away. The shares are from VASP's projections on the atoms.

| Band | Level (eV) | Filling | Atoms spanned | Largest shares |
|---|---|---|---|---|
| 201 | 0.13 | 1.00 | 5.2 | Sn71 41%, O48 9%, O44 7% |
| 202 | 1.36 | 1.00 | 5.8 | Sn73 36%, O65 12%, O39 12% |
| 203 | 2.94 | 1.00 | 4.1 | Sn72 37%, Sn73 32%, Sr68 6% |
| 204 | 5.10 | 0.00 | 3.6 | Sn72 49%, Sn73 16%, O45 5% |

E_defect − E_perfect = −735.6350 − (−720.8383) = −14.797 eV.

With the second sampling of k the same atoms gave this.

```
   1 F= -.73551543E+03 E0= -.73551543E+03  d E =-.190345E-56
```

There the difference is −735.5154 − (−720.7272) = −14.788 eV. The error bar is √(0.008² + 0.013²), which is rounded to 0.02 eV.

Against the pure elements, with E_F = 0, E_f = −14.797 − (−24.338) = 9.54 ± 0.02 eV. It becomes 9.54 − (−0.90) = 10.44 eV when O-rich and 9.54 − (0.01) = 9.53 eV when O-poor.

##### Its transition levels

Its lowest states cross where E_F = (5.88 − (2.38))/1 = 3.50 eV, from +2 to +1 and E_F = (9.54 − (5.88))/1 = 3.66 eV, from +1 to 0.

#### The Sn-on-Sr antisite, on site Sr2

##### Charge +2, started with one Sn oxidised by two

VASP printed this energy after each step of the relaxation, in eV, and then these last iterations.

```
   1 F= -.71349391E+03 E0= -.71349390E+03  d E =-.185375E-04
   1 F= -.72394079E+03 E0= -.72394078E+03  d E =-.723941E+03
   2 F= -.72846859E+03 E0= -.72846781E+03  d E =-.728469E+03
   1 F= -.73165534E+03 E0= -.73165150E+03  d E =-.767380E-02
   1 F= -.73252435E+03 E0= -.73252401E+03  d E =-.665441E-03
   1 F= -.73158748E+03 E0= -.73158748E+03  d E =-.642402E-07
   1 F= -.73307471E+03 E0= -.73307469E+03  d E =-.355501E-04
   1 F= -.73255248E+03 E0= -.73255248E+03  d E =-.666921E-11
   1 F= -.73344571E+03 E0= -.73344571E+03  d E =-.455801E-06
   1 F= -.73303545E+03 E0= -.73303545E+03  d E =-.439934E-12
   1 F= -.73357451E+03 E0= -.73357451E+03  d E =-.210147E-07
   1 F= -.73345772E+03 E0= -.73345772E+03  d E =-.855251E-11
   1 F= -.73359506E+03 E0= -.73359506E+03  d E =-.836013E-10
   1 F= -.73348544E+03 E0= -.73348544E+03  d E =-.389674E-12
   1 F= -.73362188E+03 E0= -.73362188E+03  d E =-.182461E-10
   1 F= -.73358904E+03 E0= -.73358904E+03  d E =-.264075E-10
   1 F= -.73366336E+03 E0= -.73366336E+03  d E =-.202532E-10
   1 F= -.73366145E+03 E0= -.73366145E+03  d E =-.995098E-11
   1 F= -.73365623E+03 E0= -.73365623E+03  d E =-.439602E-11
   1 F= -.73365429E+03 E0= -.73365429E+03  d E =-.970711E-11
   1 F= -.73365221E+03 E0= -.73365221E+03  d E =-.849019E-11
   1 F= -.73365442E+03 E0= -.73365442E+03  d E =-.794436E-11
   1 F= -.73364513E+03 E0= -.73364513E+03  d E =-.215234E-11
   1 F= -.73364968E+03 E0= -.73364968E+03  d E =-.114279E-10

       N       E                     dE             d eps       ncg     rms          rms(c)
...
DAV:  10    -0.733649241349E+03    0.15808E-02   -0.34927E-02   568   0.685E-01    0.300E-01
DAV:  11    -0.733651574651E+03   -0.23333E-02   -0.39499E-02   600   0.862E-01    0.439E-01
DAV:  12    -0.733649631419E+03    0.19432E-02   -0.43050E-02   640   0.634E-01    0.178E-01
DAV:  13    -0.733649606377E+03    0.25042E-04   -0.86541E-03   504   0.245E-01    0.608E-02
DAV:  14    -0.733649695175E+03   -0.88799E-04   -0.15959E-03   336   0.187E-01    0.407E-02
DAV:  15    -0.733649684960E+03    0.10215E-04   -0.76191E-04   232   0.119E-01
   1 F= -.73364968E+03 E0= -.73364968E+03  d E =-.114279E-10

  free  energy   TOTEN  =      -733.64968496 eV
  energy  without entropy=     -733.64968496  energy(sigma->0) =     -733.64968496
```

It started from the atoms of charge 0, with that cation's neighbours drawn in. In 24 steps F fell by 20.16 eV, E0 ended at −733.6497 eV, and the largest force ended at 0.344 eV/Å. Its electrons are even in number, and this run had no unpaired spins. The relaxation and the second sampling of k took 39 min of wall time on 16 CPU cores.

Its atoms are B 1 to 24, O 25 to 66, Sr 67 to 69 and Sn 70 to 72. These are the relaxed atoms nearest to the defect, and any others that moved far.

| Atom | From the defect (Å) | Offset x, y, z (Å) | Moved (Å) |
|---|---|---|---|
| Sn70 (the defect's) | 0.00 | 0.00 0.00 0.00 | 0.38 |
| O43 | 2.25 | −2.23 −0.14 0.22 | 0.21 |
| O30 | 2.28 | −1.26 1.90 −0.11 | 0.05 |
| O25 | 2.31 | −0.57 −0.50 −2.19 | 0.03 |
| O66 | 2.53 | −0.71 0.28 2.41 | 0.06 |
| O34 | 2.59 | −0.79 −2.22 1.06 | 0.03 |
| O29 | 2.83 | 0.82 1.36 −2.35 | 0.01 |
| B11 | 2.84 | −2.49 1.30 0.44 | 0.03 |
| O58 | 2.98 | 2.41 −0.73 −1.58 | 0.04 |
| O41 | 3.03 | −1.84 −2.15 −1.07 | 0.06 |
| B14 | 3.13 | −0.92 −2.99 −0.13 | 0.05 |
| O52 | 3.13 | 2.50 1.88 −0.24 | 0.09 |
| O35 | 3.15 | 0.49 −3.03 −0.72 | 0.04 |
| B1 | 3.16 | 0.29 0.30 −3.13 | 0.04 |
| Sn71 | 4.63 | −3.31 −1.56 2.83 | 0.39 |

VASP's levels round the last filled one were these, in eV.

```
 k-point     1 :       0.2300   -0.1880    0.2080
  band No.  band energies     occupation
    192       3.0072      2.00000
    193       3.0514      2.00000
    194       3.1440      2.00000
    195       3.2915      2.00000
    196       4.1796      2.00000
    197       4.2515      2.00000
    198       4.4365      0.00000
    199       9.8331      0.00000
    200       9.9251      0.00000
    201      10.1009      0.00000
    202      10.3039      0.00000
    203      10.6362      0.00000
```

The mean potential at the atoms differs from the perfect cell's so that −0.111 eV is added to each, and the perfect cell's highest filled level, 4.042 eV, is taken away. The shares are from VASP's projections on the atoms.

| Band | Level (eV) | Filling | Atoms spanned | Largest shares |
|---|---|---|---|---|
| 197 | 0.10 | 1.00 | 10.6 | Sn70 23%, Sn72 16%, O34 6% |
| 198 | 0.28 | 0.00 | 11.9 | Sn71 20%, Sn72 15%, Sn70 10% |

The orbital that holds the hole, or part of it, spans 11.9 atoms and lies near the valence band's edge, so the hole has gone to the band. From this start the defect doesn't localise that carrier, so this isn't counted as a charge state of its own. The carrier is taken as free, which leaves out any weaker binding.

##### Charge 0

VASP printed this energy after each step of the relaxation, in eV, and then these last iterations.

```
   1 F= -.72457508E+03 E0= -.72457508E+03  d E =-.147399E-12
   1 F= -.72250191E+03 E0= -.72250191E+03  d E =-.722502E+03
   2 F= -.72477823E+03 E0= -.72477823E+03  d E =-.724778E+03
   3 F= -.72462138E+03 E0= -.72462138E+03  d E =-.724621E+03
   4 F= -.72486896E+03 E0= -.72486896E+03  d E =-.724869E+03
   5 F= -.72487456E+03 E0= -.72487456E+03  d E =-.724875E+03
   6 F= -.72485583E+03 E0= -.72485583E+03  d E =-.724856E+03
   7 F= -.72487552E+03 E0= -.72487552E+03  d E =-.724876E+03
   8 F= -.72485689E+03 E0= -.72485689E+03  d E =-.724857E+03
   9 F= -.72487650E+03 E0= -.72487650E+03  d E =-.724876E+03
  10 F= -.72485660E+03 E0= -.72485660E+03  d E =-.724857E+03
  11 F= -.72487829E+03 E0= -.72487829E+03  d E =-.724878E+03
  12 F= -.72484727E+03 E0= -.72484727E+03  d E =-.724847E+03
   1 F= -.72487829E+03 E0= -.72487829E+03  d E =-.964977E-12

       N       E                     dE             d eps       ncg     rms          rms(c)
...
DAV:   5    -0.724891347773E+03    0.36144E-01   -0.52387E-01   536   0.260E+00    0.996E-01
DAV:   6    -0.724886302723E+03    0.50450E-02   -0.96348E-02   456   0.980E-01    0.725E-01
DAV:   7    -0.724877140097E+03    0.91626E-02   -0.56559E-02   480   0.102E+00    0.139E-01
DAV:   8    -0.724878540038E+03   -0.13999E-02   -0.15680E-02   456   0.350E-01    0.150E-01
DAV:   9    -0.724878286763E+03    0.25328E-03   -0.10810E-03   448   0.122E-01    0.676E-02
DAV:  10    -0.724878290219E+03   -0.34563E-05   -0.78332E-04   424   0.899E-02
   1 F= -.72487829E+03 E0= -.72487829E+03  d E =-.964977E-12

  free  energy   TOTEN  =      -724.87829022 eV
  energy  without entropy=     -724.87829022  energy(sigma->0) =     -724.87829022
```

At this charge every ion could keep its nominal one. It started from PET-MAD's structure, slightly shaken. In 14 steps F fell by 0.30 eV, E0 ended at −724.8783 eV, and the largest force ended at 0.379 eV/Å. Its electrons are even in number, and this run had no unpaired spins. The relaxation and the second sampling of k took 9 min of wall time on 16 CPU cores.

Its atoms are B 1 to 24, O 25 to 66, Sr 67 to 69 and Sn 70 to 72. These are the relaxed atoms nearest to the defect, and any others that moved far.

| Atom | From the defect (Å) | Offset x, y, z (Å) | Moved (Å) |
|---|---|---|---|
| Sn70 (the defect's) | 0.00 | 0.00 0.00 0.00 | 0.30 |
| O30 | 2.32 | −1.39 1.86 −0.14 | 0.03 |
| O43 | 2.38 | −2.36 −0.17 0.21 | 0.16 |
| O25 | 2.39 | −0.65 −0.54 −2.23 | 0.02 |
| O66 | 2.55 | −0.82 0.29 2.40 | 0.00 |
| O34 | 2.67 | −0.91 −2.28 1.05 | 0.03 |
| O29 | 2.84 | 0.73 1.33 −2.40 | 0.02 |
| B11 | 2.92 | −2.61 1.26 0.41 | 0.02 |
| O58 | 2.94 | 2.35 −0.72 −1.62 | 0.02 |
| O52 | 3.04 | 2.41 1.84 −0.27 | 0.09 |
| O65 | 3.06 | 1.58 0.35 2.59 | 0.08 |
| B19 | 3.10 | 0.33 −0.24 3.07 | 0.01 |
| O41 | 3.11 | −1.94 −2.16 −1.10 | 0.02 |
| O39 | 3.13 | 2.30 −2.09 0.39 | 0.08 |

VASP's levels round the last filled one were these, in eV.

```
 k-point     1 :       0.2300   -0.1880    0.2080
  band No.  band energies     occupation
    193       3.0605      2.00000
    194       3.1381      2.00000
    195       3.2446      2.00000
    196       4.0525      2.00000
    197       4.1471      2.00000
    198       4.3613      2.00000
    199       9.5806      0.00000
    200       9.7327      0.00000
    201       9.8225      0.00000
    202      10.0953      0.00000
    203      10.3549      0.00000
    204      10.4808      0.00000
```

The mean potential at the atoms differs from the perfect cell's so that −0.175 eV is added to each, and the perfect cell's highest filled level, 4.042 eV, is taken away. The shares are from VASP's projections on the atoms.

| Band | Level (eV) | Filling | Atoms spanned | Largest shares |
|---|---|---|---|---|
| 198 | 0.14 | 1.00 | 11 | Sn72 24%, Sn71 12%, Sn70 6% |
| 199 | 5.36 | 0.00 | 4.1 | Sn70 41%, Sn71 28%, Sn72 3% |

E_defect − E_perfect = −724.8783 − (−720.8383) = −4.040 eV.

With the second sampling of k the same atoms gave this.

```
   1 F= -.72473677E+03 E0= -.72473677E+03  d E =-.287617E-22
```

There the difference is −724.7368 − (−720.7272) = −4.010 eV. The error bar is √(0.030² + 0.006²), which is rounded to 0.03 eV.

Against the pure elements, with E_F = 0, E_f = −4.040 + (−14.833) − (−24.338) = 5.47 ± 0.03 eV. It becomes 5.47 + (−6.36) − (−0.90) = 0.00 eV when O-rich and 5.47 + (−5.45) − (0.01) = 0.00 eV when O-poor.

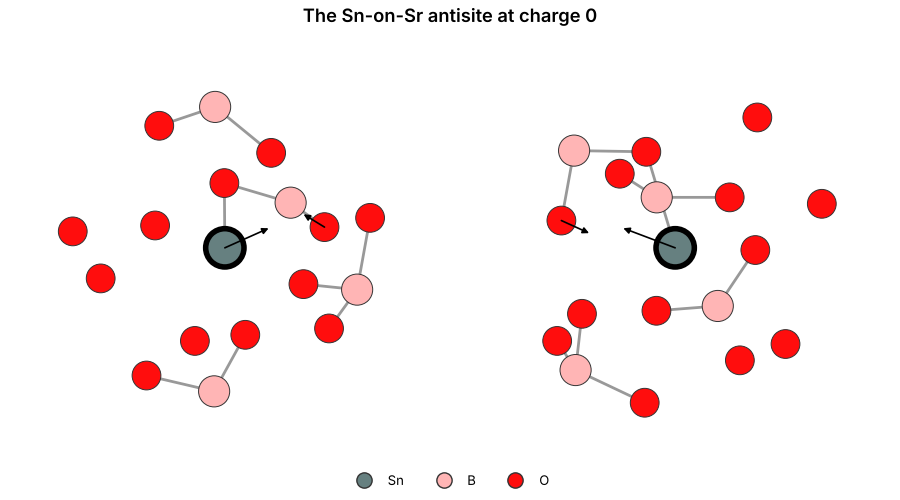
The relaxed atoms within 3.2 Å of the Sn-on-Sr antisite at charge 0, in two views. The defect's own atom has a thick black ring. An arrow starts at an atom's new place and shows the move that brought it there, 4 times enlarged, where that is over 0.1 Å.

##### Charge −1

VASP printed this energy after each step of the relaxation, in eV, and then these last iterations.

```
   1 F= -.71432081E+03 E0= -.71432081E+03  d E =-.128747E-20  mag=     1.0000
   1 F= -.71292504E+03 E0= -.71292504E+03  d E =-.712925E+03  mag=     1.0000
   2 F= -.71531288E+03 E0= -.71531288E+03  d E =-.715313E+03  mag=     1.0000
   3 F= -.71523822E+03 E0= -.71523822E+03  d E =-.715238E+03  mag=     1.0000
   4 F= -.71567176E+03 E0= -.71567176E+03  d E =-.715672E+03  mag=     1.0000
   5 F= -.71530532E+03 E0= -.71530532E+03  d E =-.715305E+03  mag=     1.0000
   6 F= -.71578554E+03 E0= -.71578554E+03  d E =-.715786E+03  mag=     1.0000
   7 F= -.71568221E+03 E0= -.71568221E+03  d E =-.715682E+03  mag=     1.0000
   8 F= -.71582055E+03 E0= -.71582055E+03  d E =-.715821E+03  mag=     1.0000
   9 F= -.71580582E+03 E0= -.71580582E+03  d E =-.715806E+03  mag=     1.0000
  10 F= -.71581403E+03 E0= -.71581403E+03  d E =-.715814E+03  mag=     1.0000
  11 F= -.71578623E+03 E0= -.71578623E+03  d E =-.715786E+03  mag=     1.0000
  12 F= -.71582560E+03 E0= -.71582560E+03  d E =-.715826E+03  mag=     1.0000
  13 F= -.71582179E+03 E0= -.71582179E+03  d E =-.715822E+03  mag=     1.0000
  14 F= -.71583067E+03 E0= -.71583067E+03  d E =-.715831E+03  mag=     1.0000
  15 F= -.71582134E+03 E0= -.71582134E+03  d E =-.715821E+03  mag=     1.0000
  16 F= -.71583122E+03 E0= -.71583122E+03  d E =-.715831E+03  mag=     1.0000
  17 F= -.71582125E+03 E0= -.71582125E+03  d E =-.715821E+03  mag=     1.0000
  18 F= -.71583515E+03 E0= -.71583515E+03  d E =-.715835E+03  mag=     1.0000
  19 F= -.71581467E+03 E0= -.71581467E+03  d E =-.715815E+03  mag=     1.0000
  20 F= -.71584417E+03 E0= -.71584417E+03  d E =-.715844E+03  mag=     1.0000
  21 F= -.71583429E+03 E0= -.71583429E+03  d E =-.715834E+03  mag=     1.0000
  22 F= -.71584462E+03 E0= -.71584462E+03  d E =-.715845E+03  mag=     1.0000
  23 F= -.71582656E+03 E0= -.71582656E+03  d E =-.715827E+03  mag=     1.0000
  24 F= -.71584632E+03 E0= -.71584632E+03  d E =-.715846E+03  mag=     1.0000
  25 F= -.71582447E+03 E0= -.71582447E+03  d E =-.715824E+03  mag=     1.0000
  26 F= -.71584749E+03 E0= -.71584749E+03  d E =-.715847E+03  mag=     1.0000
  27 F= -.71584613E+03 E0= -.71584613E+03  d E =-.715846E+03  mag=     1.0000
   1 F= -.71584612E+03 E0= -.71584612E+03  d E =-.331517E-11  mag=     1.0000

       N       E                     dE             d eps       ncg     rms          rms(c)
DAV:   1    -0.715846132949E+03   -0.71585E+03   -0.25415E-04   472   0.766E-02    0.219E-02
DAV:   2    -0.715846121859E+03    0.11090E-04   -0.78100E-05   440   0.376E-02    0.161E-02
DAV:   3    -0.715846121819E+03    0.40887E-07   -0.14244E-04   424   0.489E-02    0.119E-02
DAV:   4    -0.715846119001E+03    0.28172E-05   -0.31139E-05   424   0.293E-02
   1 F= -.71584612E+03 E0= -.71584612E+03  d E =-.331517E-11  mag=     1.0000

  free  energy   TOTEN  =      -715.84611900 eV
  energy  without entropy=     -715.84611900  energy(sigma->0) =     -715.84611900
```

It has 1 electron more than the nominal charges would give. It started from the perfect crystal's positions, with the bonds round one or two ions bent to hold the extra charge, slightly shaken. In 29 steps F fell by 1.53 eV, E0 ended at −715.8461 eV, and the largest force ended at 0.147 eV/Å. The cell's moment is 1.00 μB. The relaxation and the second sampling of k took 26 min of wall time on 16 CPU cores.

Its atoms are B 1 to 24, O 25 to 66, Sr 67 to 69 and Sn 70 to 72. These are the relaxed atoms nearest to the defect, and any others that moved far or hold much spin, with the moments that VASP found in their spheres.

| Atom | From the defect (Å) | Offset x, y, z (Å) | Moved (Å) | Moment (μB) |
|---|---|---|---|---|
| Sn70 (the defect's) | 0.00 | 0.00 0.00 0.00 | 0.06 | 0.45 |
| O25 | 2.41 | −0.92 −0.49 −2.17 | 0.06 | 0.00 |
| O30 | 2.61 | −1.78 1.90 −0.13 | 0.14 | 0.02 |
| O58 | 2.69 | 2.07 −0.70 −1.56 | 0.03 | 0.00 |
| O66 | 2.73 | −1.14 0.27 2.47 | 0.06 | 0.00 |
| O43 | 2.79 | −2.75 −0.18 0.39 | 0.03 | 0.00 |
| O29 | 2.87 | 0.51 1.38 −2.46 | 0.14 | 0.01 |
| O52 | 2.90 | 2.18 1.90 −0.24 | 0.15 | 0.02 |
| O65 | 2.92 | 1.28 0.36 2.60 | 0.03 | 0.00 |
| O34 | 3.00 | −1.33 −2.41 1.18 | 0.24 | 0.02 |
| O39 | 3.02 | 2.08 −2.14 0.43 | 0.18 | 0.01 |
| B21 | 3.10 | 2.81 −1.23 −0.46 | 0.02 | 0.00 |
| B19 | 3.12 | 0.04 −0.24 3.11 | 0.02 | 0.00 |
| B1 | 3.14 | −0.11 0.29 −3.13 | 0.03 | 0.00 |

VASP's levels round the last filled one were these, in eV.

```
 spin component 1
 k-point     1 :       0.2300   -0.1880    0.2080
  band No.  band energies     occupation
    194       3.0989      1.00000
    195       3.2215      1.00000
    196       3.9068      1.00000
    197       3.9709      1.00000
    198       4.2690      1.00000
    199       8.7865      1.00000
    200       9.5602      0.00000
    201       9.6369      0.00000
    202       9.9121      0.00000
    203      10.2114      0.00000
    204      10.4069      0.00000
    205      10.5253      0.00000
 spin component 2
 k-point     1 :       0.2300   -0.1880    0.2080
  band No.  band energies     occupation
    193       3.0766      1.00000
    194       3.1142      1.00000
    195       3.2431      1.00000
    196       3.9750      1.00000
    197       4.1882      1.00000
    198       4.4259      1.00000
    199       9.5759      0.00000
    200       9.6426      0.00000
    201       9.9893      0.00000
    202      10.2703      0.00000
    203      10.4363      0.00000
    204      10.5477      0.00000
```

The mean potential at the atoms differs from the perfect cell's so that −0.136 eV is added to each, and the perfect cell's highest filled level, 4.042 eV, is taken away. The shares are from VASP's projections on the atoms.

| Spin | Band | Level (eV) | Filling | Atoms spanned | Largest shares |
|---|---|---|---|---|---|
| up | 199 | 4.61 | 1.00 | 1.9 | Sn70 72%, O30 4%, O34 4% |
| up | 200 | 5.38 | 0.00 | 3.3 | Sn72 52%, Sn71 12%, Sn70 6% |
| down | 198 | 0.25 | 1.00 | 6.3 | Sn70 37%, O25 7%, O66 6% |
| down | 199 | 5.40 | 0.00 | 2.7 | Sn72 60%, Sn71 9%, O45 5% |

VASP's potentials at the atoms were these, in eV.

```
       1 -29.7212       2 -30.0724       3 -29.6433       4 -29.9438       5 -29.7310
       6 -29.9967       7 -29.7973       8 -30.0394       9 -30.0009      10 -30.0920
      11 -29.9156      12 -30.0856      13 -29.6472      14 -30.0449      15 -29.6141
      16 -30.0322      17 -29.6986      18 -30.0327      19 -29.8414      20 -30.0890
      21 -29.9646      22 -30.0453      23 -29.8363      24 -29.9956      25 -74.1334
      26 -74.9340      27 -73.8297      28 -75.1174      29 -73.4910      30 -74.0374
      31 -73.9800      32 -73.7706      33 -74.9049      34 -73.8894      35 -74.8601
      36 -73.6204      37 -74.0739      38 -73.8275      39 -74.3158      40 -73.7841
      41 -75.0733      42 -74.9513      43 -74.1059      44 -74.2416      45 -73.9279
      46 -73.9755      47 -74.9990      48 -73.7681      49 -75.0266      50 -73.4961
      51 -73.9738      52 -73.7696      53 -73.8731      54 -75.0393      55 -74.0061
      56 -74.8598      57 -73.6905      58 -74.0514      59 -73.8459      60 -74.3949
      61 -73.8643      62 -75.0440      63 -74.9654      64 -74.0693      65 -74.2799
      66 -74.0321      67 -38.8868      68 -38.8363      69 -39.0011      70-105.1834
      71-106.7411      72-106.7369
```

The point-charge model gives +0.108 eV for the images. Beyond 4.32 Å the 26 far atoms' potentials differ from the model's by −0.215 V, with a scatter of 0.069 V. So E_corr = 0.108 − (−1)(−0.215) = −0.107 eV.

E_defect − E_perfect = −715.8461 − (−720.8383) = 4.992 eV.

With the second sampling of k the same atoms gave this.

```
   1 F= -.71573436E+03 E0= -.71573436E+03  d E =-.193490E-39  mag=     1.0000
```

There the difference is −715.7344 − (−720.7272) = 4.993 eV. The error bar is √(0.001² + 0.069² + 0.007²), which is rounded to 0.07 eV.

Against the pure elements, with E_F = 0, E_f = 4.992 + (−0.107) + (−14.833) − (−24.338) + (−1)(3.495) = 10.90 ± 0.07 eV. It becomes 10.90 + (−6.36) − (−0.90) = 5.44 eV when O-rich and 10.90 + (−5.45) − (0.01) = 5.44 eV when O-poor.

##### Charge −2

VASP printed this energy after each step of the relaxation, in eV, and then these last iterations.

```
   1 F= -.70505199E+03 E0= -.70504846E+03  d E =-.706102E-02
   1 F= -.70566667E+03 E0= -.70566667E+03  d E =-.705667E+03
   2 F= -.70549522E+03 E0= -.70549522E+03  d E =-.705495E+03
   3 F= -.70602192E+03 E0= -.70602192E+03  d E =-.706022E+03
   4 F= -.70599729E+03 E0= -.70599729E+03  d E =-.705997E+03
   5 F= -.70612362E+03 E0= -.70612362E+03  d E =-.706124E+03
   6 F= -.70610586E+03 E0= -.70610586E+03  d E =-.706106E+03
   7 F= -.70614402E+03 E0= -.70614402E+03  d E =-.706144E+03
   8 F= -.70611147E+03 E0= -.70611147E+03  d E =-.706111E+03
   9 F= -.70617882E+03 E0= -.70617882E+03  d E =-.706179E+03
  10 F= -.70616836E+03 E0= -.70616836E+03  d E =-.706168E+03
  11 F= -.70618600E+03 E0= -.70618600E+03  d E =-.706186E+03
  12 F= -.70616932E+03 E0= -.70616932E+03  d E =-.706169E+03
  13 F= -.70619013E+03 E0= -.70619013E+03  d E =-.706190E+03
  14 F= -.70616224E+03 E0= -.70616224E+03  d E =-.706162E+03
  15 F= -.70619574E+03 E0= -.70619574E+03  d E =-.706196E+03
  16 F= -.70619029E+03 E0= -.70619029E+03  d E =-.706190E+03
  17 F= -.70619960E+03 E0= -.70619960E+03  d E =-.706200E+03
  18 F= -.70619147E+03 E0= -.70619147E+03  d E =-.706191E+03
  19 F= -.70620703E+03 E0= -.70620703E+03  d E =-.706207E+03
  20 F= -.70620236E+03 E0= -.70620236E+03  d E =-.706202E+03
  21 F= -.70623692E+03 E0= -.70623692E+03  d E =-.706237E+03
  22 F= -.70621200E+03 E0= -.70621200E+03  d E =-.706212E+03
  23 F= -.70630401E+03 E0= -.70630401E+03  d E =-.706304E+03
  24 F= -.70645391E+03 E0= -.70645391E+03  d E =-.706454E+03
  25 F= -.70622171E+03 E0= -.70622171E+03  d E =-.706222E+03
  26 F= -.70654944E+03 E0= -.70654944E+03  d E =-.706549E+03
  27 F= -.70661527E+03 E0= -.70661527E+03  d E =-.706615E+03
  28 F= -.70682445E+03 E0= -.70682445E+03  d E =-.706824E+03
  29 F= -.70666360E+03 E0= -.70666360E+03  d E =-.706664E+03
  30 F= -.70691850E+03 E0= -.70691850E+03  d E =-.706918E+03
  31 F= -.70697661E+03 E0= -.70697661E+03  d E =-.706977E+03
  32 F= -.70691566E+03 E0= -.70691566E+03  d E =-.706916E+03
  33 F= -.70697869E+03 E0= -.70697869E+03  d E =-.706979E+03
  34 F= -.70697823E+03 E0= -.70697823E+03  d E =-.706978E+03
  35 F= -.70698191E+03 E0= -.70698191E+03  d E =-.706982E+03
  36 F= -.70697919E+03 E0= -.70697919E+03  d E =-.706979E+03
  37 F= -.70698470E+03 E0= -.70698470E+03  d E =-.706985E+03
  38 F= -.70697789E+03 E0= -.70697789E+03  d E =-.706978E+03
  39 F= -.70699358E+03 E0= -.70699358E+03  d E =-.706994E+03
  40 F= -.70697908E+03 E0= -.70697908E+03  d E =-.706979E+03
  41 F= -.70699758E+03 E0= -.70699758E+03  d E =-.706998E+03
  42 F= -.70697434E+03 E0= -.70697434E+03  d E =-.706974E+03
  43 F= -.70700288E+03 E0= -.70700288E+03  d E =-.707003E+03
  44 F= -.70699822E+03 E0= -.70699822E+03  d E =-.706998E+03
  45 F= -.70700555E+03 E0= -.70700555E+03  d E =-.707006E+03
  46 F= -.70699578E+03 E0= -.70699578E+03  d E =-.706996E+03
  47 F= -.70700815E+03 E0= -.70700815E+03  d E =-.707008E+03
  48 F= -.70699827E+03 E0= -.70699827E+03  d E =-.706998E+03
  49 F= -.70700902E+03 E0= -.70700902E+03  d E =-.707009E+03
  50 F= -.70700009E+03 E0= -.70700009E+03  d E =-.707000E+03
  51 F= -.70700971E+03 E0= -.70700971E+03  d E =-.707010E+03
  52 F= -.70700402E+03 E0= -.70700402E+03  d E =-.707004E+03
   1 F= -.70700399E+03 E0= -.70700399E+03  d E =-.861192E-34

       N       E                     dE             d eps       ncg     rms          rms(c)
DAV:   1    -0.707004005005E+03   -0.70700E+03   -0.22026E-04   224   0.666E-02    0.191E-02
DAV:   2    -0.707003996675E+03    0.83297E-05   -0.71007E-05   224   0.366E-02    0.143E-02
DAV:   3    -0.707003995179E+03    0.14960E-05   -0.93060E-05   224   0.399E-02    0.790E-03
DAV:   4    -0.707003994544E+03    0.63541E-06   -0.20911E-05   224   0.227E-02
   1 F= -.70700399E+03 E0= -.70700399E+03  d E =-.861192E-34

  free  energy   TOTEN  =      -707.00399454 eV
  energy  without entropy=     -707.00399454  energy(sigma->0) =     -707.00399454
```

It has 2 electrons more than the nominal charges would give. It started from the perfect crystal's positions, slightly shaken. In 54 steps F fell by 1.95 eV, E0 ended at −707.0040 eV, and the largest force ended at 0.132 eV/Å. Its electrons are even in number, and this run had no unpaired spins. The relaxation and the second sampling of k took 28 min of wall time on 16 CPU cores.

Its atoms are B 1 to 24, O 25 to 66, Sr 67 to 69 and Sn 70 to 72. These are the relaxed atoms nearest to the defect, and any others that moved far.

| Atom | From the defect (Å) | Offset x, y, z (Å) | Moved (Å) |
|---|---|---|---|
| Sn70 (the defect's) | 0.00 | 0.00 0.00 0.00 | 0.39 |
| O58 | 2.60 | 1.74 −0.60 −1.84 | 0.06 |
| O66 | 2.64 | −1.42 0.43 2.18 | 0.07 |
| O52 | 2.68 | 1.83 1.88 −0.53 | 0.05 |
| O34 | 2.71 | −1.48 −2.11 0.83 | 0.06 |
| O25 | 2.85 | −1.23 −0.42 −2.54 | 0.03 |
| O65 | 2.90 | 0.93 0.66 2.67 | 0.46 |
| B19 | 2.96 | −0.30 −0.05 2.94 | 0.16 |
| B21 | 2.97 | 2.60 −1.17 −0.83 | 0.13 |
| O30 | 3.00 | −2.16 2.02 −0.50 | 0.25 |
| O33 | 3.01 | 0.55 2.65 1.32 | 0.03 |
| O39 | 3.01 | 2.00 −2.25 −0.10 | 0.54 |
| O35 | 3.05 | −0.19 −2.88 −0.98 | 0.04 |
| Sn72 | 3.10 | 2.13 −1.14 1.94 | 0.51 |
| O31 | 4.76 | 1.50 −4.50 −0.42 | 0.33 |

These pairs are much closer than any of their kind in the perfect crystal: Sn–Sn at 3.10 Å.

VASP's levels round the last filled one were these, in eV.

```
 k-point     1 :       0.2300   -0.1880    0.2080
  band No.  band energies     occupation
    194       3.0957      2.00000
    195       3.3183      2.00000
    196       3.8136      2.00000
    197       4.1401      2.00000
    198       4.5864      2.00000
    199       8.0980      2.00000
    200       9.3894      0.00000
    201       9.7134      0.00000
    202      10.0600      0.00000
    203      10.3469      0.00000
    204      10.6807      0.00000
    205      10.7582      0.00000
```

The mean potential at the atoms differs from the perfect cell's so that −0.112 eV is added to each, and the perfect cell's highest filled level, 4.042 eV, is taken away. The shares are from VASP's projections on the atoms.

| Band | Level (eV) | Filling | Atoms spanned | Largest shares |
|---|---|---|---|---|
| 198 | 0.43 | 1.00 | 4.6 | Sn72 44%, O65 10%, O39 10% |
| 199 | 3.94 | 1.00 | 3.4 | Sn70 46%, Sn72 28%, O39 5% |
| 200 | 5.23 | 0.00 | 4.2 | Sn70 36%, Sn71 32%, O60 3% |

VASP's potentials at the atoms were these, in eV.

```
       1 -29.5611       2 -29.9925       3 -29.7628       4 -30.0295       5 -29.7748
       6 -30.1032       7 -29.9153       8 -30.2600       9 -30.0764      10 -30.1288
      11 -29.8703      12 -30.0423      13 -29.7827      14 -30.2589      15 -29.5614
      16 -30.0925      17 -29.9223      18 -30.0760      19 -29.9066      20 -30.0905
      21 -29.9581      22 -30.0958      23 -30.0529      24 -30.0482      25 -73.6527
      26 -74.9872      27 -73.7505      28 -75.0499      29 -73.3361      30 -73.7467
      31 -73.8735      32 -73.9077      33 -75.0248      34 -74.1962      35 -75.1130
      36 -73.7978      37 -74.1604      38 -73.9915      39 -73.8377      40 -73.8108
      41 -75.1260      42 -75.0719      43 -74.0023      44 -74.4135      45 -73.8617
      46 -74.1083      47 -75.0017      48 -73.8894      49 -75.1233      50 -73.6828
      51 -74.1914      52 -74.2069      53 -73.9391      54 -75.0857      55 -73.7996
      56 -74.8057      57 -73.7905      58 -74.1321      59 -73.7721      60 -74.5382
      61 -74.0053      62 -75.0304      63 -75.1094      64 -73.8715      65 -73.9557
      66 -74.1176      67 -39.0672      68 -39.1681      69 -39.0831      70-105.2060
      71-106.8688      72-105.2723
```

The point-charge model gives +0.432 eV for the images. Beyond 4.32 Å the 29 far atoms' potentials differ from the model's by −0.145 V, with a scatter of 0.174 V. So E_corr = 0.432 − (−2)(−0.145) = +0.142 eV.

E_defect − E_perfect = −707.0040 − (−720.8383) = 13.834 eV.

With the second sampling of k the same atoms gave this.

```
   1 F= -.70694980E+03 E0= -.70694980E+03  d E =-.284235E-50
```

There the difference is −706.9498 − (−720.7272) = 13.777 eV. The error bar is √(0.057² + 0.348² + 0.012²), which is rounded to 0.36 eV.

Against the pure elements, with E_F = 0, E_f = 13.834 + (0.142) + (−14.833) − (−24.338) + (−2)(3.495) = 16.49 ± 0.36 eV. It becomes 16.49 + (−6.36) − (−0.90) = 11.03 eV when O-rich and 16.49 + (−5.45) − (0.01) = 11.03 eV when O-poor.

##### Its transition levels

Its lowest states cross where E_F = (10.90 − (5.47))/1 = 5.43 eV, from 0 to −1 and E_F = (16.49 − (10.90))/1 = 5.60 eV, from −1 to −2.

#### The Sn-on-B antisite, on site B4

##### Charge +1

VASP printed this energy after each step of the relaxation, in eV, and then these last iterations.

```
   1 F= -.71172767E+03 E0= -.71172767E+03  d E =-.918651E-40  mag=     0.0009
   1 F= -.73238594E+03 E0= -.73238594E+03  d E =-.732386E+03  mag=     0.0001
   2 F= -.73474098E+03 E0= -.73474098E+03  d E =-.734741E+03  mag=    -0.0000
   3 F= -.73559673E+03 E0= -.73559673E+03  d E =-.735597E+03  mag=    -0.0000
   4 F= -.73616954E+03 E0= -.73616954E+03  d E =-.736170E+03  mag=     0.0000
   5 F= -.73577714E+03 E0= -.73577714E+03  d E =-.735777E+03  mag=    -0.0000
   6 F= -.73688720E+03 E0= -.73688720E+03  d E =-.736887E+03  mag=     0.0000
   7 F= -.73715099E+03 E0= -.73715099E+03  d E =-.737151E+03  mag=     0.0000
   8 F= -.73685678E+03 E0= -.73685678E+03  d E =-.736857E+03  mag=     0.0000
   9 F= -.73727032E+03 E0= -.73727032E+03  d E =-.737270E+03  mag=    -0.0000
  10 F= -.73720431E+03 E0= -.73720431E+03  d E =-.737204E+03  mag=     0.0000
  11 F= -.73728314E+03 E0= -.73728314E+03  d E =-.737283E+03  mag=     0.0000
  12 F= -.73726913E+03 E0= -.73726913E+03  d E =-.737269E+03  mag=     0.0000
  13 F= -.73726564E+03 E0= -.73726564E+03  d E =-.737266E+03  mag=     0.0000
  14 F= -.73726849E+03 E0= -.73726849E+03  d E =-.737268E+03  mag=     0.0000
  15 F= -.73724967E+03 E0= -.73724967E+03  d E =-.737250E+03  mag=    -0.0000
  16 F= -.73730073E+03 E0= -.73730073E+03  d E =-.737301E+03  mag=     0.0000
  17 F= -.73725838E+03 E0= -.73725838E+03  d E =-.737258E+03  mag=     0.0000
  18 F= -.73738644E+03 E0= -.73738644E+03  d E =-.737386E+03  mag=    -0.0000
  19 F= -.73730684E+03 E0= -.73730684E+03  d E =-.737307E+03  mag=     0.0000
  20 F= -.73740925E+03 E0= -.73740925E+03  d E =-.737409E+03  mag=     0.0000
  21 F= -.73737561E+03 E0= -.73737561E+03  d E =-.737376E+03  mag=    -0.0000
  22 F= -.73742426E+03 E0= -.73742426E+03  d E =-.737424E+03  mag=    -0.0000
  23 F= -.73741785E+03 E0= -.73741785E+03  d E =-.737418E+03  mag=     0.0000
  24 F= -.73742849E+03 E0= -.73742849E+03  d E =-.737428E+03  mag=    -0.0000
  25 F= -.73741711E+03 E0= -.73741711E+03  d E =-.737417E+03  mag=     0.0000
  26 F= -.73743472E+03 E0= -.73743472E+03  d E =-.737435E+03  mag=     0.0000
  27 F= -.73741564E+03 E0= -.73741564E+03  d E =-.737416E+03  mag=     0.0000
  28 F= -.73744135E+03 E0= -.73744135E+03  d E =-.737441E+03  mag=    -0.0000
  29 F= -.73741490E+03 E0= -.73741490E+03  d E =-.737415E+03  mag=     0.0000
  30 F= -.73744577E+03 E0= -.73744577E+03  d E =-.737446E+03  mag=     0.0000
  31 F= -.73744047E+03 E0= -.73744047E+03  d E =-.737440E+03  mag=     0.0000
  32 F= -.73744894E+03 E0= -.73744894E+03  d E =-.737449E+03  mag=     0.0000
  33 F= -.73744025E+03 E0= -.73744025E+03  d E =-.737440E+03  mag=     0.0000
  34 F= -.73745234E+03 E0= -.73745234E+03  d E =-.737452E+03  mag=    -0.0000
  35 F= -.73743818E+03 E0= -.73743818E+03  d E =-.737438E+03  mag=    -0.0000
  36 F= -.73745447E+03 E0= -.73745447E+03  d E =-.737454E+03  mag=    -0.0000
  37 F= -.73742999E+03 E0= -.73742999E+03  d E =-.737430E+03  mag=     0.0000
  38 F= -.73745539E+03 E0= -.73745539E+03  d E =-.737455E+03  mag=     0.0000
  39 F= -.73745320E+03 E0= -.73745320E+03  d E =-.737453E+03  mag=    -0.0000
  40 F= -.73745631E+03 E0= -.73745631E+03  d E =-.737456E+03  mag=     0.0000
  41 F= -.73745301E+03 E0= -.73745301E+03  d E =-.737453E+03  mag=    -0.0000
   1 F= -.73745301E+03 E0= -.73745301E+03  d E =-.767440E-17  mag=    -0.0000

       N       E                     dE             d eps       ncg     rms          rms(c)
DAV:   1    -0.737453011177E+03   -0.73745E+03   -0.13393E-04   480   0.499E-02    0.157E-02
DAV:   2    -0.737453006114E+03    0.50632E-05   -0.42271E-05   480   0.300E-02    0.108E-02
DAV:   3    -0.737453005800E+03    0.31423E-06   -0.51415E-05   480   0.307E-02    0.611E-03
DAV:   4    -0.737453005275E+03    0.52464E-06   -0.10883E-05   480   0.181E-02
   1 F= -.73745301E+03 E0= -.73745301E+03  d E =-.767440E-17  mag=    -0.0000

  free  energy   TOTEN  =      -737.45300527 eV
  energy  without entropy=     -737.45300527  energy(sigma->0) =     -737.45300527
```

It has 2 holes more than the nominal charges would give. It started from the perfect crystal's positions, with the bonds round one or two ions bent to hold the extra charge, slightly shaken. In 43 steps F fell by 25.73 eV, E0 ended at −737.4530 eV, and the largest force ended at 0.117 eV/Å. The cell's moment is 0.00 μB. The relaxation and the second sampling of k took 38 min of wall time on 16 CPU cores.

Its atoms are B 1 to 23, O 24 to 65, Sr 66 to 69 and Sn 70 to 72. These are the relaxed atoms nearest to the defect, and any others that moved far or hold much spin, with the moments that VASP found in their spheres.

| Atom | From the defect (Å) | Offset x, y, z (Å) | Moved (Å) | Moment (μB) |
|---|---|---|---|---|
| Sn70 (the defect's) | 0.00 | 0.00 0.00 0.00 | 0.40 | 0.00 |
| O31 | 1.89 | 1.04 1.44 0.63 | 0.81 | 0.00 |
| O48 | 1.90 | −1.49 −0.02 −1.18 | 0.38 | 0.00 |
| O44 | 1.91 | 0.75 −1.67 −0.55 | 0.26 | 0.00 |
| O25 | 1.97 | −0.71 −0.80 1.65 | 0.21 | 0.00 |
| O33 | 2.45 | 0.50 1.79 −1.60 | 0.38 | 0.00 |
| B16 | 2.51 | 1.61 1.83 −0.63 | 0.29 | 0.00 |
| O47 | 2.58 | −2.31 0.78 0.84 | 0.36 | 0.00 |
| B21 | 2.75 | −2.73 0.06 −0.35 | 0.16 | 0.00 |
| B12 | 2.78 | −1.82 0.17 2.10 | 0.06 | 0.00 |
| B6 | 2.81 | 1.82 −2.12 0.28 | 0.11 | 0.00 |
| O53 | 2.90 | 2.56 0.73 −1.17 | 0.06 | 0.00 |
| B22 | 2.92 | −1.31 −0.55 −2.55 | 0.23 | 0.00 |
| O41 | 2.92 | 1.63 −1.66 1.77 | 0.01 | 0.00 |
| O64 | 3.32 | −3.07 −1.25 −0.07 | 0.31 | 0.00 |
| Sr66 | 3.60 | 1.68 1.39 2.87 | 0.34 | 0.00 |
| O56 | 3.81 | 2.29 3.01 −0.45 | 0.69 | 0.00 |

These pairs are much closer than any of their kind in the perfect crystal: Sn–B at 2.51 Å, Sn–Sn at 3.42 Å and Sn–Sn at 3.60 Å.

VASP's levels round the last filled one were these, in eV. The second spin's were the same.

```
 spin component 1
 k-point     1 :       0.2300   -0.1880    0.2080
  band No.  band energies     occupation
    196       3.2596      1.00000
    197       3.2992      1.00000
    198       3.3562      1.00000
    199       3.4243      1.00000
    200       4.3700      1.00000
    201       4.5770      1.00000
    202       8.5506      0.00000
    203       9.7142      0.00000
    204      10.0250      0.00000
    205      10.4730      0.00000
    206      10.6312      0.00000
    207      10.9596      0.00000
```

The mean potential at the atoms differs from the perfect cell's so that −0.402 eV is added to each, and the perfect cell's highest filled level, 4.042 eV, is taken away. The shares are from VASP's projections on the atoms.

| Band | Level (eV) | Filling | Atoms spanned | Largest shares |
|---|---|---|---|---|
| 201 | 0.13 | 1.00 | 7.1 | Sn71 33%, Sn72 10%, O43 7% |
| 202 | 4.11 | 0.00 | 4.9 | Sn70 39%, O31 15%, O48 9% |

VASP's potentials at the atoms were these, in eV.

```
       1 -29.3115       2 -29.7110       3 -29.2563       4 -29.4021       5 -29.5887
       6 -29.6186       7 -29.8261       8 -29.4736       9 -29.8252      10 -29.6029
      11 -29.7210      12 -29.5790      13 -29.8676      14 -29.2490      15 -29.5387
      16 -29.6889      17 -29.5332      18 -29.4789      19 -29.8467      20 -29.4876
      21 -29.7667      22 -29.5107      23 -29.6898      24 -73.6677      25 -74.7383
      26 -73.5224      27 -74.8775      28 -73.1626      29 -73.7470      30 -73.7719
      31 -74.1372      32 -74.8461      33 -74.0651      34 -74.7890      35 -73.6324
      36 -73.6603      37 -73.6337      38 -73.9605      39 -73.4445      40 -74.7310
      41 -74.6928      42 -73.5565      43 -74.2771      44 -73.9339      45 -73.8158
      46 -74.6016      47 -73.9511      48 -75.1457      49 -73.2957      50 -73.8049
      51 -73.6252      52 -73.5485      53 -75.0311      54 -73.6114      55 -74.6971
      56 -74.0488      57 -73.6010      58 -73.5338      59 -73.9580      60 -73.3797
      61 -74.7703      62 -74.6814      63 -73.6890      64 -73.8535      65 -73.5518
      66 -38.3574      67 -38.6824      68 -38.3162      69 -38.5802      70-107.6886
      71-106.3249      72-106.2834
```

The point-charge model gives +0.108 eV for the images. Beyond 4.32 Å the 32 far atoms' potentials differ from the model's by −0.429 V, with a scatter of 0.099 V. So E_corr = 0.108 − (+1)(−0.429) = +0.537 eV.

E_defect − E_perfect = −737.4530 − (−720.8383) = −16.615 eV.

With the second sampling of k the same atoms gave this.

```
   1 F= -.73734674E+03 E0= -.73734674E+03  d E =-.116505E-19  mag=     0.0000
```

There the difference is −737.3467 − (−720.7272) = −16.620 eV. The error bar is √(0.005² + 0.099² + 0.009²), which is rounded to 0.10 eV.

Against the pure elements, with E_F = 0, E_f = −16.615 + (0.537) − (−24.338) + (−7.321) + (+1)(3.495) = 4.43 ± 0.10 eV. It becomes 4.43 − (−0.90) + (−2.72) = 2.61 eV when O-rich and 4.43 − (0.01) + (−1.36) = 3.06 eV when O-poor.

Another start, started with one Sn oxidised by two, ended at nearly the same energy, in 17 min of wall time on 16 CPU cores.

```
1 F= -.73743422E+03 E0= -.73743422E+03  d E =-.319768E-20
```

##### Charge 0

VASP printed this energy after each step of the relaxation, in eV, and then these last iterations.

```
   1 F= -.72767814E+03 E0= -.72767814E+03  d E =-.567340E-17  mag=     1.0000
   1 F= -.72878388E+03 E0= -.72878388E+03  d E =-.728784E+03  mag=     0.9998
   2 F= -.72904507E+03 E0= -.72904507E+03  d E =-.729045E+03  mag=     1.0000
   3 F= -.72921195E+03 E0= -.72921195E+03  d E =-.729212E+03  mag=     0.9999
   4 F= -.72922648E+03 E0= -.72922648E+03  d E =-.729226E+03  mag=     0.9999
   5 F= -.72893649E+03 E0= -.72893649E+03  d E =-.728936E+03  mag=     1.0000
   6 F= -.72956867E+03 E0= -.72956867E+03  d E =-.729569E+03  mag=     1.0000
   7 F= -.72886280E+03 E0= -.72886280E+03  d E =-.728863E+03  mag=     1.0000
   8 F= -.72974663E+03 E0= -.72974663E+03  d E =-.729747E+03  mag=     1.0000
   9 F= -.72948951E+03 E0= -.72948951E+03  d E =-.729490E+03  mag=     1.0000
  10 F= -.72976111E+03 E0= -.72976111E+03  d E =-.729761E+03  mag=     1.0000
  11 F= -.72970247E+03 E0= -.72970247E+03  d E =-.729702E+03  mag=     1.0000
  12 F= -.72980471E+03 E0= -.72980471E+03  d E =-.729805E+03  mag=     1.0000
  13 F= -.72978756E+03 E0= -.72978756E+03  d E =-.729788E+03  mag=     1.0000
  14 F= -.72981107E+03 E0= -.72981107E+03  d E =-.729811E+03  mag=     1.0000
  15 F= -.72977235E+03 E0= -.72977235E+03  d E =-.729772E+03  mag=     1.0000
  16 F= -.72981682E+03 E0= -.72981682E+03  d E =-.729817E+03  mag=     1.0000
  17 F= -.72980613E+03 E0= -.72980613E+03  d E =-.729806E+03  mag=     1.0000
  18 F= -.72981833E+03 E0= -.72981833E+03  d E =-.729818E+03  mag=     1.0000
  19 F= -.72980566E+03 E0= -.72980566E+03  d E =-.729806E+03  mag=     1.0000
  20 F= -.72982450E+03 E0= -.72982450E+03  d E =-.729824E+03  mag=     1.0000
  21 F= -.72979503E+03 E0= -.72979503E+03  d E =-.729795E+03  mag=     1.0000
  22 F= -.72982884E+03 E0= -.72982884E+03  d E =-.729829E+03  mag=     1.0000
  23 F= -.72982119E+03 E0= -.72982119E+03  d E =-.729821E+03  mag=     1.0000
  24 F= -.72983169E+03 E0= -.72983169E+03  d E =-.729832E+03  mag=     1.0000
  25 F= -.72981700E+03 E0= -.72981700E+03  d E =-.729817E+03  mag=     1.0000
  26 F= -.72983317E+03 E0= -.72983317E+03  d E =-.729833E+03  mag=     1.0000
  27 F= -.72981320E+03 E0= -.72981320E+03  d E =-.729813E+03  mag=     1.0000
  28 F= -.72983408E+03 E0= -.72983408E+03  d E =-.729834E+03  mag=     1.0000
  29 F= -.72980830E+03 E0= -.72980830E+03  d E =-.729808E+03  mag=     1.0000
   1 F= -.72983403E+03 E0= -.72983403E+03  d E =-.423550E-28  mag=     1.0000

       N       E                     dE             d eps       ncg     rms          rms(c)
...
DAV:   4    -0.729841366354E+03   -0.40237E-01   -0.50096E-01  1000   0.198E+00    0.105E+00
DAV:   5    -0.729835340334E+03    0.60260E-02   -0.87542E-02  1160   0.102E+00    0.460E-01
DAV:   6    -0.729835445554E+03   -0.10522E-03   -0.17913E-02   968   0.394E-01    0.306E-01
DAV:   7    -0.729833819923E+03    0.16256E-02   -0.81450E-03  1152   0.438E-01    0.674E-02
DAV:   8    -0.729834107239E+03   -0.28732E-03   -0.33706E-03   944   0.150E-01    0.715E-02
DAV:   9    -0.729834030750E+03    0.76488E-04   -0.27494E-04   496   0.680E-02
   1 F= -.72983403E+03 E0= -.72983403E+03  d E =-.423550E-28  mag=     1.0000

  free  energy   TOTEN  =      -729.83403075 eV
  energy  without entropy=     -729.83403075  energy(sigma->0) =     -729.83403075
```

It has 1 hole more than the nominal charges would give. It started from PET-MAD's structure, with the bonds round one or two ions bent to hold the extra charge, slightly shaken. In 31 steps F fell by 2.16 eV, E0 ended at −729.8340 eV, and the largest force ended at 0.134 eV/Å. The cell's moment is 1.00 μB. The relaxation and the second sampling of k took 28 min of wall time on 16 CPU cores.

Its atoms are B 1 to 23, O 24 to 65, Sr 66 to 69 and Sn 70 to 72. These are the relaxed atoms nearest to the defect, and any others that moved far or hold much spin, with the moments that VASP found in their spheres.

| Atom | From the defect (Å) | Offset x, y, z (Å) | Moved (Å) | Moment (μB) |
|---|---|---|---|---|
| Sn70 (the defect's) | 0.00 | 0.00 0.00 0.00 | 0.49 | 0.36 |
| O44 | 1.98 | 0.25 −1.95 −0.21 | 0.60 | 0.15 |
| O48 | 1.98 | −1.71 0.19 −0.99 | 0.33 | 0.04 |
| O31 | 2.01 | 0.56 1.79 0.72 | 0.89 | 0.15 |
| O25 | 2.05 | −0.92 −0.59 1.73 | 0.15 | 0.01 |
| B16 | 2.50 | 1.24 2.12 −0.48 | 0.36 | 0.00 |
| B6 | 2.62 | 1.49 −2.12 0.43 | 0.22 | 0.00 |
| O53 | 2.70 | 2.29 0.98 −1.03 | 0.12 | 0.04 |
| O33 | 2.73 | 0.29 2.20 −1.58 | 0.10 | 0.01 |
| B22 | 2.84 | −1.55 −0.36 −2.36 | 0.17 | 0.00 |
| O41 | 2.85 | 1.36 −1.60 1.92 | 0.10 | 0.00 |
| O50 | 2.88 | −0.27 0.15 −2.86 | 0.09 | 0.02 |
| O43 | 2.92 | 2.59 −1.32 −0.20 | 0.14 | 0.01 |
| B21 | 2.94 | −2.93 0.21 −0.18 | 0.15 | 0.00 |
| O47 | 2.96 | −2.62 0.96 1.01 | 0.34 | 0.00 |
| O64 | 3.46 | −3.28 −1.09 0.11 | 0.36 | 0.00 |
| O56 | 3.81 | 2.03 3.22 −0.27 | 0.69 | 0.01 |

These pairs are much closer than any of their kind in the perfect crystal: Sn–B at 2.50 Å and Sn–Sn at 3.60 Å.

VASP's levels round the last filled one were these, in eV.

```
 spin component 1
 k-point     1 :       0.2300   -0.1880    0.2080
  band No.  band energies     occupation
    197       3.2909      1.00000
    198       3.3279      1.00000
    199       3.4388      1.00000
    200       4.4700      1.00000
    201       4.6924      1.00000
    202       6.7879      1.00000
    203       9.8686      0.00000
    204       9.9288      0.00000
    205      10.3382      0.00000
    206      10.5988      0.00000
    207      10.6970      0.00000
    208      11.0895      0.00000
 spin component 2
 k-point     1 :       0.2300   -0.1880    0.2080
  band No.  band energies     occupation
    196       3.2849      1.00000
    197       3.3108      1.00000
    198       3.3479      1.00000
    199       3.4666      1.00000
    200       4.5083      1.00000
    201       4.7251      1.00000
    202       8.0291      0.00000
    203       9.8999      0.00000
    204       9.9627      0.00000
    205      10.5493      0.00000
    206      10.6250      0.00000
    207      10.9299      0.00000
```

The mean potential at the atoms differs from the perfect cell's so that −0.420 eV is added to each, and the perfect cell's highest filled level, 4.042 eV, is taken away. The shares are from VASP's projections on the atoms.

| Spin | Band | Level (eV) | Filling | Atoms spanned | Largest shares |
|---|---|---|---|---|---|
| up | 201 | 0.23 | 1.00 | 7.1 | Sn72 33%, Sn71 11%, O44 7% |
| up | 202 | 2.33 | 1.00 | 4 | Sn70 44%, O44 16%, O31 16% |
| up | 203 | 5.41 | 0.00 | 3.7 | Sn71 49%, Sn72 17%, O47 4% |
| down | 201 | 0.26 | 1.00 | 6.8 | Sn72 34%, Sn71 10%, O44 8% |
| down | 202 | 3.57 | 0.00 | 3.9 | Sn70 45%, O31 16%, O44 15% |

E_defect − E_perfect = −729.8340 − (−720.8383) = −8.996 eV.

With the second sampling of k the same atoms gave this.

```
   1 F= -.72974274E+03 E0= -.72974274E+03  d E =-.637960E-16  mag=     1.0000
```

There the difference is −729.7427 − (−720.7272) = −9.016 eV. The error bar is √(0.020² + 0.006²), which is rounded to 0.02 eV.

Against the pure elements, with E_F = 0, E_f = −8.996 − (−24.338) + (−7.321) = 8.02 ± 0.02 eV. It becomes 8.02 − (−0.90) + (−2.72) = 6.19 eV when O-rich and 8.02 − (0.01) + (−1.36) = 6.65 eV when O-poor.

##### Charge −1

VASP printed this energy after each step of the relaxation, in eV, and then these last iterations.

```
   1 F= -.69170859E+03 E0= -.69170859E+03  d E =-.126076E-10
   1 F= -.71424006E+03 E0= -.71424006E+03  d E =-.714240E+03
   2 F= -.71753084E+03 E0= -.71753084E+03  d E =-.717531E+03
   3 F= -.71982485E+03 E0= -.71982485E+03  d E =-.719825E+03
   4 F= -.72096835E+03 E0= -.72096835E+03  d E =-.720968E+03
   5 F= -.72170803E+03 E0= -.72170803E+03  d E =-.721708E+03
   6 F= -.72192759E+03 E0= -.72192759E+03  d E =-.721928E+03
   7 F= -.72186222E+03 E0= -.72186222E+03  d E =-.721862E+03
   8 F= -.72213139E+03 E0= -.72213139E+03  d E =-.722131E+03
   9 F= -.72225031E+03 E0= -.72225031E+03  d E =-.722250E+03
  10 F= -.72222109E+03 E0= -.72222109E+03  d E =-.722221E+03
  11 F= -.72255927E+03 E0= -.72255927E+03  d E =-.722559E+03
  12 F= -.72251963E+03 E0= -.72251963E+03  d E =-.722520E+03
  13 F= -.72270357E+03 E0= -.72270357E+03  d E =-.722704E+03
  14 F= -.72256218E+03 E0= -.72256218E+03  d E =-.722562E+03
  15 F= -.72278540E+03 E0= -.72278540E+03  d E =-.722785E+03
  16 F= -.72281808E+03 E0= -.72281808E+03  d E =-.722818E+03
  17 F= -.72284351E+03 E0= -.72284351E+03  d E =-.722844E+03
  18 F= -.72293982E+03 E0= -.72293982E+03  d E =-.722940E+03
  19 F= -.72292379E+03 E0= -.72292379E+03  d E =-.722924E+03
  20 F= -.72302145E+03 E0= -.72302145E+03  d E =-.723021E+03
  21 F= -.72249530E+03 E0= -.72249530E+03  d E =-.722495E+03
  22 F= -.72312050E+03 E0= -.72312050E+03  d E =-.723120E+03
  23 F= -.72302016E+03 E0= -.72302016E+03  d E =-.723020E+03
  24 F= -.72314458E+03 E0= -.72314458E+03  d E =-.723145E+03
  25 F= -.72310997E+03 E0= -.72310997E+03  d E =-.723110E+03
  26 F= -.72317252E+03 E0= -.72317252E+03  d E =-.723173E+03
  27 F= -.72312708E+03 E0= -.72312708E+03  d E =-.723127E+03
  28 F= -.72317609E+03 E0= -.72317609E+03  d E =-.723176E+03
  29 F= -.72317320E+03 E0= -.72317320E+03  d E =-.723173E+03
  30 F= -.72317745E+03 E0= -.72317745E+03  d E =-.723177E+03
  31 F= -.72317366E+03 E0= -.72317366E+03  d E =-.723174E+03
  32 F= -.72317818E+03 E0= -.72317818E+03  d E =-.723178E+03
  33 F= -.72316777E+03 E0= -.72316777E+03  d E =-.723168E+03
   1 F= -.72316775E+03 E0= -.72316775E+03  d E =-.833068E-15

       N       E                     dE             d eps       ncg     rms          rms(c)
DAV:   1    -0.723167762327E+03   -0.72317E+03   -0.17929E-04   240   0.601E-02    0.178E-02
DAV:   2    -0.723167756399E+03    0.59282E-05   -0.53623E-05   240   0.332E-02    0.126E-02
DAV:   3    -0.723167754874E+03    0.15251E-05   -0.67572E-05   240   0.368E-02    0.720E-03
DAV:   4    -0.723167754338E+03    0.53555E-06   -0.15207E-05   240   0.204E-02
   1 F= -.72316775E+03 E0= -.72316775E+03  d E =-.833068E-15

  free  energy   TOTEN  =      -723.16775434 eV
  energy  without entropy=     -723.16775434  energy(sigma->0) =     -723.16775434
```

At this charge every ion could keep its nominal one. It started from the perfect crystal's positions, slightly shaken. In 35 steps F fell by 31.46 eV, E0 ended at −723.1677 eV, and the largest force ended at 0.391 eV/Å. Its electrons are even in number, and this run had no unpaired spins. The relaxation and the second sampling of k took 21 min of wall time on 16 CPU cores.

Its atoms are B 1 to 23, O 24 to 65, Sr 66 to 69 and Sn 70 to 72. These are the relaxed atoms nearest to the defect, and any others that moved far.

| Atom | From the defect (Å) | Offset x, y, z (Å) | Moved (Å) |
|---|---|---|---|
| Sn70 (the defect's) | 0.00 | 0.00 0.00 0.00 | 0.83 |
| O44 | 1.98 | 1.63 −0.38 −1.05 | 1.12 |
| O25 | 2.06 | −0.58 0.46 1.92 | 0.42 |
| O48 | 2.07 | −1.31 1.15 −1.12 | 0.35 |
| O31 | 2.08 | 0.87 1.86 0.32 | 0.17 |
| O41 | 2.66 | 1.73 −0.30 2.00 | 0.25 |
| B5 | 2.70 | 0.42 −0.34 2.64 | 0.22 |
| B6 | 2.70 | 2.45 −1.09 −0.28 | 0.86 |
| Sn72 | 2.78 | −1.55 −2.30 −0.11 | 0.25 |
| O63 | 2.82 | −0.95 −0.76 −2.54 | 0.13 |
| B21 | 2.82 | −2.59 1.06 −0.38 | 0.16 |
| B22 | 2.83 | −1.11 0.69 −2.51 | 0.22 |
| B12 | 3.00 | −1.72 1.36 2.06 | 0.10 |
| O64 | 3.03 | −3.00 −0.34 −0.26 | 0.08 |
| O43 | 3.64 | 3.61 −0.43 −0.05 | 0.52 |
| Sr69 | 3.77 | 1.87 −0.68 −3.20 | 0.46 |
| Sn71 | 3.95 | −0.94 3.83 −0.19 | 0.56 |
| O45 | 4.02 | −2.75 0.66 2.87 | 0.36 |

These pairs are much closer than any of their kind in the perfect crystal: Sn–Sn at 2.78 Å.

VASP's levels round the last filled one were these, in eV.

```
 k-point     1 :       0.2300   -0.1880    0.2080
  band No.  band energies     occupation
    197       3.3363      2.00000
    198       3.4257      2.00000
    199       3.4819      2.00000
    200       3.7780      2.00000
    201       4.5496      2.00000
    202       6.4460      2.00000
    203       9.6424      0.00000
    204      10.0310      0.00000
    205      10.3094      0.00000
    206      10.4893      0.00000
    207      10.6557      0.00000
    208      11.0177      0.00000
```

The mean potential at the atoms differs from the perfect cell's so that −0.405 eV is added to each, and the perfect cell's highest filled level, 4.042 eV, is taken away. The shares are from VASP's projections on the atoms.

| Band | Level (eV) | Filling | Atoms spanned | Largest shares |
|---|---|---|---|---|
| 201 | 0.10 | 1.00 | 5.8 | Sn71 38%, O31 9%, O47 8% |
| 202 | 2.00 | 1.00 | 5.4 | Sn70 29%, Sn72 29%, O44 8% |
| 203 | 5.20 | 0.00 | 4.6 | Sn72 41%, Sn71 19%, Sn70 7% |

VASP's potentials at the atoms were these, in eV.

```
       1 -29.4729       2 -29.9229       3 -29.3720       4 -29.6329       5 -29.3382
       6 -29.2457       7 -30.0646       8 -29.5288       9 -30.0379      10 -29.7586
      11 -29.3813      12 -29.5423      13 -29.8154      14 -29.5212      15 -29.9053
      16 -29.4053      17 -29.7635      18 -29.7537      19 -29.9969      20 -29.6217
      21 -29.9119      22 -29.4649      23 -29.8878      24 -73.6432      25 -73.9223
      26 -73.6297      27 -74.9308      28 -73.3386      29 -73.8772      30 -73.8428
      31 -72.8070      32 -75.0239      33 -74.0757      34 -74.7836      35 -73.9624
      36 -73.7826      37 -73.4040      38 -74.0577      39 -73.4859      40 -74.6527
      41 -73.3639      42 -73.6751      43 -74.1585      44 -73.3616      45 -73.7084
      46 -74.7217      47 -73.6917      48 -74.3794      49 -73.4602      50 -73.7435
      51 -73.7691      52 -73.8230      53 -74.8106      54 -73.6964      55 -74.9949
      56 -73.6046      57 -73.7372      58 -73.8658      59 -74.0904      60 -73.6853
      61 -74.9376      62 -74.8833      63 -73.5289      64 -74.1287      65 -73.9278
      66 -38.7679      67 -38.9210      68 -38.4798      69 -37.9580      70-105.9447
      71-106.5638      72-105.9345
```

The point-charge model gives +0.108 eV for the images. Beyond 4.32 Å the 30 far atoms' potentials differ from the model's by −0.345 V, with a scatter of 0.147 V. So E_corr = 0.108 − (−1)(−0.345) = −0.237 eV.

E_defect − E_perfect = −723.1677 − (−720.8383) = −2.329 eV.

With the second sampling of k the same atoms gave this.

```
   1 F= -.72312426E+03 E0= -.72312426E+03  d E =-.292697E-27
```

There the difference is −723.1243 − (−720.7272) = −2.397 eV. The error bar is √(0.068² + 0.147² + 0.016²), which is rounded to 0.16 eV.

Against the pure elements, with E_F = 0, E_f = −2.329 + (−0.237) − (−24.338) + (−7.321) + (−1)(3.495) = 10.96 ± 0.16 eV. It becomes 10.96 − (−0.90) + (−2.72) = 9.13 eV when O-rich and 10.96 − (0.01) + (−1.36) = 9.58 eV when O-poor.

##### Its transition levels

Its lowest states cross where E_F = (10.96 − (4.43))/2 = 3.26 eV, from +1 to −1.

#### The B vacancy, on site B10

##### Charge +1

VASP printed this energy after each step of the relaxation, in eV, and then these last iterations.

```
   1 F= -.70457476E+03 E0= -.70457476E+03  d E =-.304880E-15  mag=     3.9971
   1 F= -.70606926E+03 E0= -.70606926E+03  d E =-.706069E+03  mag=     3.9483
   2 F= -.70701951E+03 E0= -.70701779E+03  d E =-.707020E+03  mag=     2.2774
   3 F= -.70763956E+03 E0= -.70763934E+03  d E =-.707640E+03  mag=     0.0012
   4 F= -.70728196E+03 E0= -.70728196E+03  d E =-.707282E+03  mag=    -0.0004
   5 F= -.70816151E+03 E0= -.70816151E+03  d E =-.708162E+03  mag=     0.0006
   6 F= -.70880639E+03 E0= -.70880639E+03  d E =-.708806E+03  mag=     0.0001
   7 F= -.70920017E+03 E0= -.70920017E+03  d E =-.709200E+03  mag=    -0.0000
   8 F= -.70925372E+03 E0= -.70925372E+03  d E =-.709254E+03  mag=    -0.0000
   9 F= -.70918055E+03 E0= -.70918055E+03  d E =-.709181E+03  mag=    -0.0001
  10 F= -.70963262E+03 E0= -.70963262E+03  d E =-.709633E+03  mag=     0.0000
  11 F= -.70993511E+03 E0= -.70993511E+03  d E =-.709935E+03  mag=     0.0000
  12 F= -.70925845E+03 E0= -.70925845E+03  d E =-.709258E+03  mag=     0.0001
  13 F= -.71009923E+03 E0= -.71009923E+03  d E =-.710099E+03  mag=     0.0000
  14 F= -.70953699E+03 E0= -.70953699E+03  d E =-.709537E+03  mag=     0.0000
  15 F= -.71013083E+03 E0= -.71013083E+03  d E =-.710131E+03  mag=     0.0000
  16 F= -.70994692E+03 E0= -.70994692E+03  d E =-.709947E+03  mag=    -0.0000
  17 F= -.71016511E+03 E0= -.71016511E+03  d E =-.710165E+03  mag=    -0.0000
  18 F= -.71016606E+03 E0= -.71016606E+03  d E =-.710166E+03  mag=     0.0000
  19 F= -.71004292E+03 E0= -.71004292E+03  d E =-.710043E+03  mag=     0.0000
  20 F= -.71022499E+03 E0= -.71022499E+03  d E =-.710225E+03  mag=    -0.0000
  21 F= -.71022251E+03 E0= -.71022251E+03  d E =-.710223E+03  mag=    -0.0000
  22 F= -.71023636E+03 E0= -.71023636E+03  d E =-.710236E+03  mag=    -0.0000
  23 F= -.71022309E+03 E0= -.71022309E+03  d E =-.710223E+03  mag=     0.0000
  24 F= -.71023688E+03 E0= -.71023688E+03  d E =-.710237E+03  mag=    -0.0000
  25 F= -.71020281E+03 E0= -.71020281E+03  d E =-.710203E+03  mag=    -0.0000
  26 F= -.71024811E+03 E0= -.71024811E+03  d E =-.710248E+03  mag=    -0.0000
  27 F= -.71021631E+03 E0= -.71021631E+03  d E =-.710216E+03  mag=     0.0000
  28 F= -.71025122E+03 E0= -.71025122E+03  d E =-.710251E+03  mag=     0.0000
  29 F= -.71024449E+03 E0= -.71024449E+03  d E =-.710244E+03  mag=     0.0000
  30 F= -.71025098E+03 E0= -.71025098E+03  d E =-.710251E+03  mag=     0.0000
  31 F= -.71024092E+03 E0= -.71024092E+03  d E =-.710241E+03  mag=     0.0000
  32 F= -.71025290E+03 E0= -.71025290E+03  d E =-.710253E+03  mag=     0.0000
  33 F= -.71023647E+03 E0= -.71023647E+03  d E =-.710236E+03  mag=    -0.0000
   1 F= -.71023645E+03 E0= -.71023645E+03  d E =-.174169E-46  mag=    -0.0000
   1 F= -.71025282E+03 E0= -.71025282E+03  d E =-.341805E-36  mag=    -0.0000

       N       E                     dE             d eps       ncg     rms          rms(c)
...
DAV:   4    -0.710258191790E+03   -0.24810E-01   -0.40327E-01   976   0.177E+00    0.756E-01
DAV:   5    -0.710253149536E+03    0.50423E-02   -0.40611E-02  1088   0.695E-01    0.375E-01
DAV:   6    -0.710253175995E+03   -0.26459E-04   -0.10629E-02  1008   0.339E-01    0.213E-01
DAV:   7    -0.710252822092E+03    0.35390E-03   -0.15231E-03   944   0.192E-01    0.904E-02
DAV:   8    -0.710252875165E+03   -0.53073E-04   -0.22054E-03   864   0.162E-01    0.583E-02
DAV:   9    -0.710252822581E+03    0.52584E-04   -0.34200E-04   544   0.736E-02
   1 F= -.71025282E+03 E0= -.71025282E+03  d E =-.341805E-36  mag=    -0.0000

  free  energy   TOTEN  =      -710.25282258 eV
  energy  without entropy=     -710.25282258  energy(sigma->0) =     -710.25282258
```

It has 4 holes more than the nominal charges would give. It started from the perfect crystal's positions, with the bonds round one or two ions bent to hold the extra charge, slightly shaken. In 36 steps F fell by 5.68 eV, E0 ended at −710.2528 eV, and the largest force ended at 0.149 eV/Å. The cell's moment is 0.00 μB. The relaxation and the second sampling of k took 17 min of wall time on 16 CPU cores.

Its atoms are B 1 to 23, O 24 to 65, Sr 66 to 69 and Sn 70 to 71. These are the relaxed atoms nearest to the defect, and any others that moved far or hold much spin, with the moments that VASP found in their spheres.

| Atom | From the defect (Å) | Offset x, y, z (Å) | Moved (Å) | Moment (μB) |
|---|---|---|---|---|
| O27 | 1.65 | 1.53 0.02 −0.62 | 0.13 | 0.00 |
| O26 | 1.67 | 0.11 0.81 1.45 | 0.25 | 0.00 |
| O53 | 1.75 | −1.08 0.90 −1.03 | 0.22 | 0.00 |
| O43 | 1.84 | −0.31 −1.81 −0.02 | 0.47 | 0.00 |
| Sn71 | 1.95 | 0.59 1.86 −0.09 | 1.30 | 0.00 |
| B15 | 2.60 | 2.54 −0.34 0.42 | 0.10 | 0.00 |
| B10 | 2.61 | 1.53 −0.34 −2.08 | 0.09 | 0.00 |
| B1 | 2.65 | 0.96 0.28 2.46 | 0.13 | 0.00 |
| B19 | 2.69 | −0.51 1.20 −2.36 | 0.15 | 0.00 |
| B7 | 2.70 | −1.64 −2.06 0.59 | 0.13 | 0.00 |
| B16 | 2.76 | −2.13 1.71 −0.38 | 0.11 | 0.00 |
| O46 | 2.76 | 1.99 −0.67 1.79 | 0.07 | 0.00 |
| O30 | 2.77 | 0.33 0.13 −2.75 | 0.07 | 0.00 |
| O44 | 2.94 | −2.64 −1.28 −0.13 | 0.22 | 0.00 |
| Sn70 | 3.20 | 1.33 −2.89 −0.36 | 0.58 | 0.00 |
| O65 | 3.53 | 3.11 −1.66 0.00 | 0.34 | 0.00 |
| O35 | 3.98 | −1.88 −3.45 0.64 | 0.46 | 0.00 |

VASP's levels round the last filled one were these, in eV. The second spin's were the same.

```
 spin component 1
 k-point     1 :       0.2300   -0.1880    0.2080
  band No.  band energies     occupation
    189       2.7500      1.00000
    190       2.8397      1.00000
    191       2.8958      1.00000
    192       2.9328      1.00000
    193       3.0606      1.00000
    194       3.3865      1.00000
    195       4.7192      0.00000
    196       4.9343      0.00000
    197      10.0216      0.00000
    198      10.7687      0.00000
    199      10.8622      0.00000
    200      11.0272      0.00000
```

The mean potential at the atoms differs from the perfect cell's so that +0.203 eV is added to each, and the perfect cell's highest filled level, 4.042 eV, is taken away. The shares are from VASP's projections on the atoms.

| Band | Level (eV) | Filling | Atoms spanned | Largest shares |
|---|---|---|---|---|
| 194 | −0.45 | 1.00 | 3.9 | O35 47%, O43 17%, O44 7% |
| 195 | 0.88 | 0.00 | 5.1 | Sn70 40%, O43 15%, O65 6% |
| 196 | 1.10 | 0.00 | 4.4 | Sn71 44%, O26 14%, O38 9% |

VASP's potentials at the atoms were these, in eV.

```
       1 -29.7562       2 -30.2223       3 -29.7989       4 -30.0379       5 -29.6797
       6 -30.0761       7 -29.5976       8 -30.3312       9 -30.5853      10 -30.4142
      11 -30.1018      12 -29.7724      13 -30.6323      14 -29.7550      15 -30.3890
      16 -30.3666      17 -30.2917      18 -30.5769      19 -30.6163      20 -30.2235
      21 -30.0781      22 -29.8523      23 -30.1728      24 -74.1501      25 -74.9908
      26 -74.3311      27 -75.1078      28 -73.7152      29 -74.3320      30 -74.4340
      31 -74.3418      32 -75.0584      33 -75.3664      34 -75.3908      35 -73.4048
      36 -74.4193      37 -73.9411      38 -75.5940      39 -73.8299      40 -75.5731
      41 -74.9504      42 -75.1365      43 -74.1134      44 -73.7278      45 -74.0459
      46 -75.1287      47 -73.9702      48 -74.9673      49 -73.7403      50 -74.2219
      51 -74.0813      52 -74.1801      53 -74.9634      54 -74.1993      55 -75.1366
      56 -75.1435      57 -74.3321      58 -74.0264      59 -75.3391      60 -74.2135
      61 -75.2862      62 -75.3880      63 -73.8103      64 -74.2449      65 -75.5199
      66 -39.0078      67 -39.2318      68 -38.7328      69 -38.9965      70-108.9593
      71-108.8377
```

O65, 3.5 Å away, lies 1.6 V from the far atoms' median. So the alignment leaves out B18.

The point-charge model gives +0.108 eV for the images. Beyond 4.32 Å the 32 remaining far atoms' potentials differ from the model's by +0.068 V, with a scatter of 0.213 V. So E_corr = 0.108 − (+1)(0.068) = +0.040 eV.

E_defect − E_perfect = −710.2528 − (−720.8383) = 10.585 eV.

With the second sampling of k the same atoms gave this.

```
   1 F= -.71022122E+03 E0= -.71022122E+03  d E =-.364661E-31  mag=     0.0000
```

There the difference is −710.2212 − (−720.7272) = 10.506 eV. The error bar is √(0.080² + 0.213² + 0.006²), which is rounded to 0.23 eV.

Against the pure elements, with E_F = 0, E_f = 10.585 + (0.040) + (−7.321) + (+1)(3.495) = 6.80 ± 0.23 eV. It becomes 6.80 + (−2.72) = 4.08 eV when O-rich and 6.80 + (−1.36) = 5.44 eV when O-poor.

##### Charge 0

VASP printed this energy after each step of the relaxation, in eV, and then these last iterations.

```
   1 F= -.70447323E+03 E0= -.70447323E+03  d E =-.217137E-14  mag=     1.0009
   1 F= -.70278584E+03 E0= -.70278584E+03  d E =-.702786E+03  mag=     1.0000
   2 F= -.70526023E+03 E0= -.70526023E+03  d E =-.705260E+03  mag=     1.0000
   3 F= -.70470560E+03 E0= -.70470560E+03  d E =-.704706E+03  mag=     1.0000
   4 F= -.70564374E+03 E0= -.70564374E+03  d E =-.705644E+03  mag=     1.0000
   5 F= -.70558692E+03 E0= -.70558692E+03  d E =-.705587E+03  mag=     1.0000
   6 F= -.70577454E+03 E0= -.70577454E+03  d E =-.705775E+03  mag=     1.0000
   7 F= -.70574443E+03 E0= -.70574443E+03  d E =-.705744E+03  mag=     1.0000
   8 F= -.70583802E+03 E0= -.70583802E+03  d E =-.705838E+03  mag=     1.0000
   9 F= -.70586453E+03 E0= -.70586453E+03  d E =-.705865E+03  mag=     1.0000
  10 F= -.70585604E+03 E0= -.70585604E+03  d E =-.705856E+03  mag=     1.0000
  11 F= -.70587615E+03 E0= -.70587615E+03  d E =-.705876E+03  mag=     1.0000
  12 F= -.70578944E+03 E0= -.70578944E+03  d E =-.705789E+03  mag=     1.0000
  13 F= -.70592029E+03 E0= -.70592029E+03  d E =-.705920E+03  mag=     1.0000
  14 F= -.70593538E+03 E0= -.70593538E+03  d E =-.705935E+03  mag=     1.0000
  15 F= -.70591746E+03 E0= -.70591746E+03  d E =-.705917E+03  mag=     1.0000
  16 F= -.70593696E+03 E0= -.70593696E+03  d E =-.705937E+03  mag=     1.0000
  17 F= -.70590591E+03 E0= -.70590591E+03  d E =-.705906E+03  mag=     1.0000
  18 F= -.70594072E+03 E0= -.70594072E+03  d E =-.705941E+03  mag=     1.0000
  19 F= -.70593352E+03 E0= -.70593352E+03  d E =-.705934E+03  mag=     1.0000
  20 F= -.70594107E+03 E0= -.70594107E+03  d E =-.705941E+03  mag=     1.0000
  21 F= -.70593009E+03 E0= -.70593009E+03  d E =-.705930E+03  mag=     1.0000
   1 F= -.70593009E+03 E0= -.70593009E+03  d E =-.276041E-11  mag=     1.0000

       N       E                     dE             d eps       ncg     rms          rms(c)
DAV:   1    -0.705930091311E+03   -0.70593E+03   -0.65138E-05   464   0.350E-02    0.962E-03
DAV:   2    -0.705930090229E+03    0.10823E-05   -0.19145E-05   464   0.183E-02    0.703E-03
DAV:   3    -0.705930089110E+03    0.11183E-05   -0.11357E-05   464   0.157E-02    0.215E-03
DAV:   4    -0.705930089345E+03   -0.23457E-06   -0.34278E-06   464   0.887E-03
   1 F= -.70593009E+03 E0= -.70593009E+03  d E =-.276041E-11  mag=     1.0000

  free  energy   TOTEN  =      -705.93008935 eV
  energy  without entropy=     -705.93008935  energy(sigma->0) =     -705.93008935
```

It has 3 holes more than the nominal charges would give. It started from PET-MAD's structure, with the bonds round one or two ions bent to hold the extra charge, slightly shaken. In 23 steps F fell by 1.46 eV, E0 ended at −705.9301 eV, and the largest force ended at 0.250 eV/Å. The cell's moment is 1.00 μB. The relaxation and the second sampling of k took 27 min of wall time on 16 CPU cores.

Its atoms are B 1 to 23, O 24 to 65, Sr 66 to 69 and Sn 70 to 71. These are the relaxed atoms nearest to the defect, and any others that moved far or hold much spin, with the moments that VASP found in their spheres.

| Atom | From the defect (Å) | Offset x, y, z (Å) | Moved (Å) | Moment (μB) |
|---|---|---|---|---|
| O26 | 1.65 | 0.09 0.79 1.45 | 0.24 | 0.00 |
| O27 | 1.65 | 1.53 0.01 −0.63 | 0.15 | 0.00 |
| O53 | 1.74 | −1.07 0.87 −1.06 | 0.21 | 0.01 |
| O43 | 1.74 | −0.44 −1.69 −0.11 | 0.33 | 0.20 |
| Sn71 | 1.91 | 0.56 1.82 −0.11 | 1.31 | 0.00 |
| B10 | 2.60 | 1.51 −0.41 −2.07 | 0.05 | 0.00 |
| B15 | 2.62 | 2.56 −0.37 0.39 | 0.08 | 0.00 |
| B1 | 2.63 | 0.95 0.25 2.44 | 0.12 | 0.00 |
| B7 | 2.70 | −1.68 −2.04 0.54 | 0.09 | −0.01 |
| B19 | 2.70 | −0.51 1.17 −2.39 | 0.16 | 0.00 |
| O46 | 2.75 | 1.99 −0.71 1.76 | 0.05 | 0.00 |
| B16 | 2.76 | −2.15 1.68 −0.42 | 0.14 | 0.00 |
| O30 | 2.79 | 0.32 0.09 −2.77 | 0.05 | 0.00 |
| O56 | 3.07 | −1.35 2.74 0.33 | 0.11 | 0.00 |
| Sn70 | 3.15 | 1.15 −2.92 −0.21 | 0.39 | 0.37 |
| O35 | 3.94 | −1.81 −3.45 0.60 | 0.36 | 0.00 |

VASP's levels round the last filled one were these, in eV.

```
 spin component 1
 k-point     1 :       0.2300   -0.1880    0.2080
  band No.  band energies     occupation
    190       2.8065      1.00000
    191       2.8217      1.00000
    192       2.8607      1.00000
    193       3.0731      1.00000
    194       3.3647      1.00000
    195       4.0095      1.00000
    196       4.8914      0.00000
    197       9.3803      0.00000
    198      10.5834      0.00000
    199      10.7855      0.00000
    200      10.9518      0.00000
    201      11.0908      0.00000
 spin component 2
 k-point     1 :       0.2300   -0.1880    0.2080
  band No.  band energies     occupation
    189       2.7413      1.00000
    190       2.8267      1.00000
    191       2.8581      1.00000
    192       2.8892      1.00000
    193       3.1595      1.00000
    194       3.5018      1.00000
    195       4.8679      0.00000
    196       5.0900      0.00000
    197       9.9040      0.00000
    198      10.8041      0.00000
    199      10.9150      0.00000
    200      11.0724      0.00000
```

The mean potential at the atoms differs from the perfect cell's so that +0.174 eV is added to each, and the perfect cell's highest filled level, 4.042 eV, is taken away. The shares are from VASP's projections on the atoms.

| Spin | Band | Level (eV) | Filling | Atoms spanned | Largest shares |
|---|---|---|---|---|---|
| up | 195 | 0.14 | 1.00 | 5.4 | Sn70 37%, O43 17%, O65 6% |
| up | 196 | 1.02 | 0.00 | 3.5 | Sn71 50%, O26 15%, O38 10% |
| down | 194 | −0.37 | 1.00 | 4 | O35 40%, O43 30%, Sn70 4% |
| down | 195 | 1.00 | 0.00 | 4.6 | Sn71 43%, O26 13%, O38 9% |
| down | 196 | 1.22 | 0.00 | 4.8 | Sn70 40%, O43 18%, Sn71 7% |

E_defect − E_perfect = −705.9301 − (−720.8383) = 14.908 eV.

With the second sampling of k the same atoms gave this.

```
   1 F= -.70587217E+03 E0= -.70587217E+03  d E =-.154461E-15  mag=     1.0000
```

There the difference is −705.8722 − (−720.7272) = 14.855 eV. The error bar is √(0.053² + 0.017²), which is rounded to 0.06 eV.

Against the pure elements, with E_F = 0, E_f = 14.908 + (−7.321) = 7.59 ± 0.06 eV. It becomes 7.59 + (−2.72) = 4.86 eV when O-rich and 7.59 + (−1.36) = 6.22 eV when O-poor.

##### Charge −1

VASP printed this energy after each step of the relaxation, in eV, and then these last iterations.

```
   1 F= -.69711066E+03 E0= -.69711066E+03  d E =-.183461E-13  mag=     2.0001
   1 F= -.69900941E+03 E0= -.69900941E+03  d E =-.699009E+03  mag=     2.0000
   2 F= -.70012221E+03 E0= -.70012221E+03  d E =-.700122E+03  mag=     2.0000
   3 F= -.70077079E+03 E0= -.70077079E+03  d E =-.700771E+03  mag=     2.0000
   4 F= -.70073678E+03 E0= -.70073678E+03  d E =-.700737E+03  mag=     2.0000
   5 F= -.70101075E+03 E0= -.70101075E+03  d E =-.701011E+03  mag=     2.0000
   6 F= -.70109440E+03 E0= -.70109440E+03  d E =-.701094E+03  mag=     2.0000
   7 F= -.70103291E+03 E0= -.70103291E+03  d E =-.701033E+03  mag=     2.0000
   8 F= -.70125488E+03 E0= -.70125488E+03  d E =-.701255E+03  mag=     2.0000
   9 F= -.70097865E+03 E0= -.70097865E+03  d E =-.700979E+03  mag=     2.0000
  10 F= -.70142778E+03 E0= -.70142778E+03  d E =-.701428E+03  mag=     2.0000
  11 F= -.70143598E+03 E0= -.70143598E+03  d E =-.701436E+03  mag=     2.0000
  12 F= -.70138124E+03 E0= -.70138124E+03  d E =-.701381E+03  mag=     2.0000
  13 F= -.70151269E+03 E0= -.70151269E+03  d E =-.701513E+03  mag=     2.0000
  14 F= -.70139824E+03 E0= -.70139824E+03  d E =-.701398E+03  mag=     2.0000
  15 F= -.70152824E+03 E0= -.70152824E+03  d E =-.701528E+03  mag=     2.0000
  16 F= -.70148588E+03 E0= -.70148588E+03  d E =-.701486E+03  mag=     2.0000
  17 F= -.70153021E+03 E0= -.70153021E+03  d E =-.701530E+03  mag=     2.0000
  18 F= -.70151636E+03 E0= -.70151636E+03  d E =-.701516E+03  mag=     2.0000
  19 F= -.70152637E+03 E0= -.70152637E+03  d E =-.701526E+03  mag=     2.0000
  20 F= -.70150750E+03 E0= -.70150750E+03  d E =-.701508E+03  mag=     2.0000
  21 F= -.70152460E+03 E0= -.70152460E+03  d E =-.701525E+03  mag=     2.0000
  22 F= -.70150870E+03 E0= -.70150870E+03  d E =-.701509E+03  mag=     2.0000
   1 F= -.70150868E+03 E0= -.70150868E+03  d E =-.370003E-34  mag=     2.0000
   1 F= -.70153021E+03 E0= -.70153021E+03  d E =-.429258E-29  mag=     2.0000

       N       E                     dE             d eps       ncg     rms          rms(c)
...
DAV:   3    -0.701495639253E+03    0.45034E+00   -0.22807E+00   960   0.612E+00    0.171E+00
DAV:   4    -0.701535774328E+03   -0.40135E-01   -0.53045E-01   912   0.212E+00    0.130E+00
DAV:   5    -0.701532913294E+03    0.28610E-02   -0.11579E-01  1048   0.117E+00    0.542E-01
DAV:   6    -0.701530311390E+03    0.26019E-02   -0.22422E-02   952   0.496E-01    0.305E-01
DAV:   7    -0.701530146427E+03    0.16496E-03   -0.53469E-03   920   0.266E-01    0.727E-02
DAV:   8    -0.701530212821E+03   -0.66394E-04   -0.12888E-03   904   0.104E-01
   1 F= -.70153021E+03 E0= -.70153021E+03  d E =-.429258E-29  mag=     2.0000

  free  energy   TOTEN  =      -701.53021282 eV
  energy  without entropy=     -701.53021282  energy(sigma->0) =     -701.53021282
```

It has 2 holes more than the nominal charges would give. It started from the perfect crystal's positions, with the bonds round one or two ions bent to hold the extra charge, slightly shaken. In 25 steps F fell by 4.42 eV, E0 ended at −701.5302 eV, and the largest force ended at 0.278 eV/Å. The cell's moment is 2.00 μB. The relaxation and the second sampling of k took 21 min of wall time on 16 CPU cores.

Its atoms are B 1 to 23, O 24 to 65, Sr 66 to 69 and Sn 70 to 71. These are the relaxed atoms nearest to the defect, and any others that moved far or hold much spin, with the moments that VASP found in their spheres.

| Atom | From the defect (Å) | Offset x, y, z (Å) | Moved (Å) | Moment (μB) |
|---|---|---|---|---|
| O26 | 1.63 | 0.05 0.76 1.44 | 0.22 | 0.14 |
| O27 | 1.66 | 1.54 0.03 −0.62 | 0.14 | 0.03 |
| O53 | 1.72 | −1.01 0.95 −1.01 | 0.19 | 0.01 |
| O43 | 1.76 | −0.42 −1.70 −0.11 | 0.36 | 0.20 |
| Sn71 | 2.15 | 0.67 2.05 0.04 | 1.07 | 0.40 |
| B10 | 2.57 | 1.53 −0.36 −2.04 | 0.10 | 0.00 |
| B1 | 2.59 | 0.90 0.26 2.42 | 0.08 | 0.00 |
| B15 | 2.60 | 2.55 −0.32 0.37 | 0.07 | 0.00 |
| B19 | 2.66 | −0.45 1.23 −2.32 | 0.10 | 0.00 |
| B7 | 2.68 | −1.66 −2.04 0.55 | 0.09 | −0.01 |
| B16 | 2.73 | −2.10 1.70 −0.39 | 0.10 | 0.00 |
| O46 | 2.75 | 1.99 −0.68 1.76 | 0.05 | 0.00 |
| O30 | 2.77 | 0.34 0.11 −2.74 | 0.06 | 0.00 |
| O44 | 3.06 | −2.74 −1.36 −0.13 | 0.10 | 0.03 |
| Sn70 | 3.15 | 1.19 −2.90 −0.21 | 0.41 | 0.36 |
| O35 | 3.95 | −1.81 −3.45 0.63 | 0.39 | 0.00 |

VASP's levels round the last filled one were these, in eV.

```
 spin component 1
 k-point     1 :       0.2300   -0.1880    0.2080
  band No.  band energies     occupation
    191       2.7894      1.00000
    192       2.9745      1.00000
    193       3.0535      1.00000
    194       3.3066      1.00000
    195       3.9330      1.00000
    196       4.1866      1.00000
    197       9.3693      0.00000
    198      10.3072      0.00000
    199      10.4761      0.00000
    200      10.5653      0.00000
    201      10.9611      0.00000
    202      11.1747      0.00000
 spin component 2
 k-point     1 :       0.2300   -0.1880    0.2080
  band No.  band energies     occupation
    189       2.7573      1.00000
    190       2.7817      1.00000
    191       2.8340      1.00000
    192       3.0695      1.00000
    193       3.1799      1.00000
    194       3.4699      1.00000
    195       4.9985      0.00000
    196       5.4689      0.00000
    197       9.9108      0.00000
    198      10.7289      0.00000
    199      10.8797      0.00000
    200      11.0053      0.00000
```

The mean potential at the atoms differs from the perfect cell's so that +0.154 eV is added to each, and the perfect cell's highest filled level, 4.042 eV, is taken away. The shares are from VASP's projections on the atoms.

| Spin | Band | Level (eV) | Filling | Atoms spanned | Largest shares |
|---|---|---|---|---|---|
| up | 196 | 0.30 | 1.00 | 5.6 | Sn71 38%, O26 15%, O38 8% |
| up | 197 | 5.48 | 0.00 | 2.2 | Sn70 67%, O65 8%, O59 4% |
| down | 194 | −0.42 | 1.00 | 4.7 | O35 34%, O43 30%, O26 6% |
| down | 195 | 1.11 | 0.00 | 4.1 | Sn70 44%, O43 19%, O65 6% |
| down | 196 | 1.58 | 0.00 | 3.5 | Sn71 50%, O26 15%, O38 9% |

VASP's potentials at the atoms were these, in eV.

```
       1 -29.6352       2 -30.3539       3 -30.0425       4 -30.0644       5 -29.7953
       6 -30.3219       7 -29.5772       8 -30.5208       9 -30.5787      10 -30.2210
      11 -30.3086      12 -30.0242      13 -30.5567      14 -29.9673      15 -30.0825
      16 -30.0221      17 -30.3662      18 -30.3328      19 -30.3954      20 -30.2932
      21 -30.2097      22 -30.1062      23 -30.3828      24 -74.2463      25 -75.1618
      26 -73.4235      27 -74.4795      28 -73.7709      29 -74.3399      30 -74.3075
      31 -74.0608      32 -75.1594      33 -74.6796      34 -75.4215      35 -73.5581
      36 -74.5275      37 -74.1896      38 -75.1164      39 -74.0649      40 -75.5794
      41 -75.0971      42 -74.7716      43 -73.6195      44 -73.7582      45 -74.2589
      46 -74.9852      47 -74.0831      48 -75.1099      49 -73.9440      50 -74.3940
      51 -74.3500      52 -74.1076      53 -74.4118      54 -74.1346      55 -75.3180
      56 -74.6916      57 -74.3889      58 -74.1925      59 -75.1351      60 -74.2733
      61 -75.4029      62 -75.3894      63 -73.9218      64 -74.2104      65 -74.8156
      66 -39.1683      67 -39.4831      68 -39.1042      69 -39.2112      70-107.8599
      71-107.6047
```

The point-charge model gives +0.108 eV for the images. Beyond 4.32 Å the 32 far atoms' potentials differ from the model's by +0.163 V, with a scatter of 0.195 V. So E_corr = 0.108 − (−1)(0.163) = +0.271 eV.

E_defect − E_perfect = −701.5302 − (−720.8383) = 19.308 eV.

With the second sampling of k the same atoms gave this.

```
   1 F= -.70146275E+03 E0= -.70146275E+03  d E =-.266198E-14  mag=     1.9999
```

There the difference is −701.4628 − (−720.7272) = 19.264 eV. The error bar is √(0.044² + 0.195² + 0.006²), which is rounded to 0.20 eV.

Against the pure elements, with E_F = 0, E_f = 19.308 + (0.271) + (−7.321) + (−1)(3.495) = 8.76 ± 0.20 eV. It becomes 8.76 + (−2.72) = 6.04 eV when O-rich and 8.76 + (−1.36) = 7.40 eV when O-poor.

##### Charge −1, another start, started with one Sn oxidised by two

VASP printed this energy after each step of the relaxation, in eV, and then these last iterations.

```
   1 F= -.68684510E+03 E0= -.68684510E+03  d E =-.143692E-37
   1 F= -.69561190E+03 E0= -.69561190E+03  d E =-.695612E+03
   2 F= -.69816036E+03 E0= -.69816036E+03  d E =-.698160E+03
   3 F= -.69976719E+03 E0= -.69976719E+03  d E =-.699767E+03
   4 F= -.70065110E+03 E0= -.70065110E+03  d E =-.700651E+03
   5 F= -.70021980E+03 E0= -.70021980E+03  d E =-.700220E+03
   6 F= -.70092600E+03 E0= -.70092600E+03  d E =-.700926E+03
   7 F= -.70085632E+03 E0= -.70085632E+03  d E =-.700856E+03
   8 F= -.70113787E+03 E0= -.70113787E+03  d E =-.701138E+03
   9 F= -.70095504E+03 E0= -.70095504E+03  d E =-.700955E+03
  10 F= -.70123725E+03 E0= -.70123725E+03  d E =-.701237E+03
  11 F= -.70107681E+03 E0= -.70107681E+03  d E =-.701077E+03
  12 F= -.70125925E+03 E0= -.70125925E+03  d E =-.701259E+03
  13 F= -.70123071E+03 E0= -.70123071E+03  d E =-.701231E+03
  14 F= -.70128984E+03 E0= -.70128984E+03  d E =-.701290E+03
  15 F= -.70124841E+03 E0= -.70124841E+03  d E =-.701248E+03
  16 F= -.70130332E+03 E0= -.70130332E+03  d E =-.701303E+03
  17 F= -.70127787E+03 E0= -.70127787E+03  d E =-.701278E+03
  18 F= -.70130404E+03 E0= -.70130404E+03  d E =-.701304E+03
  19 F= -.70129969E+03 E0= -.70129969E+03  d E =-.701300E+03
  20 F= -.70130427E+03 E0= -.70130427E+03  d E =-.701304E+03
  21 F= -.70129675E+03 E0= -.70129675E+03  d E =-.701297E+03
  22 F= -.70130457E+03 E0= -.70130457E+03  d E =-.701305E+03
  23 F= -.70128521E+03 E0= -.70128521E+03  d E =-.701285E+03
   1 F= -.70128520E+03 E0= -.70128520E+03  d E =-.625405E-56
   1 F= -.70130456E+03 E0= -.70130456E+03  d E =-.211003E-12

       N       E                     dE             d eps       ncg     rms          rms(c)
...
DAV:   4    -0.701316619656E+03   -0.34302E-01   -0.61298E-01   496   0.239E+00    0.106E+00
DAV:   5    -0.701306189105E+03    0.10431E-01   -0.74439E-02   568   0.957E-01    0.491E-01
DAV:   6    -0.701305756159E+03    0.43295E-03   -0.19885E-02   504   0.420E-01    0.273E-01
DAV:   7    -0.701304524067E+03    0.12321E-02   -0.45595E-03   648   0.347E-01    0.108E-01
DAV:   8    -0.701304673108E+03   -0.14904E-03   -0.49385E-03   472   0.242E-01    0.914E-02
DAV:   9    -0.701304561674E+03    0.11143E-03   -0.84477E-04   440   0.108E-01
   1 F= -.70130456E+03 E0= -.70130456E+03  d E =-.211003E-12

  free  energy   TOTEN  =      -701.30456167 eV
  energy  without entropy=     -701.30456167  energy(sigma->0) =     -701.30456167
```

It has 2 holes more than the nominal charges would give. It started from the atoms of charge −2, with that cation's neighbours drawn in. In 26 steps F fell by 14.46 eV, E0 ended at −701.3046 eV, and the largest force ended at 0.130 eV/Å. Its electrons are even in number, and this run had no unpaired spins. The relaxation and the second sampling of k took 11 min of wall time on 16 CPU cores.

Its atoms are B 1 to 23, O 24 to 65, Sr 66 to 69 and Sn 70 to 71. These are the relaxed atoms nearest to the defect, and any others that moved far.

| Atom | From the defect (Å) | Offset x, y, z (Å) | Moved (Å) |
|---|---|---|---|
| O43 | 1.62 | −0.47 −1.55 −0.12 | 0.25 |
| O26 | 1.67 | 0.15 0.81 1.45 | 0.24 |
| O27 | 1.71 | 1.59 0.04 −0.65 | 0.16 |
| O53 | 1.72 | −0.99 0.92 −1.07 | 0.21 |
| Sn71 | 1.96 | 0.62 1.86 −0.10 | 1.30 |
| B7 | 2.62 | −1.65 −1.98 0.51 | 0.08 |
| B10 | 2.64 | 1.56 −0.40 −2.09 | 0.03 |
| B1 | 2.65 | 1.00 0.28 2.44 | 0.11 |
| B15 | 2.68 | 2.63 −0.31 0.36 | 0.05 |
| B19 | 2.71 | −0.44 1.20 −2.39 | 0.15 |
| B16 | 2.75 | −2.10 1.72 −0.44 | 0.15 |
| O46 | 2.79 | 2.06 −0.68 1.76 | 0.04 |
| O30 | 2.81 | 0.38 0.13 −2.78 | 0.06 |
| O31 | 2.98 | −2.78 0.94 0.52 | 0.08 |

VASP's levels round the last filled one were these, in eV.

```
 k-point     1 :       0.2300   -0.1880    0.2080
  band No.  band energies     occupation
    190       2.7738      2.00000
    191       2.7911      2.00000
    192       2.8315      2.00000
    193       3.0874      2.00000
    194       3.5698      2.00000
    195       4.4257      2.00000
    196       4.8657      0.00000
    197       9.4238      0.00000
    198      10.5166      0.00000
    199      10.8232      0.00000
    200      10.9962      0.00000
    201      11.0925      0.00000
```

The mean potential at the atoms differs from the perfect cell's so that +0.152 eV is added to each, and the perfect cell's highest filled level, 4.042 eV, is taken away. The shares are from VASP's projections on the atoms.

| Band | Level (eV) | Filling | Atoms spanned | Largest shares |
|---|---|---|---|---|
| 195 | 0.54 | 1.00 | 4.5 | Sn70 42%, O43 20%, O47 5% |
| 196 | 0.98 | 0.00 | 3.8 | Sn71 48%, O26 14%, O38 10% |

VASP's potentials at the atoms were these, in eV.

```
       1 -30.0005       2 -30.3945       3 -30.0415       4 -29.9832       5 -29.9129
       6 -30.2133       7 -29.3276       8 -30.4081       9 -30.2815      10 -30.1715
      11 -30.3558      12 -29.9280      13 -30.3835      14 -30.0046      15 -30.2026
      16 -30.0441      17 -30.4115      18 -30.3009      19 -30.6658      20 -30.4354
      21 -30.1816      22 -30.1046      23 -30.3640      24 -74.3884      25 -75.0818
      26 -74.3819      27 -74.8909      28 -73.9062      29 -74.3072      30 -74.3787
      31 -73.9432      32 -75.1875      33 -74.2270      34 -75.5617      35 -73.6981
      36 -74.2927      37 -74.2767      38 -75.7061      39 -74.0665      40 -75.4466
      41 -74.9937      42 -74.1741      43 -72.7019      44 -73.6759      45 -74.1719
      46 -75.1438      47 -74.0321      48 -75.1285      49 -73.8431      50 -74.3195
      51 -74.2884      52 -74.2963      53 -74.8156      54 -74.3220      55 -75.2895
      56 -74.9441      57 -74.4625      58 -74.2017      59 -74.6608      60 -74.2111
      61 -75.4499      62 -75.4332      63 -73.9905      64 -74.2358      65 -74.3242
      66 -39.2264      67 -39.4530      68 -39.1872      69 -39.1242      70-106.5045
      71-108.8635
```

The point-charge model gives +0.108 eV for the images. Beyond 4.32 Å the 31 far atoms' potentials differ from the model's by +0.133 V, with a scatter of 0.168 V. So E_corr = 0.108 − (−1)(0.133) = +0.241 eV.

E_defect − E_perfect = −701.3046 − (−720.8383) = 19.534 eV.

With the second sampling of k the same atoms gave this.

```
   1 F= -.70122799E+03 E0= -.70122799E+03  d E =-.255707E-18
```

There the difference is −701.2280 − (−720.7272) = 19.499 eV. The error bar is √(0.035² + 0.168² + 0.006²), which is rounded to 0.17 eV.

Against the pure elements, with E_F = 0, E_f = 19.534 + (0.241) + (−7.321) + (−1)(3.495) = 8.96 ± 0.17 eV. It becomes 8.96 + (−2.72) = 6.23 eV when O-rich and 8.96 + (−1.36) = 7.60 eV when O-poor. The first start shown for this charge has a formation energy lower by 0.196 eV, and that one counts.

##### Charge −2

VASP printed this energy after each step of the relaxation, in eV, and then these last iterations.

```
   1 F= -.69229350E+03 E0= -.69229350E+03  d E =-.379737E-15  mag=     1.0000
   1 F= -.69473972E+03 E0= -.69473972E+03  d E =-.694740E+03  mag=     1.0000
   2 F= -.69562818E+03 E0= -.69562818E+03  d E =-.695628E+03  mag=     1.0000
   3 F= -.69620653E+03 E0= -.69620653E+03  d E =-.696207E+03  mag=     1.0000
   4 F= -.69644662E+03 E0= -.69644662E+03  d E =-.696447E+03  mag=     1.0000
   5 F= -.69571795E+03 E0= -.69571795E+03  d E =-.695718E+03  mag=     1.0000
   6 F= -.69666105E+03 E0= -.69666105E+03  d E =-.696661E+03  mag=     1.0000
   7 F= -.69634901E+03 E0= -.69634901E+03  d E =-.696349E+03  mag=     1.0000
   8 F= -.69678829E+03 E0= -.69678829E+03  d E =-.696788E+03  mag=     1.0000
   9 F= -.69677710E+03 E0= -.69677710E+03  d E =-.696777E+03  mag=     1.0000
  10 F= -.69677082E+03 E0= -.69677082E+03  d E =-.696771E+03  mag=     1.0000
  11 F= -.69669602E+03 E0= -.69669602E+03  d E =-.696696E+03  mag=     1.0000
  12 F= -.69684829E+03 E0= -.69684829E+03  d E =-.696848E+03  mag=     1.0000
  13 F= -.69685578E+03 E0= -.69685578E+03  d E =-.696856E+03  mag=     1.0000
  14 F= -.69683526E+03 E0= -.69683526E+03  d E =-.696835E+03  mag=     1.0000
  15 F= -.69688197E+03 E0= -.69688197E+03  d E =-.696882E+03  mag=     1.0000
  16 F= -.69684373E+03 E0= -.69684373E+03  d E =-.696844E+03  mag=     1.0000
  17 F= -.69688747E+03 E0= -.69688747E+03  d E =-.696887E+03  mag=     1.0000
  18 F= -.69687841E+03 E0= -.69687841E+03  d E =-.696878E+03  mag=     1.0000
  19 F= -.69688816E+03 E0= -.69688816E+03  d E =-.696888E+03  mag=     1.0000
  20 F= -.69687483E+03 E0= -.69687483E+03  d E =-.696875E+03  mag=     1.0000
  21 F= -.69689022E+03 E0= -.69689022E+03  d E =-.696890E+03  mag=     1.0000
  22 F= -.69687337E+03 E0= -.69687337E+03  d E =-.696873E+03  mag=     1.0000
  23 F= -.69689101E+03 E0= -.69689101E+03  d E =-.696891E+03  mag=     1.0000
  24 F= -.69687492E+03 E0= -.69687492E+03  d E =-.696875E+03  mag=     1.0000
   1 F= -.69687490E+03 E0= -.69687490E+03  d E =-.133609E-24  mag=     1.0000
   1 F= -.69689096E+03 E0= -.69689096E+03  d E =-.497297E-23  mag=     1.0000

       N       E                     dE             d eps       ncg     rms          rms(c)
...
DAV:   4    -0.696895938464E+03   -0.21404E-01   -0.28054E-01   960   0.149E+00    0.658E-01
DAV:   5    -0.696891417602E+03    0.45209E-02   -0.42785E-02  1008   0.692E-01    0.309E-01
DAV:   6    -0.696891687948E+03   -0.27035E-03   -0.93391E-03   976   0.299E-01    0.213E-01
DAV:   7    -0.696890862993E+03    0.82495E-03   -0.35092E-03  1112   0.297E-01    0.826E-02
DAV:   8    -0.696891044137E+03   -0.18114E-03   -0.28409E-03   904   0.154E-01    0.716E-02
DAV:   9    -0.696890957157E+03    0.86980E-04   -0.37369E-04   512   0.808E-02
   1 F= -.69689096E+03 E0= -.69689096E+03  d E =-.497297E-23  mag=     1.0000

  free  energy   TOTEN  =      -696.89095716 eV
  energy  without entropy=     -696.89095716  energy(sigma->0) =     -696.89095716
```

It has 1 hole more than the nominal charges would give. It started from the perfect crystal's positions, with the bonds round one or two ions bent to hold the extra charge, slightly shaken. In 27 steps F fell by 4.60 eV, E0 ended at −696.8910 eV, and the largest force ended at 0.107 eV/Å. The cell's moment is 1.00 μB. The relaxation and the second sampling of k took 38 min of wall time on 16 CPU cores.

Its atoms are B 1 to 23, O 24 to 65, Sr 66 to 69 and Sn 70 to 71. These are the relaxed atoms nearest to the defect, and any others that moved far or hold much spin, with the moments that VASP found in their spheres.

| Atom | From the defect (Å) | Offset x, y, z (Å) | Moved (Å) | Moment (μB) |
|---|---|---|---|---|
| O26 | 1.63 | 0.05 0.75 1.45 | 0.22 | 0.14 |
| O27 | 1.68 | 1.55 0.02 −0.64 | 0.16 | 0.03 |
| O43 | 1.69 | −0.51 −1.61 −0.14 | 0.30 | 0.00 |
| O53 | 1.71 | −0.98 0.96 −1.02 | 0.19 | 0.00 |
| Sn71 | 2.13 | 0.67 2.02 0.04 | 1.10 | 0.40 |
| B10 | 2.59 | 1.53 −0.40 −2.05 | 0.06 | 0.00 |
| B1 | 2.60 | 0.92 0.26 2.42 | 0.07 | 0.00 |
| B15 | 2.63 | 2.58 −0.32 0.34 | 0.07 | 0.00 |
| B7 | 2.66 | −1.68 −2.01 0.50 | 0.10 | 0.00 |
| B19 | 2.68 | −0.44 1.23 −2.34 | 0.10 | 0.00 |
| B16 | 2.74 | −2.10 1.71 −0.41 | 0.11 | 0.00 |
| O46 | 2.75 | 2.00 −0.70 1.75 | 0.05 | 0.00 |
| O30 | 2.78 | 0.35 0.12 −2.76 | 0.06 | 0.00 |
| O31 | 3.02 | −2.82 0.92 0.53 | 0.08 | 0.00 |

VASP's levels round the last filled one were these, in eV.

```
 spin component 1
 k-point     1 :       0.2300   -0.1880    0.2080
  band No.  band energies     occupation
    191       2.7903      1.00000
    192       2.9424      1.00000
    193       3.0616      1.00000
    194       3.5728      1.00000
    195       4.0869      1.00000
    196       4.4225      1.00000
    197       9.3487      0.00000
    198      10.2675      0.00000
    199      10.4183      0.00000
    200      10.5621      0.00000
    201      10.9683      0.00000
    202      11.1505      0.00000
 spin component 2
 k-point     1 :       0.2300   -0.1880    0.2080
  band No.  band energies     occupation
    190       2.7464      1.00000
    191       2.8084      1.00000
    192       3.0237      1.00000
    193       3.1063      1.00000
    194       3.6031      1.00000
    195       4.3953      1.00000
    196       5.3790      0.00000
    197       9.3629      0.00000
    198      10.3795      0.00000
    199      10.7069      0.00000
    200      10.9685      0.00000
    201      11.0606      0.00000
```

The mean potential at the atoms differs from the perfect cell's so that +0.130 eV is added to each, and the perfect cell's highest filled level, 4.042 eV, is taken away. The shares are from VASP's projections on the atoms.

| Spin | Band | Level (eV) | Filling | Atoms spanned | Largest shares |
|---|---|---|---|---|---|
| up | 195 | 0.18 | 1.00 | 5.4 | Sn71 39%, O26 14%, O38 8% |
| up | 196 | 0.51 | 1.00 | 5.2 | Sn70 37%, O43 21%, O44 4% |
| up | 197 | 5.44 | 0.00 | 1.9 | Sn70 71%, O65 5%, O59 3% |
| down | 195 | 0.48 | 1.00 | 4.5 | Sn70 40%, O43 23%, O65 4% |
| down | 196 | 1.47 | 0.00 | 3.3 | Sn71 51%, O26 15%, O38 9% |

VASP's potentials at the atoms were these, in eV.

```
       1 -29.8106       2 -30.4370       3 -30.1529       4 -30.0591       5 -29.9204
       6 -30.3606       7 -29.3850       8 -30.5389       9 -30.3953      10 -30.0889
      11 -30.4182      12 -30.1091      13 -30.4528      14 -30.1158      15 -30.0399
      16 -29.9373      17 -30.4319      18 -30.2437      19 -30.3990      20 -30.3442
      21 -30.2773      22 -30.2002      23 -30.4910      24 -74.3544      25 -75.2094
      26 -73.5554      27 -74.4000      28 -73.9211      29 -74.3068      30 -74.2474
      31 -73.9257      32 -75.2358      33 -74.2359      34 -75.4829      35 -73.6920
      36 -74.4202      37 -74.3426      38 -75.1150      39 -74.1814      40 -75.5341
      41 -75.0524      42 -74.2391      43 -72.7232      44 -73.6999      45 -74.3243
      46 -75.0421      47 -74.1331      48 -75.1984      49 -73.9966      50 -74.4266
      51 -74.4140      52 -74.1794      53 -74.3660      54 -74.2442      55 -75.4001
      56 -74.6520      57 -74.4145      58 -74.3178      59 -74.7515      60 -74.2863
      61 -75.4637      62 -75.4356      63 -73.9767      64 -74.2241      65 -74.3148
      66 -39.2890      67 -39.5785      68 -39.3147      69 -39.2632      70-106.5901
      71-107.6868
```

The point-charge model gives +0.432 eV for the images. Beyond 4.32 Å the 31 far atoms' potentials differ from the model's by +0.186 V, with a scatter of 0.214 V. So E_corr = 0.432 − (−2)(0.186) = +0.804 eV.

E_defect − E_perfect = −696.8910 − (−720.8383) = 23.947 eV.

With the second sampling of k the same atoms gave this.

```
   1 F= -.69681238E+03 E0= -.69681238E+03  d E =-.144792E-27  mag=     1.0000
```

There the difference is −696.8124 − (−720.7272) = 23.915 eV. The error bar is √(0.033² + 0.428² + 0.002²), which is rounded to 0.43 eV.

Against the pure elements, with E_F = 0, E_f = 23.947 + (0.804) + (−7.321) + (−2)(3.495) = 10.44 ± 0.43 eV. It becomes 10.44 + (−2.72) = 7.72 eV when O-rich and 10.44 + (−1.36) = 9.08 eV when O-poor.

##### Charge −3

VASP printed this energy after each step of the relaxation, in eV, and then these last iterations.

```
   1 F= -.68649730E+03 E0= -.68649730E+03  d E =-.141972E-35
   1 F= -.68974230E+03 E0= -.68974230E+03  d E =-.689742E+03
   2 F= -.69090389E+03 E0= -.69090389E+03  d E =-.690904E+03
   3 F= -.69148255E+03 E0= -.69148255E+03  d E =-.691483E+03
   4 F= -.69136001E+03 E0= -.69136001E+03  d E =-.691360E+03
   5 F= -.69178092E+03 E0= -.69178092E+03  d E =-.691781E+03
   6 F= -.69145649E+03 E0= -.69145649E+03  d E =-.691456E+03
   7 F= -.69189215E+03 E0= -.69189215E+03  d E =-.691892E+03
   8 F= -.69186233E+03 E0= -.69186233E+03  d E =-.691862E+03
   9 F= -.69193689E+03 E0= -.69193689E+03  d E =-.691937E+03
  10 F= -.69193355E+03 E0= -.69193355E+03  d E =-.691934E+03
  11 F= -.69194779E+03 E0= -.69194779E+03  d E =-.691948E+03
  12 F= -.69194099E+03 E0= -.69194099E+03  d E =-.691941E+03
  13 F= -.69195514E+03 E0= -.69195514E+03  d E =-.691955E+03
  14 F= -.69193408E+03 E0= -.69193408E+03  d E =-.691934E+03
  15 F= -.69196771E+03 E0= -.69196771E+03  d E =-.691968E+03
  16 F= -.69196653E+03 E0= -.69196653E+03  d E =-.691967E+03
  17 F= -.69196820E+03 E0= -.69196820E+03  d E =-.691968E+03
  18 F= -.69196591E+03 E0= -.69196591E+03  d E =-.691966E+03
  19 F= -.69197068E+03 E0= -.69197068E+03  d E =-.691971E+03
  20 F= -.69196236E+03 E0= -.69196236E+03  d E =-.691962E+03
  21 F= -.69197225E+03 E0= -.69197225E+03  d E =-.691972E+03
  22 F= -.69195716E+03 E0= -.69195716E+03  d E =-.691957E+03
   1 F= -.69195714E+03 E0= -.69195714E+03  d E =-.185861E-19
   1 F= -.69197223E+03 E0= -.69197223E+03  d E =-.489808E-26

       N       E                     dE             d eps       ncg     rms          rms(c)
...
DAV:   4    -0.691977371575E+03   -0.24256E-01   -0.35112E-01   472   0.168E+00    0.798E-01
DAV:   5    -0.691972689482E+03    0.46821E-02   -0.49899E-02   536   0.754E-01    0.390E-01
DAV:   6    -0.691972809414E+03   -0.11993E-03   -0.95680E-03   504   0.292E-01    0.234E-01
DAV:   7    -0.691972121042E+03    0.68837E-03   -0.37943E-03   544   0.311E-01    0.703E-02
DAV:   8    -0.691972285212E+03   -0.16417E-03   -0.22071E-03   440   0.131E-01    0.591E-02
DAV:   9    -0.691972229708E+03    0.55504E-04   -0.19381E-04   232   0.603E-02
   1 F= -.69197223E+03 E0= -.69197223E+03  d E =-.489808E-26

  free  energy   TOTEN  =      -691.97222971 eV
  energy  without entropy=     -691.97222971  energy(sigma->0) =     -691.97222971
```

At this charge every ion could keep its nominal one. It started from the perfect crystal's positions, slightly shaken. In 25 steps F fell by 5.47 eV, E0 ended at −691.9722 eV, and the largest force ended at 0.149 eV/Å. Its electrons are even in number, and this run had no unpaired spins. The relaxation and the second sampling of k took 13 min of wall time on 16 CPU cores.

Its atoms are B 1 to 23, O 24 to 65, Sr 66 to 69 and Sn 70 to 71. These are the relaxed atoms nearest to the defect, and any others that moved far.

| Atom | From the defect (Å) | Offset x, y, z (Å) | Moved (Å) |
|---|---|---|---|
| O26 | 1.63 | 0.03 0.76 1.44 | 0.23 |
| O27 | 1.68 | 1.55 −0.01 −0.64 | 0.16 |
| O53 | 1.72 | −1.01 0.93 −1.04 | 0.19 |
| O43 | 1.75 | −0.50 −1.67 −0.16 | 0.35 |
| Sn71 | 2.42 | 0.83 2.26 0.23 | 0.83 |
| B1 | 2.55 | 0.87 0.27 2.39 | 0.07 |
| B10 | 2.58 | 1.54 −0.39 −2.03 | 0.07 |
| B15 | 2.61 | 2.56 −0.34 0.31 | 0.10 |
| B19 | 2.64 | −0.41 1.24 −2.29 | 0.06 |
| B7 | 2.68 | −1.68 −2.02 0.50 | 0.11 |
| B16 | 2.70 | −2.06 1.69 −0.42 | 0.10 |
| O46 | 2.74 | 1.99 −0.70 1.74 | 0.06 |
| O30 | 2.78 | 0.37 0.12 −2.75 | 0.06 |
| O31 | 3.03 | −2.83 0.93 0.53 | 0.08 |
| O35 | 3.94 | −1.79 −3.45 0.63 | 0.37 |

VASP's levels round the last filled one were these, in eV.

```
 k-point     1 :       0.2300   -0.1880    0.2080
  band No.  band energies     occupation
    191       2.8297      2.00000
    192       3.0431      2.00000
    193       3.3581      2.00000
    194       3.5794      2.00000
    195       4.3263      2.00000
    196       4.5878      2.00000
    197       9.3128      0.00000
    198       9.9540      0.00000
    199      10.2747      0.00000
    200      10.3847      0.00000
    201      10.8824      0.00000
    202      11.0421      0.00000
```

The mean potential at the atoms differs from the perfect cell's so that +0.107 eV is added to each, and the perfect cell's highest filled level, 4.042 eV, is taken away. The shares are from VASP's projections on the atoms.

| Band | Level (eV) | Filling | Atoms spanned | Largest shares |
|---|---|---|---|---|
| 195 | 0.39 | 1.00 | 7 | Sn70 30%, O43 18%, Sn71 11% |
| 196 | 0.65 | 1.00 | 6.3 | Sn71 34%, O26 15%, Sn70 10% |
| 197 | 5.38 | 0.00 | 2 | Sn70 69%, O65 6%, O59 3% |

VASP's potentials at the atoms were these, in eV.

```
       1 -29.5970       2 -30.4920       3 -30.1973       4 -30.1552       5 -29.9680
       6 -30.5137       7 -29.5053       8 -30.6672       9 -30.4737      10 -29.9516
      11 -30.4798      12 -30.2775      13 -30.4659      14 -30.2621      15 -29.9097
      16 -29.7597      17 -30.4602      18 -30.2513      19 -30.0295      20 -30.2654
      21 -30.4081      22 -30.3009      23 -30.6440      24 -74.3317      25 -75.3499
      26 -72.6894      27 -73.8607      28 -73.9609      29 -74.3093      30 -74.0595
      31 -73.8958      32 -75.3186      33 -74.1718      34 -75.3030      35 -73.7336
      36 -74.5432      37 -74.3774      38 -74.4896      39 -74.3093      40 -75.5924
      41 -75.1576      42 -74.3006      43 -72.8185      44 -73.7873      45 -74.4831
      46 -74.9507      47 -74.2746      48 -75.2930      49 -74.0818      50 -74.5092
      51 -74.5580      52 -74.1253      53 -73.7225      54 -74.2211      55 -75.5296
      56 -74.3725      57 -74.3970      58 -74.4943      59 -74.8258      60 -74.3211
      61 -75.4883      62 -75.4764      63 -73.9698      64 -74.2779      65 -74.3815
      66 -39.3140      67 -39.6814      68 -39.4715      69 -39.3683      70-106.7122
      71-106.4434
```

The point-charge model gives +0.973 eV for the images. Beyond 4.32 Å the 32 far atoms' potentials differ from the model's by +0.256 V, with a scatter of 0.275 V. So E_corr = 0.973 − (−3)(0.256) = +1.739 eV.

E_defect − E_perfect = −691.9722 − (−720.8383) = 28.866 eV.

With the second sampling of k the same atoms gave this.

```
   1 F= -.69189569E+03 E0= -.69189569E+03  d E =-.313049E-43
```

There the difference is −691.8957 − (−720.7272) = 28.831 eV. The error bar is √(0.035² + 0.826² + 0.006²), which is rounded to 0.83 eV.

Against the pure elements, with E_F = 0, E_f = 28.866 + (1.739) + (−7.321) + (−3)(3.495) = 12.80 ± 0.83 eV. It becomes 12.80 + (−2.72) = 10.08 eV when O-rich and 12.80 + (−1.36) = 11.44 eV when O-poor.

##### Its transition levels

Its lowest states cross where E_F = (7.59 − (6.80))/1 = 0.79 eV, from +1 to 0, E_F = (8.76 − (7.59))/1 = 1.18 eV, from 0 to −1, E_F = (10.44 − (8.76))/1 = 1.68 eV, from −1 to −2 and E_F = (12.80 − (10.44))/1 = 2.36 eV, from −2 to −3.

#### The B interstitial, from void 5

##### Charge +3

VASP printed this energy after each step of the relaxation, in eV, and then these last iterations.

```
   1 F= -.74072786E+03 E0= -.74072786E+03  d E =-.354860E-15
   1 F= -.74226905E+03 E0= -.74226905E+03  d E =-.742269E+03
   2 F= -.74168666E+03 E0= -.74168666E+03  d E =-.741687E+03
   3 F= -.74272017E+03 E0= -.74272017E+03  d E =-.742720E+03
   4 F= -.74286977E+03 E0= -.74286977E+03  d E =-.742870E+03
   5 F= -.74286640E+03 E0= -.74286640E+03  d E =-.742866E+03
   6 F= -.74273149E+03 E0= -.74273149E+03  d E =-.742731E+03
   7 F= -.74324543E+03 E0= -.74324543E+03  d E =-.743245E+03
   8 F= -.74349618E+03 E0= -.74349618E+03  d E =-.743496E+03
   9 F= -.74273197E+03 E0= -.74273197E+03  d E =-.742732E+03
  10 F= -.74331024E+03 E0= -.74331024E+03  d E =-.743310E+03
  11 F= -.74365182E+03 E0= -.74365182E+03  d E =-.743652E+03
  12 F= -.74355747E+03 E0= -.74355747E+03  d E =-.743557E+03
  13 F= -.74371963E+03 E0= -.74371963E+03  d E =-.743720E+03
  14 F= -.74364852E+03 E0= -.74364852E+03  d E =-.743649E+03
  15 F= -.74372515E+03 E0= -.74372515E+03  d E =-.743725E+03
  16 F= -.74372122E+03 E0= -.74372122E+03  d E =-.743721E+03
  17 F= -.74372948E+03 E0= -.74372948E+03  d E =-.743729E+03
  18 F= -.74371921E+03 E0= -.74371921E+03  d E =-.743719E+03
  19 F= -.74372937E+03 E0= -.74372937E+03  d E =-.743729E+03
  20 F= -.74370059E+03 E0= -.74370059E+03  d E =-.743701E+03
  21 F= -.74374685E+03 E0= -.74374685E+03  d E =-.743747E+03
  22 F= -.74372161E+03 E0= -.74372161E+03  d E =-.743722E+03
  23 F= -.74375283E+03 E0= -.74375283E+03  d E =-.743753E+03
  24 F= -.74374363E+03 E0= -.74374363E+03  d E =-.743744E+03
  25 F= -.74375310E+03 E0= -.74375310E+03  d E =-.743753E+03
  26 F= -.74373582E+03 E0= -.74373582E+03  d E =-.743736E+03
  27 F= -.74375458E+03 E0= -.74375458E+03  d E =-.743755E+03
  28 F= -.74373253E+03 E0= -.74373253E+03  d E =-.743733E+03
  29 F= -.74375585E+03 E0= -.74375585E+03  d E =-.743756E+03
  30 F= -.74375416E+03 E0= -.74375416E+03  d E =-.743754E+03
   1 F= -.74375414E+03 E0= -.74375414E+03  d E =-.970224E-14

       N       E                     dE             d eps       ncg     rms          rms(c)
DAV:   1    -0.743754164519E+03   -0.74375E+03   -0.41647E-04   304   0.934E-02    0.289E-02
DAV:   2    -0.743754143049E+03    0.21470E-04   -0.10615E-04   232   0.471E-02    0.189E-02
DAV:   3    -0.743754146612E+03   -0.35634E-05   -0.23278E-04   248   0.577E-02    0.156E-02
DAV:   4    -0.743754141075E+03    0.55374E-05   -0.42571E-05   232   0.342E-02
   1 F= -.74375414E+03 E0= -.74375414E+03  d E =-.970224E-14

  free  energy   TOTEN  =      -743.75414107 eV
  energy  without entropy=     -743.75414107  energy(sigma->0) =     -743.75414107
```

At this charge every ion could keep its nominal one. It started from PET-MAD's structure, slightly shaken. In 32 steps F fell by 3.03 eV, E0 ended at −743.7541 eV, and the largest force ended at 0.111 eV/Å. Its electrons are even in number, and this run had no unpaired spins. The relaxation and the second sampling of k took 17 min of wall time on 16 CPU cores.

Its atoms are B 1 to 25, O 26 to 67, Sr 68 to 71 and Sn 72 to 73. These are the relaxed atoms nearest to the defect, and any others that moved far.

| Atom | From the defect (Å) | Offset x, y, z (Å) | Moved (Å) |
|---|---|---|---|
| B25 (the defect's) | 0.00 | 0.00 0.00 0.00 |  |
| O65 | 1.46 | 0.90 0.59 −0.99 | 0.26 |
| O66 | 1.48 | −0.89 0.94 0.71 | 0.37 |
| O40 | 1.53 | −0.40 −1.09 −1.00 | 0.21 |
| B21 | 2.18 | 0.52 −0.48 −2.06 | 0.07 |
| Sn73 | 2.31 | 0.89 −1.15 1.79 | 0.95 |
| B23 | 2.58 | 0.98 2.15 −1.03 | 0.13 |
| O50 | 2.68 | 0.87 2.50 0.41 | 0.09 |
| B22 | 2.69 | −0.52 2.47 0.94 | 0.08 |
| O58 | 2.80 | −2.18 −0.93 1.50 | 0.14 |
| B19 | 2.82 | −2.29 0.43 1.59 | 0.10 |
| Sr69 | 2.98 | −2.45 0.72 −1.54 | 0.20 |
| B20 | 3.00 | −1.09 −2.50 −1.24 | 0.08 |
| O46 | 3.05 | 2.73 1.00 0.91 | 0.05 |

These pairs are much closer than any of their kind in the perfect crystal: Sn–B at 2.31 Å.

VASP's levels round the last filled one were these, in eV.

```
 k-point     1 :       0.2300   -0.1880    0.2080
  band No.  band energies     occupation
    191       2.9763      2.00000
    192       3.0144      2.00000
    193       3.0793      2.00000
    194       3.1649      2.00000
    195       3.3909      2.00000
    196       4.1298      2.00000
    197       7.7992      0.00000
    198       9.4721      0.00000
    199       9.6657      0.00000
    200      10.1995      0.00000
    201      10.4626      0.00000
    202      10.9998      0.00000
```

The mean potential at the atoms differs from the perfect cell's so that −0.037 eV is added to each, and the perfect cell's highest filled level, 4.042 eV, is taken away. The shares are from VASP's projections on the atoms.

| Band | Level (eV) | Filling | Atoms spanned | Largest shares |
|---|---|---|---|---|
| 196 | 0.05 | 1.00 | 4.9 | Sn72 42%, O61 8%, O45 7% |
| 197 | 3.72 | 0.00 | 4.3 | Sn73 42%, B25 20%, O41 8% |

VASP's potentials at the atoms were these, in eV.

```
       1 -29.9403       2 -29.9513       3 -29.4552       4 -29.6949       5 -29.9075
       6 -30.0134       7 -29.6909       8 -30.0288       9 -29.6900      10 -30.2123
      11 -29.6434      12 -29.8327      13 -29.5416      14 -29.8236      15 -30.0826
      16 -30.2527      17 -29.3790      18 -29.9858      19 -30.0497      20 -30.2844
      21 -30.5545      22 -30.3569      23 -29.9974      24 -30.1049      25 -31.1179
      26 -74.0265      27 -74.8847      28 -74.7419      29 -75.1062      30 -73.9003
      31 -73.8760      32 -73.9493      33 -73.5764      34 -75.1948      35 -73.6409
      36 -74.8329      37 -73.9222      38 -73.8520      39 -73.7482      40 -75.6706
      41 -74.7904      42 -74.8646      43 -74.9428      44 -73.6185      45 -74.3516
      46 -73.6877      47 -73.7961      48 -75.0951      49 -73.9038      50 -75.2738
      51 -73.3236      52 -74.0849      53 -73.9293      54 -74.8145      55 -75.0575
      56 -73.8659      57 -75.2699      58 -73.6587      59 -74.2064      60 -74.3921
      61 -74.2105      62 -73.6296      63 -75.3281      64 -75.0780      65 -75.5976
      66 -75.3477      67 -74.1151      68 -38.3772      69 -38.5594      70 -38.7157
      71 -38.6553      72-106.4206      73-107.7195
```

The point-charge model gives +0.973 eV for the images. Beyond 4.32 Å the 30 far atoms' potentials differ from the model's by −0.067 V, with a scatter of 0.299 V. So E_corr = 0.973 − (+3)(−0.067) = +1.172 eV.

E_defect − E_perfect = −743.7541 − (−720.8383) = −22.916 eV.

With the second sampling of k the same atoms gave this.

```
   1 F= -.74368791E+03 E0= -.74368791E+03  d E =-.470708E-32
```

There the difference is −743.6879 − (−720.7272) = −22.961 eV. The error bar is √(0.045² + 0.896² + 0.008²), which is rounded to 0.90 eV.

Against the pure elements, with E_F = 0, E_f = −22.916 + (1.172) − (−7.321) + (+3)(3.495) = −3.94 ± 0.90 eV. It becomes −3.94 − (−2.72) = −1.21 eV when O-rich and −3.94 − (−1.36) = −2.58 eV when O-poor.

##### Charge +2

VASP printed this energy after each step of the relaxation, in eV, and then these last iterations.

```
   1 F= -.73484032E+03 E0= -.73484032E+03  d E =-.103450E-16  mag=     1.0000
   1 F= -.73565578E+03 E0= -.73565578E+03  d E =-.735656E+03  mag=     1.0000
   2 F= -.73581514E+03 E0= -.73581514E+03  d E =-.735815E+03  mag=     1.0000
   3 F= -.73462317E+03 E0= -.73462317E+03  d E =-.734623E+03  mag=     1.0000
   4 F= -.73622168E+03 E0= -.73622168E+03  d E =-.736222E+03  mag=     1.0000
   5 F= -.73604456E+03 E0= -.73604456E+03  d E =-.736045E+03  mag=     1.0000
   6 F= -.73629434E+03 E0= -.73629434E+03  d E =-.736294E+03  mag=     1.0000
   7 F= -.73616990E+03 E0= -.73616990E+03  d E =-.736170E+03  mag=     1.0000
   8 F= -.73635099E+03 E0= -.73635099E+03  d E =-.736351E+03  mag=     1.0000
   9 F= -.73626104E+03 E0= -.73626104E+03  d E =-.736261E+03  mag=     1.0000
  10 F= -.73640094E+03 E0= -.73640094E+03  d E =-.736401E+03  mag=     1.0000
  11 F= -.73636263E+03 E0= -.73636263E+03  d E =-.736363E+03  mag=     1.0000
  12 F= -.73642332E+03 E0= -.73642332E+03  d E =-.736423E+03  mag=     1.0000
  13 F= -.73640131E+03 E0= -.73640131E+03  d E =-.736401E+03  mag=     1.0000
  14 F= -.73644045E+03 E0= -.73644045E+03  d E =-.736440E+03  mag=     1.0000
  15 F= -.73646979E+03 E0= -.73646979E+03  d E =-.736470E+03  mag=     1.0000
  16 F= -.73652661E+03 E0= -.73652661E+03  d E =-.736527E+03  mag=     1.0000
  17 F= -.73613538E+03 E0= -.73613538E+03  d E =-.736135E+03  mag=     1.0000
  18 F= -.73654170E+03 E0= -.73654170E+03  d E =-.736542E+03  mag=     1.0000
  19 F= -.73655879E+03 E0= -.73655879E+03  d E =-.736559E+03  mag=     1.0000
  20 F= -.73658482E+03 E0= -.73658482E+03  d E =-.736585E+03  mag=     1.0000
  21 F= -.73660370E+03 E0= -.73660370E+03  d E =-.736604E+03  mag=     1.0000
  22 F= -.73661086E+03 E0= -.73661086E+03  d E =-.736611E+03  mag=     1.0000
  23 F= -.73663742E+03 E0= -.73663742E+03  d E =-.736637E+03  mag=     1.0000
  24 F= -.73662607E+03 E0= -.73662607E+03  d E =-.736626E+03  mag=     1.0000
  25 F= -.73668229E+03 E0= -.73668229E+03  d E =-.736682E+03  mag=     1.0000
  26 F= -.73664831E+03 E0= -.73664831E+03  d E =-.736648E+03  mag=     1.0000
  27 F= -.73672862E+03 E0= -.73672862E+03  d E =-.736729E+03  mag=     1.0000
  28 F= -.73669951E+03 E0= -.73669951E+03  d E =-.736700E+03  mag=     1.0000
  29 F= -.73674391E+03 E0= -.73674391E+03  d E =-.736744E+03  mag=     1.0000
  30 F= -.73673319E+03 E0= -.73673319E+03  d E =-.736733E+03  mag=     1.0000
  31 F= -.73675151E+03 E0= -.73675151E+03  d E =-.736752E+03  mag=     1.0000
  32 F= -.73673193E+03 E0= -.73673193E+03  d E =-.736732E+03  mag=     1.0000
  33 F= -.73675527E+03 E0= -.73675527E+03  d E =-.736755E+03  mag=     1.0000
  34 F= -.73673272E+03 E0= -.73673272E+03  d E =-.736733E+03  mag=     1.0000
  35 F= -.73675732E+03 E0= -.73675732E+03  d E =-.736757E+03  mag=     1.0000
  36 F= -.73675406E+03 E0= -.73675406E+03  d E =-.736754E+03  mag=     1.0000
  37 F= -.73675783E+03 E0= -.73675783E+03  d E =-.736758E+03  mag=     1.0000
  38 F= -.73675326E+03 E0= -.73675326E+03  d E =-.736753E+03  mag=     1.0000
  39 F= -.73675879E+03 E0= -.73675879E+03  d E =-.736759E+03  mag=     1.0000
  40 F= -.73675374E+03 E0= -.73675374E+03  d E =-.736754E+03  mag=     1.0000
   1 F= -.73675371E+03 E0= -.73675371E+03  d E =-.120956E-23  mag=     1.0000

       N       E                     dE             d eps       ncg     rms          rms(c)
DAV:   1    -0.736753720672E+03   -0.73675E+03   -0.24973E-04   456   0.680E-02    0.226E-02
DAV:   2    -0.736753709495E+03    0.11177E-04   -0.65993E-05   448   0.383E-02    0.145E-02
DAV:   3    -0.736753711047E+03   -0.15519E-05   -0.12089E-04   448   0.438E-02    0.111E-02
DAV:   4    -0.736753708234E+03    0.28127E-05   -0.23049E-05   448   0.272E-02
   1 F= -.73675371E+03 E0= -.73675371E+03  d E =-.120956E-23  mag=     1.0000

  free  energy   TOTEN  =      -736.75370823 eV
  energy  without entropy=     -736.75370823  energy(sigma->0) =     -736.75370823
```

It has 1 electron more than the nominal charges would give. It started from PET-MAD's structure, with the bonds round one or two ions bent to hold the extra charge, slightly shaken. In 42 steps F fell by 1.91 eV, E0 ended at −736.7537 eV, and the largest force ended at 0.120 eV/Å. The cell's moment is 1.00 μB. The relaxation and the second sampling of k took 35 min of wall time on 16 CPU cores.

Its atoms are B 1 to 25, O 26 to 67, Sr 68 to 71 and Sn 72 to 73. These are the relaxed atoms nearest to the defect, and any others that moved far or hold much spin, with the moments that VASP found in their spheres.

| Atom | From the defect (Å) | Offset x, y, z (Å) | Moved (Å) | Moment (μB) |
|---|---|---|---|---|
| B25 (the defect's) | 0.00 | 0.00 0.00 0.00 |  | 0.20 |
| O65 | 1.49 | 0.90 0.61 −1.01 | 0.27 | 0.01 |
| O66 | 1.51 | −0.93 0.97 0.69 | 0.39 | 0.03 |
| O40 | 1.56 | −0.42 −1.07 −1.05 | 0.23 | 0.03 |
| B21 | 2.19 | 0.54 −0.45 −2.07 | 0.10 | 0.00 |
| Sn73 | 2.24 | 0.98 −1.09 1.69 | 0.88 | 0.35 |
| B23 | 2.58 | 0.99 2.15 −1.04 | 0.10 | 0.00 |
| O50 | 2.68 | 0.90 2.49 0.42 | 0.04 | 0.00 |
| B22 | 2.69 | −0.49 2.48 0.94 | 0.09 | 0.00 |
| O58 | 2.76 | −2.12 −0.95 1.50 | 0.14 | 0.00 |
| B19 | 2.78 | −2.25 0.43 1.57 | 0.13 | 0.00 |
| Sr69 | 2.96 | −2.40 0.77 −1.56 | 0.20 | 0.00 |
| B20 | 2.97 | −1.06 −2.48 −1.24 | 0.09 | 0.00 |
| O46 | 3.08 | 2.76 1.00 0.92 | 0.08 | 0.00 |

These pairs are much closer than any of their kind in the perfect crystal: Sn–B at 2.24 Å.

VASP's levels round the last filled one were these, in eV.

```
 spin component 1
 k-point     1 :       0.2300   -0.1880    0.2080
  band No.  band energies     occupation
    192       2.9717      1.00000
    193       3.0546      1.00000
    194       3.0996      1.00000
    195       3.2516      1.00000
    196       4.0791      1.00000
    197       6.3237      1.00000
    198       9.1821      0.00000
    199       9.5329      0.00000
    200       9.8898      0.00000
    201      10.3244      0.00000
    202      10.8441      0.00000
    203      11.1860      0.00000
 spin component 2
 k-point     1 :       0.2300   -0.1880    0.2080
  band No.  band energies     occupation
    191       2.9457      1.00000
    192       2.9928      1.00000
    193       3.0719      1.00000
    194       3.1089      1.00000
    195       3.4553      1.00000
    196       4.0906      1.00000
    197       7.7134      0.00000
    198       9.4507      0.00000
    199       9.5864      0.00000
    200      10.1081      0.00000
    201      10.3919      0.00000
    202      10.8735      0.00000
```

The mean potential at the atoms differs from the perfect cell's so that −0.062 eV is added to each, and the perfect cell's highest filled level, 4.042 eV, is taken away. The shares are from VASP's projections on the atoms.

| Spin | Band | Level (eV) | Filling | Atoms spanned | Largest shares |
|---|---|---|---|---|---|
| up | 197 | 2.22 | 1.00 | 4.2 | Sn73 43%, B25 17%, O54 9% |
| up | 198 | 5.08 | 0.00 | 2.8 | Sn73 59%, O28 7%, B25 4% |
| down | 196 | −0.01 | 1.00 | 5.2 | Sn72 41%, O45 7%, O61 7% |
| down | 197 | 3.61 | 0.00 | 3.6 | Sn73 48%, B25 18%, O54 7% |

VASP's potentials at the atoms were these, in eV.

```
       1 -29.8291       2 -29.9929       3 -29.5552       4 -29.8127       5 -29.7576
       6 -29.8859       7 -29.7555       8 -30.0437       9 -29.7802      10 -30.1813
      11 -29.7528      12 -29.8636      13 -29.6100      14 -29.9465      15 -29.7903
      16 -30.0652      17 -29.4963      18 -30.0219      19 -30.0483      20 -30.3673
      21 -30.5576      22 -30.3722      23 -30.0653      24 -30.0802      25 -30.3003
      26 -74.0010      27 -74.8789      28 -74.3286      29 -75.1150      30 -73.6201
      31 -73.9956      32 -74.0573      33 -73.6738      34 -75.2450      35 -73.7653
      36 -74.8904      37 -73.7896      38 -73.8904      39 -73.7884      40 -75.6133
      41 -74.0002      42 -74.9139      43 -74.9169      44 -73.8104      45 -74.3745
      46 -73.7975      47 -73.8788      48 -74.9947      49 -73.8721      50 -75.2937
      51 -73.4259      52 -74.1524      53 -73.9485      54 -74.1479      55 -75.1301
      56 -73.9030      57 -75.1699      58 -73.6764      59 -74.2269      60 -74.1615
      61 -74.2996      62 -73.7322      63 -75.3020      64 -75.0379      65 -75.5537
      66 -75.3260      67 -74.0818      68 -38.4798      69 -38.6866      70 -38.6431
      71 -38.8803      72-106.5522      73-106.6700
```

The point-charge model gives +0.432 eV for the images. Beyond 4.32 Å the 31 far atoms' potentials differ from the model's by −0.099 V, with a scatter of 0.184 V. So E_corr = 0.432 − (+2)(−0.099) = +0.630 eV.

E_defect − E_perfect = −736.7537 − (−720.8383) = −15.915 eV.

With the second sampling of k the same atoms gave this.

```
   1 F= -.73666565E+03 E0= -.73666565E+03  d E =-.425394E-26  mag=     1.0000
```

There the difference is −736.6657 − (−720.7272) = −15.938 eV. The error bar is √(0.023² + 0.369² + 0.011²), which is rounded to 0.37 eV.

Against the pure elements, with E_F = 0, E_f = −15.915 + (0.630) − (−7.321) + (+2)(3.495) = −0.98 ± 0.37 eV. It becomes −0.98 − (−2.72) = 1.75 eV when O-rich and −0.98 − (−1.36) = 0.39 eV when O-poor.

##### Charge +1

VASP printed this energy after each step of the relaxation, in eV, and then these last iterations.

```
   1 F= -.72883614E+03 E0= -.72883614E+03  d E =-.201174E-12
   1 F= -.72910875E+03 E0= -.72910875E+03  d E =-.729109E+03
   2 F= -.72907696E+03 E0= -.72907696E+03  d E =-.729077E+03
   3 F= -.72936117E+03 E0= -.72936117E+03  d E =-.729361E+03
   4 F= -.72943024E+03 E0= -.72943024E+03  d E =-.729430E+03
   5 F= -.72926624E+03 E0= -.72926624E+03  d E =-.729266E+03
   6 F= -.72950008E+03 E0= -.72950008E+03  d E =-.729500E+03
   7 F= -.72947052E+03 E0= -.72947052E+03  d E =-.729471E+03
   8 F= -.72952749E+03 E0= -.72952749E+03  d E =-.729527E+03
   9 F= -.72950661E+03 E0= -.72950661E+03  d E =-.729507E+03
  10 F= -.72953972E+03 E0= -.72953972E+03  d E =-.729540E+03
  11 F= -.72953074E+03 E0= -.72953074E+03  d E =-.729531E+03
  12 F= -.72954067E+03 E0= -.72954067E+03  d E =-.729541E+03
  13 F= -.72952761E+03 E0= -.72952761E+03  d E =-.729528E+03
  14 F= -.72954198E+03 E0= -.72954198E+03  d E =-.729542E+03
  15 F= -.72951664E+03 E0= -.72951664E+03  d E =-.729517E+03
  16 F= -.72954512E+03 E0= -.72954512E+03  d E =-.729545E+03
  17 F= -.72953903E+03 E0= -.72953903E+03  d E =-.729539E+03
   1 F= -.72953900E+03 E0= -.72953900E+03  d E =-.549146E-36

       N       E                     dE             d eps       ncg     rms          rms(c)
DAV:   1    -0.729539008678E+03   -0.72954E+03   -0.26396E-04   248   0.806E-02    0.213E-02
DAV:   2    -0.729538999306E+03    0.93716E-05   -0.88152E-05   224   0.403E-02    0.163E-02
DAV:   3    -0.729538997464E+03    0.18424E-05   -0.12804E-04   224   0.501E-02    0.105E-02
DAV:   4    -0.729538995959E+03    0.15051E-05   -0.29845E-05   224   0.279E-02
   1 F= -.72953900E+03 E0= -.72953900E+03  d E =-.549146E-36

  free  energy   TOTEN  =      -729.53899596 eV
  energy  without entropy=     -729.53899596  energy(sigma->0) =     -729.53899596
```

It has 2 electrons more than the nominal charges would give. It started from PET-MAD's structure, slightly shaken. In 19 steps F fell by 0.70 eV, E0 ended at −729.5390 eV, and the largest force ended at 0.157 eV/Å. Its electrons are even in number, and this run had no unpaired spins. The relaxation and the second sampling of k took 13 min of wall time on 16 CPU cores.

Its atoms are B 1 to 25, O 26 to 67, Sr 68 to 71 and Sn 72 to 73. These are the relaxed atoms nearest to the defect, and any others that moved far.

| Atom | From the defect (Å) | Offset x, y, z (Å) | Moved (Å) |
|---|---|---|---|
| B25 (the defect's) | 0.00 | 0.00 0.00 0.00 |  |
| O40 | 1.42 | −0.57 −0.84 −1.00 | 0.18 |
| O65 | 1.44 | 0.69 0.88 −0.90 | 0.23 |
| B21 | 2.03 | 0.34 −0.12 −2.00 | 0.25 |
| Sn73 | 2.16 | 0.77 −0.62 1.92 | 0.84 |
| O66 | 2.25 | −1.28 1.46 1.14 | 0.16 |
| B23 | 2.70 | 0.75 2.47 −0.80 | 0.09 |
| O56 | 2.70 | 2.44 −1.14 −0.18 | 0.06 |
| B20 | 2.77 | −1.29 −2.21 −1.06 | 0.12 |
| O50 | 2.90 | 0.65 2.75 0.64 | 0.06 |
| O63 | 2.95 | 1.42 −0.99 −2.39 | 0.06 |
| O58 | 2.95 | −2.34 −0.58 1.70 | 0.12 |
| O59 | 3.06 | −0.38 0.48 −3.00 | 0.15 |
| O55 | 3.06 | −1.74 −2.50 0.31 | 0.01 |
| O41 | 4.67 | 1.78 0.05 4.31 | 0.30 |

These pairs are much closer than any of their kind in the perfect crystal: B–B at 2.03 Å and Sn–B at 2.16 Å.

VASP's levels round the last filled one were these, in eV.

```
 k-point     1 :       0.2300   -0.1880    0.2080
  band No.  band energies     occupation
    192       3.0340      2.00000
    193       3.0912      2.00000
    194       3.1669      2.00000
    195       3.3041      2.00000
    196       4.1928      2.00000
    197       6.4600      2.00000
    198       9.0829      0.00000
    199       9.5141      0.00000
    200       9.7618      0.00000
    201      10.1836      0.00000
    202      10.5548      0.00000
    203      10.9295      0.00000
```

The mean potential at the atoms differs from the perfect cell's so that −0.074 eV is added to each, and the perfect cell's highest filled level, 4.042 eV, is taken away. The shares are from VASP's projections on the atoms.

| Band | Level (eV) | Filling | Atoms spanned | Largest shares |
|---|---|---|---|---|
| 197 | 2.34 | 1.00 | 3.8 | Sn73 46%, B25 19%, O41 8% |
| 198 | 4.97 | 0.00 | 4.7 | Sn73 32%, B25 32%, O66 8% |

VASP's potentials at the atoms were these, in eV.

```
       1 -29.8198       2 -30.1919       3 -29.6446       4 -29.8510       5 -29.6533
       6 -29.8649       7 -29.7541       8 -30.0965       9 -29.8342      10 -30.1461
      11 -29.8893      12 -29.9518      13 -29.5857      14 -30.1242      15 -29.7831
      16 -29.8474      17 -29.5105      18 -30.0612      19 -29.5229      20 -30.5492
      21 -30.8307      22 -29.9043      23 -30.2620      24 -30.1328      25 -29.4990
      26 -73.9957      27 -74.8753      28 -74.1174      29 -75.1111      30 -73.5519
      31 -74.2325      32 -74.2317      33 -73.6654      34 -74.9780      35 -73.8948
      36 -75.0910      37 -73.6649      38 -73.8713      39 -73.8888      40 -76.2346
      41 -73.6351      42 -75.0206      43 -74.8987      44 -73.9079      45 -74.2956
      46 -73.8324      47 -73.9920      48 -74.9642      49 -73.6836      50 -75.1750
      51 -73.4904      52 -74.2988      53 -74.0686      54 -73.6900      55 -75.1460
      56 -73.9935      57 -75.2249      58 -73.3863      59 -74.4804      60 -74.1790
      61 -74.3689      62 -73.8524      63 -75.5831      64 -74.9180      65 -75.8467
      66 -73.9775      67 -73.7547      68 -38.6088      69 -38.9671      70 -38.7010
      71 -39.0996      72-106.5712      73-105.5943
```

The point-charge model gives +0.108 eV for the images. Beyond 4.32 Å the 30 far atoms' potentials differ from the model's by −0.124 V, with a scatter of 0.133 V. So E_corr = 0.108 − (+1)(−0.124) = +0.232 eV.

E_defect − E_perfect = −729.5390 − (−720.8383) = −8.701 eV.

With the second sampling of k the same atoms gave this.

```
   1 F= -.72944118E+03 E0= -.72944118E+03  d E =-.175968E-41
```

There the difference is −729.4412 − (−720.7272) = −8.714 eV. The error bar is √(0.013² + 0.133² + 0.012²), which is rounded to 0.14 eV.

Against the pure elements, with E_F = 0, E_f = −8.701 + (0.232) − (−7.321) + (+1)(3.495) = 2.35 ± 0.14 eV. It becomes 2.35 − (−2.72) = 5.07 eV when O-rich and 2.35 − (−1.36) = 3.71 eV when O-poor.

##### Its transition levels

Its lowest states cross where E_F = (−0.98 − (−3.94))/1 = 2.96 eV, from +3 to +2 and E_F = (2.35 − (−0.98))/1 = 3.32 eV, from +2 to +1.

#### The B-on-Sr antisite, on site Sr1

##### Charge +1

VASP printed this energy after each step of the relaxation, in eV, and then these last iterations.

```
   1 F= -.70325089E+03 E0= -.70325089E+03  d E =-.981202E-07
   1 F= -.70392259E+03 E0= -.70392259E+03  d E =-.703923E+03
   2 F= -.70455170E+03 E0= -.70455170E+03  d E =-.704552E+03
   3 F= -.70510069E+03 E0= -.70510069E+03  d E =-.705101E+03
   4 F= -.70570205E+03 E0= -.70570202E+03  d E =-.705702E+03
   5 F= -.70603025E+03 E0= -.70603014E+03  d E =-.706030E+03
   6 F= -.70662138E+03 E0= -.70662138E+03  d E =-.706621E+03
   7 F= -.70707328E+03 E0= -.70707328E+03  d E =-.707073E+03
   8 F= -.70719449E+03 E0= -.70719449E+03  d E =-.707194E+03
   9 F= -.70736997E+03 E0= -.70736997E+03  d E =-.707370E+03
  10 F= -.70790887E+03 E0= -.70790887E+03  d E =-.707909E+03
  11 F= -.70706108E+03 E0= -.70706108E+03  d E =-.707061E+03
  12 F= -.70877917E+03 E0= -.70877917E+03  d E =-.708779E+03
  13 F= -.70934838E+03 E0= -.70934838E+03  d E =-.709348E+03
  14 F= -.70898804E+03 E0= -.70898804E+03  d E =-.708988E+03
  15 F= -.70986162E+03 E0= -.70986162E+03  d E =-.709862E+03
  16 F= -.71011453E+03 E0= -.71011453E+03  d E =-.710115E+03
  17 F= -.70972837E+03 E0= -.70972837E+03  d E =-.709728E+03
  18 F= -.71067201E+03 E0= -.71067201E+03  d E =-.710672E+03
  19 F= -.71098406E+03 E0= -.71098406E+03  d E =-.710984E+03
  20 F= -.71105389E+03 E0= -.71105389E+03  d E =-.711054E+03
  21 F= -.71117839E+03 E0= -.71117839E+03  d E =-.711178E+03
  22 F= -.71045569E+03 E0= -.71045569E+03  d E =-.710456E+03
  23 F= -.71166965E+03 E0= -.71166965E+03  d E =-.711670E+03
  24 F= -.71172996E+03 E0= -.71172996E+03  d E =-.711730E+03
  25 F= -.71181155E+03 E0= -.71181155E+03  d E =-.711812E+03
  26 F= -.71187067E+03 E0= -.71187067E+03  d E =-.711871E+03
  27 F= -.71186009E+03 E0= -.71186009E+03  d E =-.711860E+03
  28 F= -.71193699E+03 E0= -.71193699E+03  d E =-.711937E+03
  29 F= -.71184358E+03 E0= -.71184358E+03  d E =-.711844E+03
  30 F= -.71206363E+03 E0= -.71206363E+03  d E =-.712064E+03
  31 F= -.71190791E+03 E0= -.71190791E+03  d E =-.711908E+03
  32 F= -.71209527E+03 E0= -.71209527E+03  d E =-.712095E+03
  33 F= -.71205618E+03 E0= -.71205618E+03  d E =-.712056E+03
  34 F= -.71211219E+03 E0= -.71211219E+03  d E =-.712112E+03
  35 F= -.71209725E+03 E0= -.71209725E+03  d E =-.712097E+03
  36 F= -.71211609E+03 E0= -.71211609E+03  d E =-.712116E+03
  37 F= -.71209346E+03 E0= -.71209346E+03  d E =-.712093E+03
  38 F= -.71212077E+03 E0= -.71212077E+03  d E =-.712121E+03
  39 F= -.71211565E+03 E0= -.71211565E+03  d E =-.712116E+03
  40 F= -.71212229E+03 E0= -.71212229E+03  d E =-.712122E+03
  41 F= -.71211006E+03 E0= -.71211006E+03  d E =-.712110E+03
  42 F= -.71212426E+03 E0= -.71212426E+03  d E =-.712124E+03
  43 F= -.71210471E+03 E0= -.71210471E+03  d E =-.712105E+03
  44 F= -.71212606E+03 E0= -.71212606E+03  d E =-.712126E+03
  45 F= -.71211283E+03 E0= -.71211283E+03  d E =-.712113E+03
   1 F= -.71211283E+03 E0= -.71211283E+03  d E =-.112002E-45

       N       E                     dE             d eps       ncg     rms          rms(c)
DAV:   1    -0.712112833857E+03   -0.71211E+03   -0.93660E-05   216   0.461E-02    0.127E-02
DAV:   2    -0.712112830034E+03    0.38228E-05   -0.29249E-05   216   0.244E-02    0.955E-03
DAV:   3    -0.712112830446E+03   -0.41174E-06   -0.50833E-05   216   0.308E-02    0.685E-03
DAV:   4    -0.712112829311E+03    0.11350E-05   -0.11114E-05   216   0.183E-02
   1 F= -.71211283E+03 E0= -.71211283E+03  d E =-.112002E-45

  free  energy   TOTEN  =      -712.11282931 eV
  energy  without entropy=     -712.11282931  energy(sigma->0) =     -712.11282931
```

At this charge every ion could keep its nominal one. It started from the perfect crystal's positions, slightly shaken. In 47 steps F fell by 8.86 eV, E0 ended at −712.1128 eV, and the largest force ended at 0.266 eV/Å. Its electrons are even in number, and this run had no unpaired spins. The relaxation and the second sampling of k took 26 min of wall time on 16 CPU cores.

Its atoms are B 1 to 25, O 26 to 67, Sr 68 to 70 and Sn 71 to 72. These are the relaxed atoms nearest to the defect, and any others that moved far.

| Atom | From the defect (Å) | Offset x, y, z (Å) | Moved (Å) |
|---|---|---|---|
| B13 (the defect's) | 0.00 | 0.00 0.00 0.00 | 1.77 |
| O33 | 1.33 | 0.61 −0.58 −1.04 | 0.59 |
| O51 | 1.44 | −1.04 −0.59 0.81 | 0.37 |
| O62 | 1.45 | −0.09 1.29 0.65 | 0.17 |
| B3 | 2.12 | −1.43 0.87 1.29 | 0.12 |
| B14 | 2.58 | −1.86 −1.77 0.22 | 0.13 |
| B18 | 2.66 | 1.40 −0.10 −2.26 | 0.15 |
| O27 | 2.79 | −0.75 −2.67 −0.34 | 0.11 |
| B19 | 2.88 | 0.35 2.80 0.57 | 0.13 |
| O39 | 2.94 | −2.57 1.29 0.63 | 0.07 |
| Sn71 | 2.95 | −1.52 1.25 −2.20 | 0.31 |
| O58 | 2.96 | 2.14 1.00 −1.78 | 0.27 |
| O49 | 3.03 | −2.66 −1.22 −0.80 | 0.02 |
| B4 | 3.11 | −0.41 −2.57 −1.70 | 0.45 |
| Sn72 | 4.79 | 4.36 0.90 −1.76 | 0.30 |

These pairs are much closer than any of their kind in the perfect crystal: B–B at 2.12 Å.

VASP's levels round the last filled one were these, in eV.

```
 k-point     1 :       0.2300   -0.1880    0.2080
  band No.  band energies     occupation
    187       2.7018      2.00000
    188       2.7482      2.00000
    189       2.8121      2.00000
    190       2.8842      2.00000
    191       3.7351      2.00000
    192       3.9554      2.00000
    193       9.1169      0.00000
    194       9.3257      0.00000
    195       9.3753      0.00000
    196       9.9872      0.00000
    197      10.1067      0.00000
    198      10.5542      0.00000
```

The mean potential at the atoms differs from the perfect cell's so that +0.339 eV is added to each, and the perfect cell's highest filled level, 4.042 eV, is taken away. The shares are from VASP's projections on the atoms.

| Band | Level (eV) | Filling | Atoms spanned | Largest shares |
|---|---|---|---|---|
| 192 | 0.25 | 1.00 | 7.3 | Sn72 33%, Sn71 11%, O28 7% |
| 193 | 5.41 | 0.00 | 3.3 | Sn72 54%, O28 6%, B4 5% |

VASP's potentials at the atoms were these, in eV.

```
       1 -29.8462       2 -30.0168       3 -31.2280       4 -30.9418       5 -29.8220
       6 -30.3014       7 -30.3189       8 -30.3872       9 -30.1727      10 -30.3800
      11 -29.8592      12 -30.3796      13 -31.5281      14 -30.6945      15 -30.6813
      16 -29.8253      17 -30.1359      18 -30.6896      19 -30.7663      20 -30.2101
      21 -30.4545      22 -30.1320      23 -30.3554      24 -30.1626      25 -30.4421
      26 -74.0971      27 -76.2014      28 -74.2764      29 -75.1594      30 -73.7671
      31 -73.9168      32 -74.0371      33 -75.3309      34 -75.2684      35 -74.6095
      36 -76.0036      37 -73.9792      38 -74.0807      39 -74.5996      40 -74.5032
      41 -74.0254      42 -75.4406      43 -75.3742      44 -74.4067      45 -74.8776
      46 -75.0453      47 -74.5688      48 -75.0505      49 -74.3924      50 -75.8880
      51 -76.2108      52 -74.4646      53 -74.3007      54 -74.0478      55 -75.4292
      56 -73.8804      57 -75.1820      58 -74.6793      59 -74.3749      60 -74.1379
      61 -74.8722      62 -76.3670      63 -75.1889      64 -75.5592      65 -73.9418
      66 -74.5184      67 -74.3089      68 -39.1657      69 -39.0473      70 -39.2571
      71-106.9695      72-106.8221
```

The point-charge model gives +0.108 eV for the images. Beyond 4.32 Å the 35 far atoms' potentials differ from the model's by +0.148 V, with a scatter of 0.170 V. So E_corr = 0.108 − (+1)(0.148) = −0.040 eV.

E_defect − E_perfect = −712.1128 − (−720.8383) = 8.725 eV.

With the second sampling of k the same atoms gave this.

```
   1 F= -.71201916E+03 E0= -.71201916E+03  d E =-.433756E-11
```

There the difference is −712.0192 − (−720.7272) = 8.708 eV. The error bar is √(0.017² + 0.170² + 0.019²), which is rounded to 0.17 eV.

Against the pure elements, with E_F = 0, E_f = 8.725 + (−0.040) + (−14.833) − (−7.321) + (+1)(3.495) = 4.67 ± 0.17 eV. It becomes 4.67 + (−6.36) − (−2.72) = 1.03 eV when O-rich and 4.67 + (−5.45) − (−1.36) = 0.58 eV when O-poor.

##### Charge 0

VASP printed this energy after each step of the relaxation, in eV, and then these last iterations.

```
   1 F= -.70213923E+03 E0= -.70213923E+03  d E =-.262192E-16  mag=     1.0000
   1 F= -.70319755E+03 E0= -.70319755E+03  d E =-.703198E+03  mag=     1.0000
   2 F= -.70387616E+03 E0= -.70387616E+03  d E =-.703876E+03  mag=     1.0000
   3 F= -.70371125E+03 E0= -.70371125E+03  d E =-.703711E+03  mag=     1.0000
   4 F= -.70422647E+03 E0= -.70422647E+03  d E =-.704226E+03  mag=     1.0000
   5 F= -.70376659E+03 E0= -.70376659E+03  d E =-.703767E+03  mag=     1.0000
   6 F= -.70441416E+03 E0= -.70441416E+03  d E =-.704414E+03  mag=     1.0000
   7 F= -.70409782E+03 E0= -.70409782E+03  d E =-.704098E+03  mag=     1.0000
   8 F= -.70444099E+03 E0= -.70444099E+03  d E =-.704441E+03  mag=     1.0000
   9 F= -.70435685E+03 E0= -.70435685E+03  d E =-.704357E+03  mag=     1.0000
  10 F= -.70448265E+03 E0= -.70448265E+03  d E =-.704483E+03  mag=     1.0000
  11 F= -.70443184E+03 E0= -.70443184E+03  d E =-.704432E+03  mag=     1.0000
  12 F= -.70448701E+03 E0= -.70448701E+03  d E =-.704487E+03  mag=     1.0000
  13 F= -.70447748E+03 E0= -.70447748E+03  d E =-.704477E+03  mag=     1.0000
  14 F= -.70448707E+03 E0= -.70448707E+03  d E =-.704487E+03  mag=     1.0000
  15 F= -.70447501E+03 E0= -.70447501E+03  d E =-.704475E+03  mag=     1.0000
  16 F= -.70449141E+03 E0= -.70449141E+03  d E =-.704491E+03  mag=     1.0000
  17 F= -.70447814E+03 E0= -.70447814E+03  d E =-.704478E+03  mag=     1.0000
  18 F= -.70449770E+03 E0= -.70449770E+03  d E =-.704498E+03  mag=     1.0000
  19 F= -.70447898E+03 E0= -.70447898E+03  d E =-.704479E+03  mag=     1.0000
  20 F= -.70450212E+03 E0= -.70450212E+03  d E =-.704502E+03  mag=     1.0000
  21 F= -.70447809E+03 E0= -.70447809E+03  d E =-.704478E+03  mag=     1.0000
  22 F= -.70450853E+03 E0= -.70450853E+03  d E =-.704509E+03  mag=     1.0000
  23 F= -.70449858E+03 E0= -.70449858E+03  d E =-.704499E+03  mag=     1.0000
  24 F= -.70451032E+03 E0= -.70451032E+03  d E =-.704510E+03  mag=     1.0000
  25 F= -.70449170E+03 E0= -.70449170E+03  d E =-.704492E+03  mag=     1.0000
  26 F= -.70451251E+03 E0= -.70451251E+03  d E =-.704513E+03  mag=     1.0000
  27 F= -.70449603E+03 E0= -.70449603E+03  d E =-.704496E+03  mag=     1.0000
  28 F= -.70451350E+03 E0= -.70451350E+03  d E =-.704513E+03  mag=     1.0000
  29 F= -.70450357E+03 E0= -.70450357E+03  d E =-.704504E+03  mag=     1.0000
   1 F= -.70450357E+03 E0= -.70450357E+03  d E =-.697209E-13  mag=     1.0000

       N       E                     dE             d eps       ncg     rms          rms(c)
DAV:   1    -0.704503576423E+03   -0.70450E+03   -0.10582E-04   464   0.498E-02    0.144E-02
DAV:   2    -0.704503572260E+03    0.41633E-05   -0.31240E-05   464   0.293E-02    0.974E-03
DAV:   3    -0.704503573043E+03   -0.78250E-06   -0.63572E-05   464   0.317E-02    0.838E-03
DAV:   4    -0.704503570802E+03    0.22406E-05   -0.12615E-05   464   0.196E-02
   1 F= -.70450357E+03 E0= -.70450357E+03  d E =-.697209E-13  mag=     1.0000

  free  energy   TOTEN  =      -704.50357080 eV
  energy  without entropy=     -704.50357080  energy(sigma->0) =     -704.50357080
```

It has 1 electron more than the nominal charges would give. It started from PET-MAD's structure, with the bonds round one or two ions bent to hold the extra charge, slightly shaken. In 31 steps F fell by 2.36 eV, E0 ended at −704.5036 eV, and the largest force ended at 0.164 eV/Å. The cell's moment is 1.00 μB. The relaxation and the second sampling of k took 25 min of wall time on 16 CPU cores.

Its atoms are B 1 to 25, O 26 to 67, Sr 68 to 70 and Sn 71 to 72. These are the relaxed atoms nearest to the defect, and any others that moved far or hold much spin, with the moments that VASP found in their spheres.

| Atom | From the defect (Å) | Offset x, y, z (Å) | Moved (Å) | Moment (μB) |
|---|---|---|---|---|
| B13 (the defect's) | 0.00 | 0.00 0.00 0.00 | 1.75 | 0.00 |
| O33 | 1.32 | 0.64 −0.54 −1.01 | 0.65 | 0.00 |
| O51 | 1.44 | −1.05 −0.59 0.80 | 0.37 | 0.00 |
| O62 | 1.45 | −0.12 1.30 0.65 | 0.14 | 0.00 |
| B3 | 2.12 | −1.45 0.85 1.29 | 0.13 | 0.00 |
| B14 | 2.58 | −1.84 −1.80 0.19 | 0.15 | 0.00 |
| B18 | 2.65 | 1.41 −0.11 −2.25 | 0.18 | 0.00 |
| O27 | 2.78 | −0.73 −2.67 −0.32 | 0.07 | 0.04 |
| B19 | 2.86 | 0.34 2.79 0.55 | 0.13 | 0.00 |
| Sn71 | 2.95 | −1.51 1.22 −2.22 | 0.31 | 0.00 |
| O39 | 2.95 | −2.60 1.25 0.63 | 0.09 | 0.00 |
| O58 | 3.01 | 2.16 1.00 −1.84 | 0.32 | 0.01 |
| O49 | 3.04 | −2.64 −1.25 −0.83 | 0.04 | 0.00 |
| O64 | 3.19 | 1.71 2.69 −0.02 | 0.06 | 0.00 |
| B4 | 3.52 | −0.61 −2.99 −1.77 | 0.89 | 0.20 |
| Sn72 | 4.96 | 4.48 1.02 −1.86 | 0.13 | 0.28 |

These pairs are much closer than any of their kind in the perfect crystal: B–B at 2.12 Å and B–Sn at 2.46 Å.

VASP's levels round the last filled one were these, in eV.

```
 spin component 1
 k-point     1 :       0.2300   -0.1880    0.2080
  band No.  band energies     occupation
    188       2.7162      1.00000
    189       2.7625      1.00000
    190       2.8592      1.00000
    191       3.3896      1.00000
    192       3.8510      1.00000
    193       6.4889      1.00000
    194       9.3238      0.00000
    195       9.4176      0.00000
    196       9.7905      0.00000
    197      10.0969      0.00000
    198      10.4180      0.00000
    199      10.6169      0.00000
 spin component 2
 k-point     1 :       0.2300   -0.1880    0.2080
  band No.  band energies     occupation
    187       2.6832      1.00000
    188       2.7426      1.00000
    189       2.7704      1.00000
    190       2.8879      1.00000
    191       3.6410      1.00000
    192       3.9033      1.00000
    193       8.1225      0.00000
    194       9.3369      0.00000
    195       9.4256      0.00000
    196       9.9662      0.00000
    197      10.1352      0.00000
    198      10.4868      0.00000
```

The mean potential at the atoms differs from the perfect cell's so that +0.312 eV is added to each, and the perfect cell's highest filled level, 4.042 eV, is taken away. The shares are from VASP's projections on the atoms.

| Spin | Band | Level (eV) | Filling | Atoms spanned | Largest shares |
|---|---|---|---|---|---|
| up | 192 | 0.12 | 1.00 | 5.4 | Sn71 40%, O45 9%, O67 8% |
| up | 193 | 2.76 | 1.00 | 4.4 | Sn72 41%, B4 20%, O46 7% |
| up | 194 | 5.59 | 0.00 | 3.2 | Sn71 54%, O61 8%, B13 7% |
| down | 192 | 0.17 | 1.00 | 7.9 | Sn71 30%, Sn72 12%, O45 8% |
| down | 193 | 4.39 | 0.00 | 3.5 | Sn72 49%, B4 19%, O46 6% |

The extra carrier sits on Sn72, 5.0 Å away, so this state is a polaron at a distance from the defect, and a nearer ion might bind it more strongly.

E_defect − E_perfect = −704.5036 − (−720.8383) = 16.335 eV.

With the second sampling of k the same atoms gave this.

```
   1 F= -.70442359E+03 E0= -.70442359E+03  d E =-.403945E-12  mag=     1.0000
```

There the difference is −704.4236 − (−720.7272) = 16.304 eV. The error bar is √(0.031² + 0.016²), which is rounded to 0.04 eV.

Against the pure elements, with E_F = 0, E_f = 16.335 + (−14.833) − (−7.321) = 8.82 ± 0.04 eV. It becomes 8.82 + (−6.36) − (−2.72) = 5.19 eV when O-rich and 8.82 + (−5.45) − (−1.36) = 4.74 eV when O-poor.

##### Charge −1

VASP printed this energy after each step of the relaxation, in eV, and then these last iterations.

```
   1 F= -.69602966E+03 E0= -.69602966E+03  d E =-.365834E-19
   1 F= -.69610160E+03 E0= -.69610160E+03  d E =-.696102E+03
   2 F= -.69676447E+03 E0= -.69676447E+03  d E =-.696764E+03
   3 F= -.69705356E+03 E0= -.69705356E+03  d E =-.697054E+03
   4 F= -.69691303E+03 E0= -.69691303E+03  d E =-.696913E+03
   5 F= -.69720259E+03 E0= -.69720259E+03  d E =-.697203E+03
   6 F= -.69742049E+03 E0= -.69742049E+03  d E =-.697420E+03
   7 F= -.69753104E+03 E0= -.69753104E+03  d E =-.697531E+03
   8 F= -.69711525E+03 E0= -.69711525E+03  d E =-.697115E+03
   9 F= -.69760530E+03 E0= -.69760530E+03  d E =-.697605E+03
  10 F= -.69757129E+03 E0= -.69757129E+03  d E =-.697571E+03
  11 F= -.69766200E+03 E0= -.69766200E+03  d E =-.697662E+03
  12 F= -.69772931E+03 E0= -.69772931E+03  d E =-.697729E+03
  13 F= -.69766860E+03 E0= -.69766860E+03  d E =-.697669E+03
  14 F= -.69776135E+03 E0= -.69776135E+03  d E =-.697761E+03
  15 F= -.69773706E+03 E0= -.69773706E+03  d E =-.697737E+03
  16 F= -.69777757E+03 E0= -.69777757E+03  d E =-.697778E+03
  17 F= -.69777055E+03 E0= -.69777055E+03  d E =-.697771E+03
  18 F= -.69778079E+03 E0= -.69778079E+03  d E =-.697781E+03
  19 F= -.69776971E+03 E0= -.69776971E+03  d E =-.697770E+03
  20 F= -.69778379E+03 E0= -.69778379E+03  d E =-.697784E+03
  21 F= -.69776760E+03 E0= -.69776760E+03  d E =-.697768E+03
  22 F= -.69778531E+03 E0= -.69778531E+03  d E =-.697785E+03
  23 F= -.69775998E+03 E0= -.69775998E+03  d E =-.697760E+03
  24 F= -.69778745E+03 E0= -.69778745E+03  d E =-.697787E+03
  25 F= -.69778411E+03 E0= -.69778411E+03  d E =-.697784E+03
  26 F= -.69778831E+03 E0= -.69778831E+03  d E =-.697788E+03
  27 F= -.69778355E+03 E0= -.69778355E+03  d E =-.697784E+03
   1 F= -.69778353E+03 E0= -.69778353E+03  d E =-.503826E-11

       N       E                     dE             d eps       ncg     rms          rms(c)
DAV:   1    -0.697783543582E+03   -0.69778E+03   -0.18458E-04   240   0.677E-02    0.176E-02
DAV:   2    -0.697783537616E+03    0.59660E-05   -0.62729E-05   232   0.319E-02    0.139E-02
DAV:   3    -0.697783534514E+03    0.31023E-05   -0.67210E-05   232   0.363E-02    0.630E-03
DAV:   4    -0.697783534716E+03   -0.20232E-06   -0.16231E-05   232   0.189E-02
   1 F= -.69778353E+03 E0= -.69778353E+03  d E =-.503826E-11

  free  energy   TOTEN  =      -697.78353472 eV
  energy  without entropy=     -697.78353472  energy(sigma->0) =     -697.78353472
```

It has 2 electrons more than the nominal charges would give. It started from the perfect crystal's positions, slightly shaken. In 29 steps F fell by 1.75 eV, E0 ended at −697.7835 eV, and the largest force ended at 0.129 eV/Å. Its electrons are even in number, and this run had no unpaired spins. The relaxation and the second sampling of k took 16 min of wall time on 16 CPU cores.

Its atoms are B 1 to 25, O 26 to 67, Sr 68 to 70 and Sn 71 to 72. These are the relaxed atoms nearest to the defect, and any others that moved far.

| Atom | From the defect (Å) | Offset x, y, z (Å) | Moved (Å) |
|---|---|---|---|
| B13 (the defect's) | 0.00 | 0.00 0.00 0.00 | 0.94 |
| O62 | 1.41 | −0.95 1.05 −0.06 | 0.15 |
| O51 | 2.43 | −2.25 −0.88 0.33 | 0.14 |
| B3 | 2.44 | −2.35 0.51 0.44 | 0.13 |
| O32 | 2.50 | −0.52 −0.40 2.42 | 0.03 |
| O33 | 2.61 | −0.31 −1.20 −2.30 | 0.07 |
| B19 | 2.63 | −0.53 2.57 −0.24 | 0.10 |
| O64 | 2.70 | 0.83 2.43 −0.82 | 0.04 |
| O63 | 2.80 | 1.45 1.83 1.55 | 0.04 |
| O58 | 2.87 | 1.18 0.67 −2.53 | 0.11 |
| B25 | 2.99 | 2.01 2.20 0.18 | 0.03 |
| O60 | 3.02 | 2.78 1.13 −0.32 | 0.12 |
| O36 | 3.20 | −2.39 0.99 1.88 | 0.03 |
| B21 | 3.20 | −1.20 0.73 2.87 | 0.04 |

VASP's levels round the last filled one were these, in eV.

```
 k-point     1 :       0.2300   -0.1880    0.2080
  band No.  band energies     occupation
    188       2.7380      2.00000
    189       2.8075      2.00000
    190       2.8973      2.00000
    191       3.6143      2.00000
    192       3.8719      2.00000
    193       5.3784      2.00000
    194       9.1148      0.00000
    195       9.2227      0.00000
    196       9.4003      0.00000
    197       9.7046      0.00000
    198       9.8646      0.00000
    199      10.0163      0.00000
```

The mean potential at the atoms differs from the perfect cell's so that +0.299 eV is added to each, and the perfect cell's highest filled level, 4.042 eV, is taken away. The shares are from VASP's projections on the atoms.

| Band | Level (eV) | Filling | Atoms spanned | Largest shares |
|---|---|---|---|---|
| 192 | 0.13 | 1.00 | 7.5 | Sn72 32%, Sn71 9%, O28 7% |
| 193 | 1.63 | 1.00 | 2.2 | B13 67%, O62 8%, O33 6% |
| 194 | 5.37 | 0.00 | 2.8 | Sn71 59%, B13 10%, O67 4% |

VASP's potentials at the atoms were these, in eV.

```
       1 -30.0835       2 -30.2985       3 -30.6011       4 -30.1380       5 -30.0513
       6 -30.1986       7 -30.1488       8 -30.5949       9 -30.2419      10 -30.5138
      11 -30.0936      12 -30.4304      13 -28.7808      14 -30.1369      15 -30.5458
      16 -30.0643      17 -30.3995      18 -30.0813      19 -30.9703      20 -30.4085
      21 -30.5412      22 -30.3723      23 -30.4309      24 -30.2394      25 -30.4593
      26 -74.2959      27 -75.2174      28 -74.3443      29 -75.3122      30 -74.0613
      31 -74.1418      32 -74.2385      33 -73.8089      34 -75.3476      35 -74.4130
      36 -75.6292      37 -74.0410      38 -73.9941      39 -74.4666      40 -74.6647
      41 -74.0499      42 -75.5029      43 -75.2495      44 -74.3633      45 -74.7755
      46 -74.0667      47 -74.3216      48 -75.1334      49 -74.2393      50 -75.2668
      51 -74.1844      52 -74.4820      53 -74.4613      54 -74.2517      55 -75.4496
      56 -74.0989      57 -75.4027      58 -74.4426      59 -74.6422      60 -74.3413
      61 -74.9438      62 -76.2128      63 -75.4134      64 -75.7352      65 -74.0642
      66 -74.8164      67 -74.4951      68 -39.4643      69 -39.4292      70 -39.3721
      71-107.2336      72-107.0394
```

The point-charge model gives +0.108 eV for the images. Beyond 4.32 Å the 31 far atoms' potentials differ from the model's by +0.216 V, with a scatter of 0.109 V. So E_corr = 0.108 − (−1)(0.216) = +0.324 eV.

E_defect − E_perfect = −697.7835 − (−720.8383) = 23.055 eV.

With the second sampling of k the same atoms gave this.

```
   1 F= -.69765509E+03 E0= -.69765509E+03  d E =-.314862E-12
```

There the difference is −697.6551 − (−720.7272) = 23.072 eV. The error bar is √(0.017² + 0.109² + 0.011²), which is rounded to 0.11 eV.

Against the pure elements, with E_F = 0, E_f = 23.055 + (0.324) + (−14.833) − (−7.321) + (−1)(3.495) = 12.37 ± 0.11 eV. It becomes 12.37 + (−6.36) − (−2.72) = 8.74 eV when O-rich and 12.37 + (−5.45) − (−1.36) = 8.28 eV when O-poor.

##### Its transition levels

Its lowest states cross where E_F = (12.37 − (4.67))/2 = 3.85 eV, from +1 to −1.

#### The B-on-Sn antisite, on site Sn1

##### Charge +1

VASP printed this energy after each step of the relaxation, in eV, and then these last iterations.

```
   1 F= -.69894317E+03 E0= -.69894299E+03  d E =-.368299E-03
   1 F= -.69991620E+03 E0= -.69991620E+03  d E =-.699916E+03
   2 F= -.70064746E+03 E0= -.70064746E+03  d E =-.700647E+03
   3 F= -.70132323E+03 E0= -.70132323E+03  d E =-.701323E+03
   4 F= -.70186101E+03 E0= -.70186101E+03  d E =-.701861E+03
   5 F= -.70237682E+03 E0= -.70237682E+03  d E =-.702377E+03
   6 F= -.70303377E+03 E0= -.70303377E+03  d E =-.703034E+03
   7 F= -.70291947E+03 E0= -.70291947E+03  d E =-.702919E+03
   8 F= -.70337626E+03 E0= -.70337626E+03  d E =-.703376E+03
   9 F= -.70318770E+03 E0= -.70318770E+03  d E =-.703188E+03
  10 F= -.70413080E+03 E0= -.70413080E+03  d E =-.704131E+03
  11 F= -.70518529E+03 E0= -.70518529E+03  d E =-.705185E+03
  12 F= -.70509586E+03 E0= -.70509586E+03  d E =-.705096E+03
  13 F= -.70607367E+03 E0= -.70607367E+03  d E =-.706074E+03
  14 F= -.70598911E+03 E0= -.70598911E+03  d E =-.705989E+03
  15 F= -.70660593E+03 E0= -.70660593E+03  d E =-.706606E+03
  16 F= -.70693855E+03 E0= -.70693855E+03  d E =-.706939E+03
  17 F= -.70645060E+03 E0= -.70645060E+03  d E =-.706451E+03
  18 F= -.70706323E+03 E0= -.70706323E+03  d E =-.707063E+03
  19 F= -.70706463E+03 E0= -.70706463E+03  d E =-.707065E+03
  20 F= -.70710146E+03 E0= -.70710146E+03  d E =-.707101E+03
  21 F= -.70707643E+03 E0= -.70707643E+03  d E =-.707076E+03
  22 F= -.70720257E+03 E0= -.70720257E+03  d E =-.707203E+03
  23 F= -.70716509E+03 E0= -.70716509E+03  d E =-.707165E+03
  24 F= -.70725745E+03 E0= -.70725745E+03  d E =-.707257E+03
  25 F= -.70724013E+03 E0= -.70724013E+03  d E =-.707240E+03
  26 F= -.70727841E+03 E0= -.70727841E+03  d E =-.707278E+03
  27 F= -.70725264E+03 E0= -.70725264E+03  d E =-.707253E+03
  28 F= -.70730964E+03 E0= -.70730964E+03  d E =-.707310E+03
  29 F= -.70730154E+03 E0= -.70730154E+03  d E =-.707302E+03
  30 F= -.70731898E+03 E0= -.70731898E+03  d E =-.707319E+03
  31 F= -.70730588E+03 E0= -.70730588E+03  d E =-.707306E+03
  32 F= -.70733291E+03 E0= -.70733291E+03  d E =-.707333E+03
  33 F= -.70731435E+03 E0= -.70731435E+03  d E =-.707314E+03
  34 F= -.70734832E+03 E0= -.70734832E+03  d E =-.707348E+03
  35 F= -.70731934E+03 E0= -.70731934E+03  d E =-.707319E+03
  36 F= -.70736542E+03 E0= -.70736542E+03  d E =-.707365E+03
  37 F= -.70736715E+03 E0= -.70736715E+03  d E =-.707367E+03
  38 F= -.70738006E+03 E0= -.70738006E+03  d E =-.707380E+03
  39 F= -.70738391E+03 E0= -.70738391E+03  d E =-.707384E+03
  40 F= -.70739923E+03 E0= -.70739923E+03  d E =-.707399E+03
  41 F= -.70739520E+03 E0= -.70739520E+03  d E =-.707395E+03
  42 F= -.70740810E+03 E0= -.70740810E+03  d E =-.707408E+03
  43 F= -.70740295E+03 E0= -.70740295E+03  d E =-.707403E+03
  44 F= -.70741936E+03 E0= -.70741936E+03  d E =-.707419E+03
  45 F= -.70740958E+03 E0= -.70740958E+03  d E =-.707410E+03
  46 F= -.70742368E+03 E0= -.70742368E+03  d E =-.707424E+03
  47 F= -.70740925E+03 E0= -.70740925E+03  d E =-.707409E+03
  48 F= -.70742819E+03 E0= -.70742819E+03  d E =-.707428E+03
  49 F= -.70740607E+03 E0= -.70740607E+03  d E =-.707406E+03
  50 F= -.70743091E+03 E0= -.70743091E+03  d E =-.707431E+03
  51 F= -.70742802E+03 E0= -.70742802E+03  d E =-.707428E+03
  52 F= -.70743169E+03 E0= -.70743169E+03  d E =-.707432E+03
  53 F= -.70742757E+03 E0= -.70742757E+03  d E =-.707428E+03
  54 F= -.70743247E+03 E0= -.70743247E+03  d E =-.707432E+03
  55 F= -.70742631E+03 E0= -.70742631E+03  d E =-.707426E+03
   1 F= -.70742628E+03 E0= -.70742628E+03  d E =-.282024E-30

       N       E                     dE             d eps       ncg     rms          rms(c)
DAV:   1    -0.707426295223E+03   -0.70743E+03   -0.25401E-04   240   0.762E-02    0.208E-02
DAV:   2    -0.707426285898E+03    0.93256E-05   -0.89214E-05   216   0.378E-02    0.160E-02
DAV:   3    -0.707426282643E+03    0.32549E-05   -0.10171E-04   216   0.414E-02    0.812E-03
DAV:   4    -0.707426282109E+03    0.53326E-06   -0.22317E-05   216   0.223E-02
   1 F= -.70742628E+03 E0= -.70742628E+03  d E =-.282024E-30

  free  energy   TOTEN  =      -707.42628211 eV
  energy  without entropy=     -707.42628211  energy(sigma->0) =     -707.42628211
```

At this charge every ion could keep its nominal one. It started from the perfect crystal's positions, slightly shaken. In 57 steps F fell by 8.48 eV, E0 ended at −707.4263 eV, and the largest force ended at 0.189 eV/Å. Its electrons are even in number, and this run had no unpaired spins. The relaxation and the second sampling of k took 36 min of wall time on 16 CPU cores.

Its atoms are B 1 to 25, O 26 to 67, Sr 68 to 71 and Sn 72. These are the relaxed atoms nearest to the defect, and any others that moved far.

| Atom | From the defect (Å) | Offset x, y, z (Å) | Moved (Å) |
|---|---|---|---|
| B13 (the defect's) | 0.00 | 0.00 0.00 0.00 | 1.51 |
| O61 | 1.36 | 0.41 −0.59 −1.15 | 0.50 |
| O45 | 1.38 | 0.01 1.32 0.40 | 0.40 |
| O37 | 1.42 | −1.08 −0.46 0.81 | 0.18 |
| B7 | 2.05 | −1.30 1.15 1.09 | 0.04 |
| B5 | 2.43 | −1.85 −1.57 0.15 | 0.21 |
| B8 | 2.55 | −0.17 −1.90 −1.69 | 0.15 |
| O34 | 2.63 | −0.76 −2.48 −0.44 | 0.24 |
| Sr71 | 2.89 | −1.26 1.49 −2.13 | 0.21 |
| O56 | 2.90 | −2.58 −0.95 −0.92 | 0.10 |
| O46 | 2.94 | −2.39 1.67 0.37 | 0.05 |
| O49 | 3.03 | 0.34 −2.46 1.73 | 0.06 |
| O44 | 3.09 | 2.16 1.23 −1.83 | 0.19 |
| O39 | 3.10 | 0.45 0.07 3.07 | 0.06 |
| B9 | 3.24 | 1.74 0.32 −2.72 | 0.39 |
| B10 | 3.43 | 0.56 3.36 0.38 | 0.34 |
| B18 | 4.25 | 4.07 −1.20 0.29 | 0.38 |

These pairs are much closer than any of their kind in the perfect crystal: B–B at 2.05 Å.

VASP's levels round the last filled one were these, in eV.

```
 k-point     1 :       0.2300   -0.1880    0.2080
  band No.  band energies     occupation
    185       2.3935      2.00000
    186       2.4574      2.00000
    187       2.5200      2.00000
    188       2.5805      2.00000
    189       2.6726      2.00000
    190       3.5226      2.00000
    191       8.6081      0.00000
    192       9.3015      0.00000
    193       9.7629      0.00000
    194      10.1721      0.00000
    195      10.4194      0.00000
    196      10.7833      0.00000
```

The mean potential at the atoms differs from the perfect cell's so that +0.514 eV is added to each, and the perfect cell's highest filled level, 4.042 eV, is taken away. The shares are from VASP's projections on the atoms.

| Band | Level (eV) | Filling | Atoms spanned | Largest shares |
|---|---|---|---|---|
| 190 | 0.00 | 1.00 | 4.9 | Sn72 42%, O66 10%, O40 7% |
| 191 | 5.08 | 0.00 | 2.3 | Sn72 65%, O46 5%, O28 4% |

VASP's potentials at the atoms were these, in eV.

```
       1 -30.3428       2 -30.4771       3 -29.9828       4 -30.7997       5 -30.5380
       6 -30.9136       7 -31.3329       8 -30.9516       9 -30.8663      10 -30.6542
      11 -30.4410      12 -30.6823      13 -31.3191      14 -30.1627      15 -30.6315
      16 -30.2064      17 -30.3068      18 -30.0694      19 -30.3553      20 -30.1243
      21 -30.4062      22 -30.4469      23 -30.6463      24 -30.4779      25 -30.4329
      26 -74.5999      27 -75.6453      28 -74.8390      29 -75.9541      30 -74.0773
      31 -74.5016      32 -74.4348      33 -74.6868      34 -75.8385      35 -74.5571
      36 -75.2284      37 -76.1392      38 -75.2831      39 -74.3261      40 -74.8862
      41 -74.5073      42 -75.9617      43 -76.1789      44 -74.8205      45 -75.5111
      46 -75.0738      47 -74.4852      48 -75.3826      49 -74.2535      50 -75.7346
      51 -74.0609      52 -74.6851      53 -74.6631      54 -74.4456      55 -74.8869
      56 -74.6642      57 -75.4279      58 -74.3649      59 -74.5042      60 -74.3124
      61 -75.6532      62 -74.1299      63 -75.5863      64 -75.4315      65 -74.6681
      66 -74.9215      67 -74.0184      68 -39.2109      69 -39.3872      70 -39.4112
      71 -39.5399      72-107.2473
```

The point-charge model gives +0.108 eV for the images. Beyond 4.32 Å the 31 far atoms' potentials differ from the model's by +0.439 V, with a scatter of 0.166 V. So E_corr = 0.108 − (+1)(0.439) = −0.331 eV.

E_defect − E_perfect = −707.4263 − (−720.8383) = 13.412 eV.

With the second sampling of k the same atoms gave this.

```
   1 F= -.70735237E+03 E0= -.70735237E+03  d E =-.827891E-20
```

There the difference is −707.3524 − (−720.7272) = 13.375 eV. The error bar is √(0.037² + 0.166² + 0.012²), which is rounded to 0.17 eV.

Against the pure elements, with E_F = 0, E_f = 13.412 + (−0.331) + (−24.338) − (−7.321) + (+1)(3.495) = −0.44 ± 0.17 eV. It becomes −0.44 + (−0.90) − (−2.72) = 1.39 eV when O-rich and −0.44 + (0.01) − (−1.36) = 0.93 eV when O-poor.

##### Charge 0

VASP printed this energy after each step of the relaxation, in eV, and then these last iterations.

```
   1 F= -.69793909E+03 E0= -.69793909E+03  d E =-.102992E-45  mag=     1.0000
   1 F= -.69878716E+03 E0= -.69878716E+03  d E =-.698787E+03  mag=     1.0000
   2 F= -.69918159E+03 E0= -.69918159E+03  d E =-.699182E+03  mag=     1.0000
   3 F= -.69932292E+03 E0= -.69932292E+03  d E =-.699323E+03  mag=     1.0000
   4 F= -.69959198E+03 E0= -.69959198E+03  d E =-.699592E+03  mag=     1.0000
   5 F= -.69976247E+03 E0= -.69976247E+03  d E =-.699762E+03  mag=     1.0000
   6 F= -.69957167E+03 E0= -.69957167E+03  d E =-.699572E+03  mag=     1.0000
   7 F= -.69998950E+03 E0= -.69998950E+03  d E =-.699990E+03  mag=     1.0000
   8 F= -.69995400E+03 E0= -.69995400E+03  d E =-.699954E+03  mag=     1.0000
   9 F= -.70002708E+03 E0= -.70002708E+03  d E =-.700027E+03  mag=     1.0000
  10 F= -.69999600E+03 E0= -.69999600E+03  d E =-.699996E+03  mag=     1.0000
  11 F= -.70009061E+03 E0= -.70009061E+03  d E =-.700091E+03  mag=     1.0000
  12 F= -.70010102E+03 E0= -.70010102E+03  d E =-.700101E+03  mag=     1.0000
  13 F= -.70009599E+03 E0= -.70009599E+03  d E =-.700096E+03  mag=     1.0000
  14 F= -.70011294E+03 E0= -.70011294E+03  d E =-.700113E+03  mag=     1.0000
  15 F= -.70009831E+03 E0= -.70009831E+03  d E =-.700098E+03  mag=     1.0000
  16 F= -.70012713E+03 E0= -.70012713E+03  d E =-.700127E+03  mag=     1.0000
  17 F= -.70008615E+03 E0= -.70008615E+03  d E =-.700086E+03  mag=     1.0000
  18 F= -.70014483E+03 E0= -.70014483E+03  d E =-.700145E+03  mag=     1.0000
  19 F= -.70012947E+03 E0= -.70012947E+03  d E =-.700129E+03  mag=     1.0000
  20 F= -.70015769E+03 E0= -.70015769E+03  d E =-.700158E+03  mag=     1.0000
  21 F= -.70013065E+03 E0= -.70013065E+03  d E =-.700131E+03  mag=     1.0000
  22 F= -.70017240E+03 E0= -.70017240E+03  d E =-.700172E+03  mag=     1.0000
  23 F= -.70018470E+03 E0= -.70018470E+03  d E =-.700185E+03  mag=     1.0000
  24 F= -.70017453E+03 E0= -.70017453E+03  d E =-.700175E+03  mag=     1.0000
  25 F= -.70018870E+03 E0= -.70018870E+03  d E =-.700189E+03  mag=     1.0000
  26 F= -.70017286E+03 E0= -.70017286E+03  d E =-.700173E+03  mag=     1.0000
  27 F= -.70019076E+03 E0= -.70019076E+03  d E =-.700191E+03  mag=     1.0000
  28 F= -.70017758E+03 E0= -.70017758E+03  d E =-.700178E+03  mag=     1.0000
  29 F= -.70019207E+03 E0= -.70019207E+03  d E =-.700192E+03  mag=     1.0000
  30 F= -.70018096E+03 E0= -.70018096E+03  d E =-.700181E+03  mag=     1.0000
  31 F= -.70019303E+03 E0= -.70019303E+03  d E =-.700193E+03  mag=     1.0000
  32 F= -.70018670E+03 E0= -.70018670E+03  d E =-.700187E+03  mag=     1.0000
   1 F= -.70018669E+03 E0= -.70018669E+03  d E =-.354594E-37  mag=     1.0000

       N       E                     dE             d eps       ncg     rms          rms(c)
DAV:   1    -0.700186698407E+03   -0.70019E+03   -0.19917E-04   456   0.655E-02    0.193E-02
DAV:   2    -0.700186689896E+03    0.85110E-05   -0.59311E-05   432   0.341E-02    0.132E-02
DAV:   3    -0.700186689853E+03    0.42328E-07   -0.89240E-05   432   0.374E-02    0.922E-03
DAV:   4    -0.700186687875E+03    0.19786E-05   -0.17101E-05   432   0.208E-02
   1 F= -.70018669E+03 E0= -.70018669E+03  d E =-.354594E-37  mag=     1.0000

  free  energy   TOTEN  =      -700.18668787 eV
  energy  without entropy=     -700.18668787  energy(sigma->0) =     -700.18668787
```

It has 1 electron more than the nominal charges would give. It started from PET-MAD's structure, with the bonds round one or two ions bent to hold the extra charge, slightly shaken. In 34 steps F fell by 2.25 eV, E0 ended at −700.1867 eV, and the largest force ended at 0.168 eV/Å. The cell's moment is 1.00 μB. The relaxation and the second sampling of k took 23 min of wall time on 16 CPU cores.

Its atoms are B 1 to 25, O 26 to 67, Sr 68 to 71 and Sn 72. These are the relaxed atoms nearest to the defect, and any others that moved far or hold much spin, with the moments that VASP found in their spheres.

| Atom | From the defect (Å) | Offset x, y, z (Å) | Moved (Å) | Moment (μB) |
|---|---|---|---|---|
| B13 (the defect's) | 0.00 | 0.00 0.00 0.00 | 1.58 | 0.00 |
| O37 | 1.36 | −0.98 −0.56 0.77 | 0.37 | 0.00 |
| O45 | 1.38 | 0.12 1.32 0.37 | 0.50 | 0.00 |
| O61 | 1.39 | 0.43 −0.53 −1.21 | 0.53 | 0.00 |
| B7 | 2.20 | −1.07 1.60 1.06 | 0.40 | 0.00 |
| B5 | 2.35 | −1.75 −1.57 0.10 | 0.30 | 0.00 |
| B8 | 2.54 | −0.08 −1.84 −1.75 | 0.15 | 0.00 |
| O34 | 2.64 | −0.68 −2.50 −0.54 | 0.35 | 0.00 |
| O56 | 2.83 | −2.49 −0.92 −0.98 | 0.15 | 0.00 |
| O46 | 2.92 | −2.14 1.96 0.31 | 0.29 | 0.02 |
| Sr71 | 2.92 | −1.20 1.58 −2.15 | 0.16 | 0.00 |
| O49 | 2.97 | 0.45 −2.42 1.66 | 0.11 | 0.00 |
| O39 | 3.09 | 0.52 0.19 3.04 | 0.06 | 0.00 |
| O44 | 3.13 | 2.16 1.33 −1.83 | 0.10 | 0.00 |
| B9 | 3.30 | 1.79 0.43 −2.74 | 0.34 | 0.00 |
| B10 | 4.01 | 0.78 3.91 0.40 | 0.79 | 0.17 |
| Sn72 | 4.48 | −4.46 −0.03 0.44 | 0.18 | 0.30 |

These pairs are much closer than any of their kind in the perfect crystal: B–Sn at 2.44 Å.

VASP's levels round the last filled one were these, in eV.

```
 spin component 1
 k-point     1 :       0.2300   -0.1880    0.2080
  band No.  band energies     occupation
    186       2.4246      1.00000
    187       2.4994      1.00000
    188       2.5898      1.00000
    189       2.6822      1.00000
    190       3.0732      1.00000
    191       5.9418      1.00000
    192       9.3879      0.00000
    193       9.6906      0.00000
    194       9.8784      0.00000
    195      10.2815      0.00000
    196      10.4503      0.00000
    197      10.8149      0.00000
 spin component 2
 k-point     1 :       0.2300   -0.1880    0.2080
  band No.  band energies     occupation
    185       2.4003      1.00000
    186       2.4365      1.00000
    187       2.5113      1.00000
    188       2.6030      1.00000
    189       2.7088      1.00000
    190       3.3865      1.00000
    191       7.5429      0.00000
    192       9.5683      0.00000
    193       9.7466      0.00000
    194      10.0844      0.00000
    195      10.3055      0.00000
    196      10.4733      0.00000
```

The mean potential at the atoms differs from the perfect cell's so that +0.501 eV is added to each, and the perfect cell's highest filled level, 4.042 eV, is taken away. The shares are from VASP's projections on the atoms.

| Spin | Band | Level (eV) | Filling | Atoms spanned | Largest shares |
|---|---|---|---|---|---|
| up | 191 | 2.40 | 1.00 | 4.1 | Sn72 44%, B10 18%, O28 9% |
| up | 192 | 5.85 | 0.00 | 2.4 | Sn72 63%, O40 8%, O66 4% |
| down | 190 | −0.16 | 1.00 | 5.6 | Sn72 39%, O66 9%, O40 8% |
| down | 191 | 4.00 | 0.00 | 3.3 | Sn72 51%, B10 17%, O28 7% |

The extra carrier sits on Sn72, 4.5 Å away, so this state is a polaron at a distance from the defect, and a nearer ion might bind it more strongly.

E_defect − E_perfect = −700.1867 − (−720.8383) = 20.652 eV.

With the second sampling of k the same atoms gave this.

```
   1 F= -.70012935E+03 E0= -.70012935E+03  d E =-.701462E-16  mag=     0.9999
```

There the difference is −700.1294 − (−720.7272) = 20.598 eV. The error bar is √(0.054² + 0.012²), which is rounded to 0.06 eV.

Against the pure elements, with E_F = 0, E_f = 20.652 + (−24.338) − (−7.321) = 3.63 ± 0.06 eV. It becomes 3.63 + (−0.90) − (−2.72) = 5.46 eV when O-rich and 3.63 + (0.01) − (−1.36) = 5.01 eV when O-poor.

##### Charge −1

VASP printed this energy after each step of the relaxation, in eV, and then these last iterations.

```
   1 F= -.69254116E+03 E0= -.69254116E+03  d E =-.340153E-19
   1 F= -.69278373E+03 E0= -.69278373E+03  d E =-.692784E+03
   2 F= -.69318965E+03 E0= -.69318965E+03  d E =-.693190E+03
   3 F= -.69317538E+03 E0= -.69317538E+03  d E =-.693175E+03
   4 F= -.69342706E+03 E0= -.69342706E+03  d E =-.693427E+03
   5 F= -.69331306E+03 E0= -.69331306E+03  d E =-.693313E+03
   6 F= -.69359928E+03 E0= -.69359928E+03  d E =-.693599E+03
   7 F= -.69353160E+03 E0= -.69353160E+03  d E =-.693532E+03
   8 F= -.69374504E+03 E0= -.69374504E+03  d E =-.693745E+03
   9 F= -.69386441E+03 E0= -.69386441E+03  d E =-.693864E+03
  10 F= -.69380014E+03 E0= -.69380014E+03  d E =-.693800E+03
  11 F= -.69388877E+03 E0= -.69388877E+03  d E =-.693889E+03
  12 F= -.69388816E+03 E0= -.69388816E+03  d E =-.693888E+03
  13 F= -.69388789E+03 E0= -.69388789E+03  d E =-.693888E+03
  14 F= -.69388275E+03 E0= -.69388275E+03  d E =-.693883E+03
  15 F= -.69389987E+03 E0= -.69389987E+03  d E =-.693900E+03
  16 F= -.69388769E+03 E0= -.69388769E+03  d E =-.693888E+03
  17 F= -.69390754E+03 E0= -.69390754E+03  d E =-.693908E+03
  18 F= -.69388988E+03 E0= -.69388988E+03  d E =-.693890E+03
  19 F= -.69391522E+03 E0= -.69391522E+03  d E =-.693915E+03
  20 F= -.69389594E+03 E0= -.69389594E+03  d E =-.693896E+03
  21 F= -.69391899E+03 E0= -.69391899E+03  d E =-.693919E+03
  22 F= -.69390015E+03 E0= -.69390015E+03  d E =-.693900E+03
  23 F= -.69392199E+03 E0= -.69392199E+03  d E =-.693922E+03
  24 F= -.69390662E+03 E0= -.69390662E+03  d E =-.693907E+03
  25 F= -.69392587E+03 E0= -.69392587E+03  d E =-.693926E+03
  26 F= -.69391763E+03 E0= -.69391763E+03  d E =-.693918E+03
  27 F= -.69392996E+03 E0= -.69392996E+03  d E =-.693930E+03
  28 F= -.69392232E+03 E0= -.69392232E+03  d E =-.693922E+03
  29 F= -.69393907E+03 E0= -.69393907E+03  d E =-.693939E+03
  30 F= -.69393705E+03 E0= -.69393705E+03  d E =-.693937E+03
  31 F= -.69396867E+03 E0= -.69396867E+03  d E =-.693969E+03
  32 F= -.69391680E+03 E0= -.69391680E+03  d E =-.693917E+03
  33 F= -.69397843E+03 E0= -.69397843E+03  d E =-.693978E+03
  34 F= -.69398029E+03 E0= -.69398029E+03  d E =-.693980E+03
  35 F= -.69397494E+03 E0= -.69397494E+03  d E =-.693975E+03
  36 F= -.69398540E+03 E0= -.69398540E+03  d E =-.693985E+03
  37 F= -.69397468E+03 E0= -.69397468E+03  d E =-.693975E+03
  38 F= -.69398962E+03 E0= -.69398962E+03  d E =-.693990E+03
  39 F= -.69397977E+03 E0= -.69397977E+03  d E =-.693980E+03
  40 F= -.69399123E+03 E0= -.69399123E+03  d E =-.693991E+03
  41 F= -.69397898E+03 E0= -.69397898E+03  d E =-.693979E+03
  42 F= -.69399287E+03 E0= -.69399287E+03  d E =-.693993E+03
  43 F= -.69398273E+03 E0= -.69398273E+03  d E =-.693983E+03
  44 F= -.69399334E+03 E0= -.69399334E+03  d E =-.693993E+03
  45 F= -.69398578E+03 E0= -.69398578E+03  d E =-.693986E+03
   1 F= -.69398575E+03 E0= -.69398575E+03  d E =-.228801E-28

       N       E                     dE             d eps       ncg     rms          rms(c)
DAV:   1    -0.693985774132E+03   -0.69399E+03   -0.37988E-04   296   0.906E-02    0.261E-02
DAV:   2    -0.693985755872E+03    0.18260E-04   -0.10778E-04   216   0.435E-02    0.192E-02
DAV:   3    -0.693985757960E+03   -0.20880E-05   -0.22552E-04   240   0.570E-02    0.150E-02
DAV:   4    -0.693985752749E+03    0.52116E-05   -0.42869E-05   216   0.320E-02
   1 F= -.69398575E+03 E0= -.69398575E+03  d E =-.228801E-28

  free  energy   TOTEN  =      -693.98575275 eV
  energy  without entropy=     -693.98575275  energy(sigma->0) =     -693.98575275
```

It has 2 electrons more than the nominal charges would give. It started from the perfect crystal's positions, slightly shaken. In 47 steps F fell by 1.44 eV, E0 ended at −693.9858 eV, and the largest force ended at 0.215 eV/Å. Its electrons are even in number, and this run had no unpaired spins. The relaxation and the second sampling of k took 22 min of wall time on 16 CPU cores.

Its atoms are B 1 to 25, O 26 to 67, Sr 68 to 71 and Sn 72. These are the relaxed atoms nearest to the defect, and any others that moved far.

| Atom | From the defect (Å) | Offset x, y, z (Å) | Moved (Å) |
|---|---|---|---|
| B13 (the defect's) | 0.00 | 0.00 0.00 0.00 | 0.71 |
| O45 | 1.39 | −0.96 1.00 −0.10 | 0.25 |
| B7 | 2.48 | −2.37 0.56 0.44 | 0.11 |
| O39 | 2.49 | −0.57 −0.39 2.39 | 0.02 |
| O37 | 2.49 | −2.32 −0.83 0.34 | 0.23 |
| O61 | 2.63 | −0.40 −1.12 −2.34 | 0.06 |
| B10 | 2.71 | −0.55 2.63 −0.29 | 0.12 |
| O29 | 2.74 | 0.80 2.48 −0.84 | 0.06 |
| O48 | 2.82 | 1.40 1.91 1.53 | 0.01 |
| O44 | 2.86 | 1.10 0.72 −2.55 | 0.18 |
| O67 | 2.99 | 2.71 1.20 −0.35 | 0.07 |
| B17 | 3.00 | 1.95 2.27 0.14 | 0.04 |
| B3 | 3.16 | 0.63 −0.89 2.97 | 0.05 |
| O62 | 3.19 | 1.86 −0.27 2.58 | 0.02 |
| B18 | 3.41 | 2.97 −1.63 −0.40 | 0.47 |

VASP's levels round the last filled one were these, in eV.

```
 k-point     1 :       0.2300   -0.1880    0.2080
  band No.  band energies     occupation
    186       2.5179      2.00000
    187       2.5573      2.00000
    188       2.6297      2.00000
    189       2.7840      2.00000
    190       3.3482      2.00000
    191       5.1406      2.00000
    192       8.6302      0.00000
    193       8.9855      0.00000
    194       9.6100      0.00000
    195       9.8317      0.00000
    196       9.8885      0.00000
    197      10.7768      0.00000
```

The mean potential at the atoms differs from the perfect cell's so that +0.470 eV is added to each, and the perfect cell's highest filled level, 4.042 eV, is taken away. The shares are from VASP's projections on the atoms.

| Band | Level (eV) | Filling | Atoms spanned | Largest shares |
|---|---|---|---|---|
| 191 | 1.57 | 1.00 | 2.2 | B13 66%, O45 8%, O39 6% |
| 192 | 5.06 | 0.00 | 2 | Sn72 71%, O46 5%, O40 4% |

VASP's potentials at the atoms were these, in eV.

```
       1 -30.4200       2 -30.6461       3 -30.1458       4 -30.8200       5 -30.2839
       6 -30.5905       7 -30.8224       8 -30.5186       9 -30.1592      10 -30.7529
      11 -30.3125      12 -30.6081      13 -28.9039      14 -30.2571      15 -30.7080
      16 -30.2993      17 -30.3617      18 -30.2444      19 -30.6156      20 -30.3803
      21 -30.5231      22 -30.7189      23 -30.6494      24 -30.5717      25 -30.6827
      26 -74.5957      27 -75.6211      28 -74.6108      29 -75.7216      30 -74.1877
      31 -74.6275      32 -74.4684      33 -74.8362      34 -75.4933      35 -74.6792
      36 -75.2941      37 -74.3407      38 -74.3753      39 -74.3683      40 -75.1049
      41 -74.4462      42 -75.5400      43 -75.7615      44 -74.0315      45 -76.1925
      46 -74.8371      47 -74.5890      48 -75.4851      49 -74.2557      50 -75.7096
      51 -74.0941      52 -74.7230      53 -74.5851      54 -74.3060      55 -74.6217
      56 -74.6586      57 -75.4249      58 -74.6339      59 -74.7034      60 -74.5129
      61 -74.1422      62 -74.2967      63 -75.7679      64 -75.6687      65 -74.7908
      66 -74.9327      67 -74.2035      68 -39.5129      69 -39.5635      70 -39.5205
      71 -39.7445      72-107.5585
```

The point-charge model gives +0.108 eV for the images. Beyond 4.32 Å the 28 far atoms' potentials differ from the model's by +0.470 V, with a scatter of 0.135 V. So E_corr = 0.108 − (−1)(0.470) = +0.578 eV.

E_defect − E_perfect = −693.9858 − (−720.8383) = 26.853 eV.

With the second sampling of k the same atoms gave this.

```
   1 F= -.69388984E+03 E0= -.69388984E+03  d E =-.116548E-46
```

There the difference is −693.8898 − (−720.7272) = 26.837 eV. The error bar is √(0.015² + 0.135² + 0.013²), which is rounded to 0.14 eV.

Against the pure elements, with E_F = 0, E_f = 26.853 + (0.578) + (−24.338) − (−7.321) + (−1)(3.495) = 6.92 ± 0.14 eV. It becomes 6.92 + (−0.90) − (−2.72) = 8.75 eV when O-rich and 6.92 + (0.01) − (−1.36) = 8.29 eV when O-poor.

##### Its transition levels

Its lowest states cross where E_F = (6.92 − (−0.44))/2 = 3.68 eV, from +1 to −1.

#### The O vacancy, on site O10

##### Charge +2

VASP printed this energy after each step of the relaxation, in eV, and then these last iterations.

```
   1 F= -.71699330E+03 E0= -.71699330E+03  d E =-.932363E-05
   1 F= -.71946060E+03 E0= -.71946060E+03  d E =-.719461E+03
   2 F= -.72046553E+03 E0= -.72046553E+03  d E =-.720466E+03
   3 F= -.71936474E+03 E0= -.71936474E+03  d E =-.719365E+03
   4 F= -.72092832E+03 E0= -.72092832E+03  d E =-.720928E+03
   5 F= -.72015093E+03 E0= -.72015093E+03  d E =-.720151E+03
   6 F= -.72118848E+03 E0= -.72118848E+03  d E =-.721188E+03
   7 F= -.72089422E+03 E0= -.72089422E+03  d E =-.720894E+03
   8 F= -.72130701E+03 E0= -.72130701E+03  d E =-.721307E+03
   9 F= -.72114131E+03 E0= -.72114131E+03  d E =-.721141E+03
  10 F= -.72136016E+03 E0= -.72136016E+03  d E =-.721360E+03
  11 F= -.72132607E+03 E0= -.72132607E+03  d E =-.721326E+03
  12 F= -.72138997E+03 E0= -.72138997E+03  d E =-.721390E+03
  13 F= -.72141286E+03 E0= -.72141286E+03  d E =-.721413E+03
  14 F= -.72142661E+03 E0= -.72142661E+03  d E =-.721427E+03
  15 F= -.72148958E+03 E0= -.72148958E+03  d E =-.721490E+03
  16 F= -.72153808E+03 E0= -.72153808E+03  d E =-.721538E+03
  17 F= -.72155951E+03 E0= -.72155951E+03  d E =-.721560E+03
  18 F= -.72154744E+03 E0= -.72154744E+03  d E =-.721547E+03
  19 F= -.72155985E+03 E0= -.72155985E+03  d E =-.721560E+03
  20 F= -.72154238E+03 E0= -.72154238E+03  d E =-.721542E+03
  21 F= -.72150769E+03 E0= -.72150769E+03  d E =-.721508E+03
  22 F= -.72164851E+03 E0= -.72164851E+03  d E =-.721649E+03
  23 F= -.72154317E+03 E0= -.72154317E+03  d E =-.721543E+03
  24 F= -.72166417E+03 E0= -.72166417E+03  d E =-.721664E+03
  25 F= -.72164749E+03 E0= -.72164749E+03  d E =-.721647E+03
  26 F= -.72167449E+03 E0= -.72167449E+03  d E =-.721674E+03
  27 F= -.72164710E+03 E0= -.72164710E+03  d E =-.721647E+03
  28 F= -.72168515E+03 E0= -.72168515E+03  d E =-.721685E+03
  29 F= -.72166499E+03 E0= -.72166499E+03  d E =-.721665E+03
  30 F= -.72168708E+03 E0= -.72168708E+03  d E =-.721687E+03
  31 F= -.72168587E+03 E0= -.72168587E+03  d E =-.721686E+03
  32 F= -.72168796E+03 E0= -.72168796E+03  d E =-.721688E+03
  33 F= -.72168671E+03 E0= -.72168671E+03  d E =-.721687E+03
  34 F= -.72168829E+03 E0= -.72168829E+03  d E =-.721688E+03
  35 F= -.72168593E+03 E0= -.72168593E+03  d E =-.721686E+03
   1 F= -.72168591E+03 E0= -.72168591E+03  d E =-.215950E-11

       N       E                     dE             d eps       ncg     rms          rms(c)
DAV:   1    -0.721685927943E+03   -0.72169E+03   -0.33755E-04   256   0.822E-02    0.261E-02
DAV:   2    -0.721685911597E+03    0.16346E-04   -0.95309E-05   216   0.439E-02    0.171E-02
DAV:   3    -0.721685912355E+03   -0.75872E-06   -0.15887E-04   216   0.497E-02    0.117E-02
DAV:   4    -0.721685910085E+03    0.22709E-05   -0.33093E-05   216   0.302E-02
   1 F= -.72168591E+03 E0= -.72168591E+03  d E =-.215950E-11

  free  energy   TOTEN  =      -721.68591008 eV
  energy  without entropy=     -721.68591008  energy(sigma->0) =     -721.68591008
```

At this charge every ion could keep its nominal one. It started from the perfect crystal's positions, slightly shaken. In 37 steps F fell by 4.69 eV, E0 ended at −721.6859 eV, and the largest force ended at 0.162 eV/Å. Its electrons are even in number, and this run had no unpaired spins. The relaxation and the second sampling of k took 26 min of wall time on 16 CPU cores.

Its atoms are B 1 to 24, O 25 to 65, Sr 66 to 69 and Sn 70 to 71. These are the relaxed atoms nearest to the defect, and any others that moved far.

| Atom | From the defect (Å) | Offset x, y, z (Å) | Moved (Å) |
|---|---|---|---|
| B14 | 1.68 | −0.15 −0.80 −1.48 | 0.26 |
| O34 | 1.83 | 1.14 −0.39 −1.37 | 0.61 |
| B17 | 1.89 | 1.01 −0.63 1.47 | 0.45 |
| O56 | 2.28 | 1.34 0.63 1.73 | 0.14 |
| O50 | 2.36 | −0.54 −2.03 −1.09 | 0.12 |
| O32 | 2.38 | −0.05 −1.25 2.02 | 0.08 |
| O40 | 2.39 | −1.07 0.11 −2.13 | 0.03 |
| O53 | 2.44 | 1.90 −1.39 0.65 | 0.14 |
| B20 | 2.66 | 2.38 −0.92 −0.73 | 0.17 |
| O42 | 2.76 | −1.67 2.08 −0.72 | 0.09 |
| Sn70 | 2.78 | −2.27 0.83 1.37 | 0.15 |
| Sr67 | 2.84 | 1.25 2.31 −1.08 | 0.10 |
| O65 | 2.89 | 0.08 2.57 1.31 | 0.04 |
| B9 | 2.89 | −2.20 1.04 −1.56 | 0.07 |
| B3 | 4.20 | 1.44 −1.25 −3.74 | 0.41 |

VASP's levels round the last filled one were these, in eV.

```
 k-point     1 :       0.2300   -0.1880    0.2080
  band No.  band energies     occupation
    187       2.7316      2.00000
    188       2.7812      2.00000
    189       2.8452      2.00000
    190       2.9193      2.00000
    191       3.6364      2.00000
    192       4.0077      2.00000
    193       8.6352      0.00000
    194       9.3629      0.00000
    195       9.4617      0.00000
    196       9.7586      0.00000
    197      10.1830      0.00000
    198      10.4039      0.00000
```

The mean potential at the atoms differs from the perfect cell's so that +0.160 eV is added to each, and the perfect cell's highest filled level, 4.042 eV, is taken away. The shares are from VASP's projections on the atoms.

| Band | Level (eV) | Filling | Atoms spanned | Largest shares |
|---|---|---|---|---|
| 192 | 0.13 | 1.00 | 6.6 | Sn71 35%, O64 8%, Sn70 6% |
| 193 | 4.75 | 0.00 | 7.6 | Sn70 31%, B14 12%, O34 7% |

VASP's potentials at the atoms were these, in eV.

```
       1 -29.7378       2 -30.0986       3 -30.0544       4 -30.4720       5 -29.8467
       6 -30.1557       7 -30.1621       8 -30.3182       9 -30.3231      10 -30.3010
      11 -30.1183      12 -30.5313      13 -29.8781      14 -30.7576      15 -29.5983
      16 -30.0023      17 -30.5479      18 -30.2378      19 -30.1143      20 -30.3596
      21 -30.0269      22 -30.1271      23 -30.2535      24 -30.0191      25 -74.1850
      26 -75.2429      27 -74.0946      28 -75.3299      29 -73.6135      30 -74.1575
      31 -74.0684      32 -74.9672      33 -75.2231      34 -75.0116      35 -74.1342
      36 -74.3123      37 -74.8671      38 -74.4906      39 -73.8813      40 -75.7999
      41 -75.3075      42 -74.2842      43 -74.8562      44 -74.3564      45 -74.0997
      46 -75.0705      47 -74.0014      48 -75.3628      49 -74.2682      50 -75.1198
      51 -74.2747      52 -73.9413      53 -75.7732      54 -74.1007      55 -75.0445
      56 -74.7899      57 -74.1070      58 -73.8194      59 -74.9226      60 -74.6372
      61 -75.1501      62 -75.1760      63 -74.1334      64 -74.3899      65 -73.9550
      66 -39.1597      67 -38.9485      68 -38.8589      69 -39.0645      70-106.9811
      71-106.7412
```

The point-charge model gives +0.432 eV for the images. Beyond 4.32 Å the 34 far atoms' potentials differ from the model's by +0.105 V, with a scatter of 0.212 V. So E_corr = 0.432 − (+2)(0.105) = +0.222 eV.

E_defect − E_perfect = −721.6859 − (−720.8383) = −0.848 eV.

With the second sampling of k the same atoms gave this.

```
   1 F= -.72156982E+03 E0= -.72156982E+03  d E =-.281241E-11
```

There the difference is −721.5698 − (−720.7272) = −0.843 eV. The error bar is √(0.005² + 0.424² + 0.008²), which is rounded to 0.43 eV.

Against the pure elements, with E_F = 0, E_f = −0.848 + (0.222) + (−5.676) + (+2)(3.495) = 0.69 ± 0.43 eV. It becomes 0.69 + (−2.53) = −1.84 eV when O-rich and 0.69 + (−3.43) = −2.75 eV when O-poor.

##### Charge +1

VASP printed this energy after each step of the relaxation, in eV, and then these last iterations.

```
   1 F= -.71329512E+03 E0= -.71329512E+03  d E =-.128033E-37  mag=     0.9999
   1 F= -.71349062E+03 E0= -.71349062E+03  d E =-.713491E+03  mag=     1.0000
   2 F= -.71394739E+03 E0= -.71394739E+03  d E =-.713947E+03  mag=     1.0000
   3 F= -.71323415E+03 E0= -.71323415E+03  d E =-.713234E+03  mag=     1.0000
   4 F= -.71417705E+03 E0= -.71417705E+03  d E =-.714177E+03  mag=     1.0000
   5 F= -.71388951E+03 E0= -.71388951E+03  d E =-.713890E+03  mag=     1.0000
   6 F= -.71439354E+03 E0= -.71439354E+03  d E =-.714394E+03  mag=     1.0000
   7 F= -.71425991E+03 E0= -.71425991E+03  d E =-.714260E+03  mag=     1.0000
   8 F= -.71442314E+03 E0= -.71442314E+03  d E =-.714423E+03  mag=     1.0000
   9 F= -.71439365E+03 E0= -.71439365E+03  d E =-.714394E+03  mag=     1.0000
  10 F= -.71445626E+03 E0= -.71445626E+03  d E =-.714456E+03  mag=     1.0000
  11 F= -.71441816E+03 E0= -.71441816E+03  d E =-.714418E+03  mag=     1.0000
  12 F= -.71448014E+03 E0= -.71448014E+03  d E =-.714480E+03  mag=     1.0000
  13 F= -.71445527E+03 E0= -.71445527E+03  d E =-.714455E+03  mag=     1.0000
  14 F= -.71448781E+03 E0= -.71448781E+03  d E =-.714488E+03  mag=     1.0000
  15 F= -.71447797E+03 E0= -.71447797E+03  d E =-.714478E+03  mag=     1.0000
  16 F= -.71448955E+03 E0= -.71448955E+03  d E =-.714490E+03  mag=     1.0000
  17 F= -.71447918E+03 E0= -.71447918E+03  d E =-.714479E+03  mag=     1.0000
  18 F= -.71449126E+03 E0= -.71449126E+03  d E =-.714491E+03  mag=     1.0000
  19 F= -.71448137E+03 E0= -.71448137E+03  d E =-.714481E+03  mag=     1.0000
  20 F= -.71449185E+03 E0= -.71449185E+03  d E =-.714492E+03  mag=     1.0000
  21 F= -.71448161E+03 E0= -.71448161E+03  d E =-.714482E+03  mag=     1.0000
   1 F= -.71448160E+03 E0= -.71448160E+03  d E =-.514409E-27  mag=     1.0000

       N       E                     dE             d eps       ncg     rms          rms(c)
DAV:   1    -0.714481608616E+03   -0.71448E+03   -0.13428E-04   464   0.658E-02    0.153E-02
DAV:   2    -0.714481603945E+03    0.46706E-05   -0.45049E-05   464   0.297E-02    0.117E-02
DAV:   3    -0.714481602314E+03    0.16319E-05   -0.56538E-05   464   0.341E-02    0.675E-03
DAV:   4    -0.714481601587E+03    0.72641E-06   -0.13575E-05   464   0.188E-02
   1 F= -.71448160E+03 E0= -.71448160E+03  d E =-.514409E-27  mag=     1.0000

  free  energy   TOTEN  =      -714.48160159 eV
  energy  without entropy=     -714.48160159  energy(sigma->0) =     -714.48160159
```

It has 1 electron more than the nominal charges would give. It started from the perfect crystal's positions, slightly shaken. In 23 steps F fell by 1.19 eV, E0 ended at −714.4816 eV, and the largest force ended at 0.155 eV/Å. The cell's moment is 1.00 μB. The relaxation and the second sampling of k took 16 min of wall time on 16 CPU cores.

Its atoms are B 1 to 24, O 25 to 65, Sr 66 to 69 and Sn 70 to 71. These are the relaxed atoms nearest to the defect, and any others that moved far or hold much spin, with the moments that VASP found in their spheres.

| Atom | From the defect (Å) | Offset x, y, z (Å) | Moved (Å) | Moment (μB) |
|---|---|---|---|---|
| B14 | 1.48 | −0.15 −0.77 −1.26 | 0.06 | 0.25 |
| B17 | 1.63 | 0.90 −0.57 1.23 | 0.20 | 0.05 |
| O56 | 2.23 | 1.36 0.63 1.65 | 0.21 | 0.03 |
| O34 | 2.28 | 1.24 −0.74 −1.76 | 0.07 | 0.03 |
| O32 | 2.34 | −0.03 −1.24 1.98 | 0.08 | 0.03 |
| O40 | 2.35 | −1.03 0.11 −2.11 | 0.04 | 0.02 |
| O53 | 2.40 | 1.87 −1.41 0.52 | 0.03 | 0.01 |
| O50 | 2.46 | −0.59 −2.09 −1.14 | 0.05 | 0.05 |
| O42 | 2.70 | −1.56 2.07 −0.75 | 0.03 | 0.00 |
| B20 | 2.77 | 2.43 −1.02 −0.85 | 0.01 | 0.00 |
| Sr67 | 2.80 | 1.22 2.29 −1.07 | 0.06 | 0.00 |
| B9 | 2.83 | −2.15 1.03 −1.53 | 0.03 | 0.00 |
| Sn70 | 2.90 | −2.30 0.76 1.58 | 0.12 | 0.01 |
| O65 | 2.91 | 0.09 2.60 1.31 | 0.06 | 0.00 |

VASP's levels round the last filled one were these, in eV.

```
 spin component 1
 k-point     1 :       0.2300   -0.1880    0.2080
  band No.  band energies     occupation
    188       2.7938      1.00000
    189       2.8442      1.00000
    190       2.9055      1.00000
    191       3.6836      1.00000
    192       3.9583      1.00000
    193       5.4952      1.00000
    194       9.3133      0.00000
    195       9.4068      0.00000
    196       9.8463      0.00000
    197       9.9488      0.00000
    198      10.1902      0.00000
    199      10.2788      0.00000
 spin component 2
 k-point     1 :       0.2300   -0.1880    0.2080
  band No.  band energies     occupation
    187       2.7364      1.00000
    188       2.7993      1.00000
    189       2.8485      1.00000
    190       2.9106      1.00000
    191       3.6964      1.00000
    192       3.9656      1.00000
    193       7.6797      0.00000
    194       9.3609      0.00000
    195       9.4304      0.00000
    196       9.9497      0.00000
    197       9.9903      0.00000
    198      10.3113      0.00000
```

The mean potential at the atoms differs from the perfect cell's so that +0.124 eV is added to each, and the perfect cell's highest filled level, 4.042 eV, is taken away. The shares are from VASP's projections on the atoms.

| Spin | Band | Level (eV) | Filling | Atoms spanned | Largest shares |
|---|---|---|---|---|---|
| up | 193 | 1.58 | 1.00 | 6.3 | B14 34%, O50 13%, O34 8% |
| up | 194 | 5.39 | 0.00 | 3.5 | Sn71 51%, Sn70 16%, O44 5% |
| down | 192 | 0.05 | 1.00 | 8.5 | Sn71 29%, Sn70 12%, O64 7% |
| down | 193 | 3.76 | 0.00 | 8.2 | B14 27%, B17 16%, O56 8% |

VASP's potentials at the atoms were these, in eV.

```
       1 -29.8354       2 -30.1970       3 -29.9428       4 -30.4374       5 -29.9702
       6 -30.1649       7 -30.1958       8 -30.3157       9 -30.0528      10 -30.3463
      11 -29.9884      12 -30.2973      13 -29.9473      14 -29.8266      15 -29.7144
      16 -30.0378      17 -30.3788      18 -30.1647      19 -30.1465      20 -30.4070
      21 -30.1251      22 -30.3060      23 -30.1273      24 -30.1198      25 -74.1616
      26 -75.2108      27 -74.0474      28 -75.2529      29 -73.6680      30 -74.2020
      31 -74.1794      32 -74.7652      33 -75.2953      34 -75.3968      35 -74.2297
      36 -74.1905      37 -74.3136      38 -74.6061      39 -73.9523      40 -75.4349
      41 -75.2807      42 -73.9157      43 -74.7299      44 -74.3541      45 -74.1564
      46 -75.0713      47 -74.2493      48 -75.3656      49 -73.8469      50 -74.5273
      51 -74.2309      52 -74.0176      53 -75.6731      54 -74.2253      55 -75.0945
      56 -74.6362      57 -74.1986      58 -73.9439      59 -74.5812      60 -74.0927
      61 -75.2167      62 -75.2187      63 -74.2209      64 -74.5196      65 -73.9689
      66 -39.1906      67 -39.1837      68 -38.9712      69 -39.1208      70-106.9390
      71-106.8652
```

The point-charge model gives +0.108 eV for the images. Beyond 4.32 Å the 34 far atoms' potentials differ from the model's by +0.110 V, with a scatter of 0.099 V. So E_corr = 0.108 − (+1)(0.110) = −0.002 eV.

E_defect − E_perfect = −714.4816 − (−720.8383) = 6.357 eV.

With the second sampling of k the same atoms gave this.

```
   1 F= -.71438904E+03 E0= -.71438904E+03  d E =-.574692E-17  mag=     0.9999
```

There the difference is −714.3890 − (−720.7272) = 6.338 eV. The error bar is √(0.019² + 0.099² + 0.016²), which is rounded to 0.10 eV.

Against the pure elements, with E_F = 0, E_f = 6.357 + (−0.002) + (−5.676) + (+1)(3.495) = 4.17 ± 0.10 eV. It becomes 4.17 + (−2.53) = 1.65 eV when O-rich and 4.17 + (−3.43) = 0.74 eV when O-poor.

##### Charge 0

VASP printed this energy after each step of the relaxation, in eV, and then these last iterations.

```
   1 F= -.70831806E+03 E0= -.70831806E+03  d E =-.301945E-20
   1 F= -.70655665E+03 E0= -.70655665E+03  d E =-.706557E+03
   2 F= -.70864384E+03 E0= -.70864384E+03  d E =-.708644E+03
   3 F= -.70867611E+03 E0= -.70867611E+03  d E =-.708676E+03
   4 F= -.70861906E+03 E0= -.70861906E+03  d E =-.708619E+03
   5 F= -.70875181E+03 E0= -.70875181E+03  d E =-.708752E+03
   6 F= -.70869910E+03 E0= -.70869910E+03  d E =-.708699E+03
   7 F= -.70878322E+03 E0= -.70878322E+03  d E =-.708783E+03
   8 F= -.70875253E+03 E0= -.70875253E+03  d E =-.708753E+03
   9 F= -.70878793E+03 E0= -.70878793E+03  d E =-.708788E+03
  10 F= -.70878075E+03 E0= -.70878075E+03  d E =-.708781E+03
  11 F= -.70879117E+03 E0= -.70879117E+03  d E =-.708791E+03
  12 F= -.70877981E+03 E0= -.70877981E+03  d E =-.708780E+03
  13 F= -.70879297E+03 E0= -.70879297E+03  d E =-.708793E+03
  14 F= -.70877958E+03 E0= -.70877958E+03  d E =-.708780E+03
  15 F= -.70879550E+03 E0= -.70879550E+03  d E =-.708796E+03
  16 F= -.70877718E+03 E0= -.70877718E+03  d E =-.708777E+03
  17 F= -.70879704E+03 E0= -.70879704E+03  d E =-.708797E+03
  18 F= -.70878186E+03 E0= -.70878186E+03  d E =-.708782E+03
   1 F= -.70878186E+03 E0= -.70878186E+03  d E =-.360734E-36
   1 F= -.70879701E+03 E0= -.70879701E+03  d E =-.121626E-42

       N       E                     dE             d eps       ncg     rms          rms(c)
...
DAV:   4    -0.708800943203E+03   -0.19815E-01   -0.26636E-01   480   0.143E+00    0.701E-01
DAV:   5    -0.708797516011E+03    0.34272E-02   -0.36222E-02   528   0.661E-01    0.303E-01
DAV:   6    -0.708797709267E+03   -0.19326E-03   -0.77694E-03   456   0.259E-01    0.203E-01
DAV:   7    -0.708796916253E+03    0.79301E-03   -0.29912E-03   520   0.275E-01    0.477E-02
DAV:   8    -0.708797054888E+03   -0.13864E-03   -0.18355E-03   448   0.121E-01    0.531E-02
DAV:   9    -0.708797006288E+03    0.48599E-04   -0.16678E-04   232   0.544E-02
   1 F= -.70879701E+03 E0= -.70879701E+03  d E =-.121626E-42

  free  energy   TOTEN  =      -708.79700629 eV
  energy  without entropy=     -708.79700629  energy(sigma->0) =     -708.79700629
```

It has 2 electrons more than the nominal charges would give. It started from PET-MAD's structure, slightly shaken. In 21 steps F fell by 0.48 eV, E0 ended at −708.7970 eV, and the largest force ended at 0.084 eV/Å. Its electrons are even in number, and this run had no unpaired spins. The relaxation and the second sampling of k took 12 min of wall time on 16 CPU cores.

Its atoms are B 1 to 24, O 25 to 65, Sr 66 to 69 and Sn 70 to 71. These are the relaxed atoms nearest to the defect, and any others that moved far.

| Atom | From the defect (Å) | Offset x, y, z (Å) | Moved (Å) |
|---|---|---|---|
| B17 | 1.18 | 0.64 −0.52 0.85 | 0.29 |
| B14 | 1.22 | −0.04 −0.73 −0.97 | 0.26 |
| O56 | 2.11 | 1.31 0.62 1.54 | 0.33 |
| O40 | 2.24 | −0.98 0.18 −2.01 | 0.16 |
| O32 | 2.27 | −0.05 −1.24 1.89 | 0.16 |
| O34 | 2.30 | 1.28 −0.76 −1.75 | 0.07 |
| O50 | 2.41 | −0.57 −2.06 −1.11 | 0.08 |
| O53 | 2.43 | 1.91 −1.43 0.47 | 0.06 |
| O42 | 2.71 | −1.59 2.09 −0.69 | 0.06 |
| Sr67 | 2.75 | 1.21 2.23 −1.06 | 0.03 |
| B9 | 2.80 | −2.12 1.03 −1.50 | 0.06 |
| B20 | 2.81 | 2.47 −1.03 −0.86 | 0.05 |
| O65 | 2.92 | 0.06 2.61 1.30 | 0.08 |
| Sn70 | 2.93 | −2.32 0.79 1.60 | 0.14 |

These pairs are much closer than any of their kind in the perfect crystal: B–B at 1.96 Å.

VASP's levels round the last filled one were these, in eV.

```
 k-point     1 :       0.2300   -0.1880    0.2080
  band No.  band energies     occupation
    188       2.8091      2.00000
    189       2.8650      2.00000
    190       2.9445      2.00000
    191       3.6975      2.00000
    192       3.9396      2.00000
    193       4.2531      2.00000
    194       9.2721      0.00000
    195       9.4035      0.00000
    196       9.6413      0.00000
    197       9.9393      0.00000
    198      10.1660      0.00000
    199      10.4464      0.00000
```

The mean potential at the atoms differs from the perfect cell's so that +0.067 eV is added to each, and the perfect cell's highest filled level, 4.042 eV, is taken away. The shares are from VASP's projections on the atoms.

| Band | Level (eV) | Filling | Atoms spanned | Largest shares |
|---|---|---|---|---|
| 193 | 0.28 | 1.00 | 9.9 | B14 20%, B17 16%, O50 11% |
| 194 | 5.30 | 0.00 | 2.2 | Sn71 66%, Sn70 6%, O27 4% |

E_defect − E_perfect = −708.7970 − (−720.8383) = 12.041 eV.

With the second sampling of k the same atoms gave this.

```
   1 F= -.70871465E+03 E0= -.70871465E+03  d E =-.148297E-12
```

There the difference is −708.7147 − (−720.7272) = 12.013 eV. The error bar is √(0.029² + 0.002²), which is rounded to 0.03 eV.

Against the pure elements, with E_F = 0, E_f = 12.041 + (−5.676) = 6.37 ± 0.03 eV. It becomes 6.37 + (−2.53) = 3.84 eV when O-rich and 6.37 + (−3.43) = 2.93 eV when O-poor.

##### Its transition levels

Its lowest states cross where E_F = (6.37 − (0.69))/2 = 2.84 eV, from +2 to 0.

#### The O interstitial, from void 1

##### Charge 0

VASP printed this energy after each step of the relaxation, in eV, and then these last iterations.

```
   1 F= -.72328449E+03 E0= -.72328449E+03  d E =-.412131E-15  mag=     0.0012
   1 F= -.72347939E+03 E0= -.72347939E+03  d E =-.723479E+03  mag=    -0.0000
   2 F= -.72317668E+03 E0= -.72317668E+03  d E =-.723177E+03  mag=    -0.0000
   3 F= -.72433361E+03 E0= -.72433361E+03  d E =-.724334E+03  mag=     0.0000
   4 F= -.72394192E+03 E0= -.72394192E+03  d E =-.723942E+03  mag=    -0.0000
   5 F= -.72457523E+03 E0= -.72457523E+03  d E =-.724575E+03  mag=    -0.0000
   6 F= -.72439726E+03 E0= -.72439726E+03  d E =-.724397E+03  mag=     0.0000
   7 F= -.72469133E+03 E0= -.72469133E+03  d E =-.724691E+03  mag=    -0.0000
   8 F= -.72465684E+03 E0= -.72465684E+03  d E =-.724657E+03  mag=    -0.0000
   9 F= -.72472951E+03 E0= -.72472951E+03  d E =-.724730E+03  mag=    -0.0000
  10 F= -.72470115E+03 E0= -.72470115E+03  d E =-.724701E+03  mag=    -0.0000
  11 F= -.72474131E+03 E0= -.72474131E+03  d E =-.724741E+03  mag=    -0.0000
  12 F= -.72473382E+03 E0= -.72473382E+03  d E =-.724734E+03  mag=     0.0000
  13 F= -.72474299E+03 E0= -.72474299E+03  d E =-.724743E+03  mag=     0.0000
  14 F= -.72473095E+03 E0= -.72473095E+03  d E =-.724731E+03  mag=     0.0000
  15 F= -.72474529E+03 E0= -.72474529E+03  d E =-.724745E+03  mag=     0.0000
  16 F= -.72473005E+03 E0= -.72473005E+03  d E =-.724730E+03  mag=     0.0000
  17 F= -.72474560E+03 E0= -.72474560E+03  d E =-.724746E+03  mag=     0.0000
  18 F= -.72472675E+03 E0= -.72472675E+03  d E =-.724727E+03  mag=     0.0000
   1 F= -.72472673E+03 E0= -.72472673E+03  d E =-.617414E-28  mag=    -0.0000
   1 F= -.72474559E+03 E0= -.72474559E+03  d E =-.183797E-35  mag=    -0.0000

       N       E                     dE             d eps       ncg     rms          rms(c)
...
DAV:   4    -0.724748966459E+03   -0.26626E-01   -0.32608E-01  1024   0.158E+00    0.877E-01
DAV:   5    -0.724746493138E+03    0.24733E-02   -0.49585E-02  1152   0.844E-01    0.389E-01
DAV:   6    -0.724746268166E+03    0.22497E-03   -0.10722E-02   928   0.318E-01    0.218E-01
DAV:   7    -0.724745498925E+03    0.76924E-03   -0.30304E-03  1024   0.279E-01    0.645E-02
DAV:   8    -0.724745621852E+03   -0.12293E-03   -0.21009E-03   928   0.138E-01    0.506E-02
DAV:   9    -0.724745585739E+03    0.36113E-04   -0.16394E-04   512   0.558E-02
   1 F= -.72474559E+03 E0= -.72474559E+03  d E =-.183797E-35  mag=    -0.0000

  free  energy   TOTEN  =      -724.74558574 eV
  energy  without entropy=     -724.74558574  energy(sigma->0) =     -724.74558574
```

It has 2 holes more than the nominal charges would give. It started from PET-MAD's structure, with the bonds round one or two ions bent to hold the extra charge, slightly shaken. In 21 steps F fell by 1.46 eV, E0 ended at −724.7456 eV, and the largest force ended at 0.107 eV/Å. The cell's moment is 0.00 μB. The relaxation and the second sampling of k took 8 min of wall time on 16 CPU cores.

Its atoms are B 1 to 24, O 25 to 67, Sr 68 to 71 and Sn 72 to 73. These are the relaxed atoms nearest to the defect, and any others that moved far or hold much spin, with the moments that VASP found in their spheres.

| Atom | From the defect (Å) | Offset x, y, z (Å) | Moved (Å) | Moment (μB) |
|---|---|---|---|---|
| O67 (the defect's) | 0.00 | 0.00 0.00 0.00 |  | 0.00 |
| Sn73 | 1.81 | −1.29 0.53 −1.15 | 0.42 | 0.00 |
| O40 | 2.34 | 0.48 0.79 2.15 | 0.33 | 0.00 |
| O53 | 2.40 | 1.39 −1.92 −0.38 | 0.28 | 0.00 |
| B15 | 2.44 | −0.77 0.12 2.31 | 0.04 | 0.00 |
| B5 | 2.45 | 1.92 −0.91 −1.23 | 0.04 | 0.00 |
| O55 | 2.65 | 1.14 −0.45 −2.34 | 0.06 | 0.00 |
| O36 | 2.66 | 2.60 0.17 −0.54 | 0.03 | 0.00 |
| O59 | 2.67 | −1.97 0.63 1.69 | 0.04 | 0.00 |
| O29 | 2.69 | −0.69 −1.32 2.24 | 0.06 | 0.00 |
| O45 | 2.79 | 1.33 2.20 −1.06 | 0.12 | 0.00 |
| O27 | 2.88 | −2.07 −1.97 0.33 | 0.04 | 0.00 |
| B6 | 2.89 | 0.90 2.08 1.80 | 0.06 | 0.00 |
| B7 | 2.90 | 2.41 1.59 −0.35 | 0.01 | 0.00 |

VASP's levels round the last filled one were these, in eV. The second spin's were the same.

```
 spin component 1
 k-point     1 :       0.2300   -0.1880    0.2080
  band No.  band energies     occupation
    194       3.0835      1.00000
    195       3.1398      1.00000
    196       3.6006      1.00000
    197       4.1336      1.00000
    198       4.6031      1.00000
    199       5.0041      1.00000
    200       7.8721      0.00000
    201       9.6828      0.00000
    202      10.2397      0.00000
    203      10.7323      0.00000
    204      10.8371      0.00000
    205      11.1910      0.00000
```

The mean potential at the atoms differs from the perfect cell's so that −0.034 eV is added to each, and the perfect cell's highest filled level, 4.042 eV, is taken away. The shares are from VASP's projections on the atoms.

| Band | Level (eV) | Filling | Atoms spanned | Largest shares |
|---|---|---|---|---|
| 198 | 0.53 | 1.00 | 2.3 | O67 64%, O45 6%, Sn73 5% |
| 199 | 0.93 | 1.00 | 2.3 | O67 64%, O40 11%, O53 8% |
| 200 | 3.80 | 0.00 | 3.9 | Sn73 44%, O67 22%, O39 8% |

E_defect − E_perfect = −724.7456 − (−720.8383) = −3.907 eV.

With the second sampling of k the same atoms gave this.

```
   1 F= -.72466587E+03 E0= -.72466587E+03  d E =-.102077E-12  mag=     0.0000
```

There the difference is −724.6659 − (−720.7272) = −3.939 eV. The error bar is √(0.031² + 0.006²), which is rounded to 0.03 eV.

Against the pure elements, with E_F = 0, E_f = −3.907 − (−5.676) = 1.77 ± 0.03 eV. It becomes 1.77 − (−2.53) = 4.29 eV when O-rich and 1.77 − (−3.43) = 5.20 eV when O-poor.

Another start, started with one Sn oxidised by two, ended at nearly the same energy, in 16 min of wall time on 16 CPU cores.

```
1 F= -.72474551E+03 E0= -.72474551E+03  d E =-.793351E-12
```

##### Charge −1

VASP printed this energy after each step of the relaxation, in eV, and then these last iterations.

```
   1 F= -.71553448E+03 E0= -.71553448E+03  d E =-.125954E-13  mag=     1.0000
   1 F= -.71720162E+03 E0= -.71720162E+03  d E =-.717202E+03  mag=     1.0000
   2 F= -.71735020E+03 E0= -.71735020E+03  d E =-.717350E+03  mag=     1.0000
   3 F= -.71709531E+03 E0= -.71709531E+03  d E =-.717095E+03  mag=     1.0000
   4 F= -.71765541E+03 E0= -.71765541E+03  d E =-.717655E+03  mag=     1.0000
   5 F= -.71737187E+03 E0= -.71737187E+03  d E =-.717372E+03  mag=     1.0000
   6 F= -.71774727E+03 E0= -.71774727E+03  d E =-.717747E+03  mag=     1.0000
   7 F= -.71761443E+03 E0= -.71761443E+03  d E =-.717614E+03  mag=     1.0000
   8 F= -.71778541E+03 E0= -.71778541E+03  d E =-.717785E+03  mag=     1.0000
   9 F= -.71773360E+03 E0= -.71773360E+03  d E =-.717734E+03  mag=     1.0000
  10 F= -.71780681E+03 E0= -.71780681E+03  d E =-.717807E+03  mag=     1.0000
  11 F= -.71779188E+03 E0= -.71779188E+03  d E =-.717792E+03  mag=     1.0000
  12 F= -.71780927E+03 E0= -.71780927E+03  d E =-.717809E+03  mag=     1.0000
  13 F= -.71779308E+03 E0= -.71779308E+03  d E =-.717793E+03  mag=     1.0000
  14 F= -.71781578E+03 E0= -.71781578E+03  d E =-.717816E+03  mag=     1.0000
  15 F= -.71778837E+03 E0= -.71778837E+03  d E =-.717788E+03  mag=     1.0000
  16 F= -.71781884E+03 E0= -.71781884E+03  d E =-.717819E+03  mag=     1.0000
  17 F= -.71781555E+03 E0= -.71781555E+03  d E =-.717816E+03  mag=     1.0000
  18 F= -.71782043E+03 E0= -.71782043E+03  d E =-.717820E+03  mag=     1.0000
  19 F= -.71781289E+03 E0= -.71781289E+03  d E =-.717813E+03  mag=     1.0000
  20 F= -.71782217E+03 E0= -.71782217E+03  d E =-.717822E+03  mag=     1.0000
  21 F= -.71781417E+03 E0= -.71781417E+03  d E =-.717814E+03  mag=     1.0000
  22 F= -.71782277E+03 E0= -.71782277E+03  d E =-.717823E+03  mag=     1.0000
  23 F= -.71781144E+03 E0= -.71781144E+03  d E =-.717811E+03  mag=     1.0000
   1 F= -.71781143E+03 E0= -.71781143E+03  d E =-.970706E-35  mag=     1.0000

       N       E                     dE             d eps       ncg     rms          rms(c)
DAV:   1    -0.717811435626E+03   -0.71781E+03   -0.71220E-05   448   0.369E-02    0.110E-02
DAV:   2    -0.717811433870E+03    0.17560E-05   -0.19828E-05   448   0.245E-02    0.719E-03
DAV:   3    -0.717811433357E+03    0.51358E-06   -0.18556E-05   448   0.193E-02    0.314E-03
DAV:   4    -0.717811433367E+03   -0.10215E-07   -0.40964E-06   448   0.109E-02
   1 F= -.71781143E+03 E0= -.71781143E+03  d E =-.970706E-35  mag=     1.0000

  free  energy   TOTEN  =      -717.81143337 eV
  energy  without entropy=     -717.81143337  energy(sigma->0) =     -717.81143337
```

It has 1 hole more than the nominal charges would give. It started from PET-MAD's structure, with the bonds round one or two ions bent to hold the extra charge, slightly shaken. In 25 steps F fell by 2.28 eV, E0 ended at −717.8114 eV, and the largest force ended at 0.209 eV/Å. The cell's moment is 1.00 μB. The relaxation and the second sampling of k took 20 min of wall time on 16 CPU cores.

Its atoms are B 1 to 24, O 25 to 67, Sr 68 to 71 and Sn 72 to 73. These are the relaxed atoms nearest to the defect, and any others that moved far or hold much spin, with the moments that VASP found in their spheres.

| Atom | From the defect (Å) | Offset x, y, z (Å) | Moved (Å) | Moment (μB) |
|---|---|---|---|---|
| O67 (the defect's) | 0.00 | 0.00 0.00 0.00 |  | 0.27 |
| Sn73 | 1.86 | −1.50 0.25 −1.07 | 0.14 | 0.36 |
| O40 | 2.26 | 0.14 0.78 2.12 | 0.49 | 0.01 |
| O53 | 2.38 | 1.10 −2.02 −0.60 | 0.34 | 0.00 |
| B5 | 2.40 | 1.63 −1.01 −1.45 | 0.03 | 0.00 |
| B15 | 2.45 | −1.09 0.06 2.19 | 0.09 | 0.00 |
| O36 | 2.50 | 2.36 0.10 −0.82 | 0.16 | 0.00 |
| Sr70 | 2.55 | 1.62 −1.12 1.62 | 0.22 | 0.01 |
| B7 | 2.63 | 2.09 1.51 −0.55 | 0.03 | 0.00 |
| B6 | 2.64 | 0.56 2.01 1.62 | 0.08 | 0.00 |
| O45 | 2.66 | 1.02 2.11 −1.26 | 0.13 | 0.00 |
| O29 | 2.70 | −1.02 −1.39 2.08 | 0.08 | 0.00 |
| O55 | 2.71 | 0.80 −0.55 −2.53 | 0.08 | 0.00 |
| O59 | 2.75 | −2.25 0.57 1.48 | 0.08 | 0.00 |

VASP's levels round the last filled one were these, in eV.

```
 spin component 1
 k-point     1 :       0.2300   -0.1880    0.2080
  band No.  band energies     occupation
    195       3.0902      1.00000
    196       3.4224      1.00000
    197       4.1205      1.00000
    198       4.7020      1.00000
    199       5.2037      1.00000
    200       6.0647      1.00000
    201       9.6729      0.00000
    202      10.0553      0.00000
    203      10.2254      0.00000
    204      10.8703      0.00000
    205      11.0570      0.00000
    206      11.2238      0.00000
 spin component 2
 k-point     1 :       0.2300   -0.1880    0.2080
  band No.  band energies     occupation
    194       3.0596      1.00000
    195       3.1003      1.00000
    196       3.5727      1.00000
    197       4.1493      1.00000
    198       4.8676      1.00000
    199       5.3983      1.00000
    200       7.1507      0.00000
    201       9.6874      0.00000
    202      10.1931      0.00000
    203      10.5948      0.00000
    204      10.8742      0.00000
    205      11.2415      0.00000
```

The mean potential at the atoms differs from the perfect cell's so that −0.067 eV is added to each, and the perfect cell's highest filled level, 4.042 eV, is taken away. The shares are from VASP's projections on the atoms.

| Spin | Band | Level (eV) | Filling | Atoms spanned | Largest shares |
|---|---|---|---|---|---|
| up | 198 | 0.59 | 1.00 | 2.5 | O67 62%, O45 7%, O53 5% |
| up | 199 | 1.09 | 1.00 | 2.5 | O67 61%, O40 12%, O53 9% |
| up | 200 | 1.96 | 1.00 | 3.9 | Sn73 44%, O67 22%, O39 9% |
| up | 201 | 5.56 | 0.00 | 2.2 | Sn72 67%, O60 4%, O44 4% |
| down | 198 | 0.76 | 1.00 | 2.3 | O67 65%, O45 7%, Sn73 5% |
| down | 199 | 1.29 | 1.00 | 2.4 | O67 62%, O40 12%, O53 8% |
| down | 200 | 3.04 | 0.00 | 3.6 | Sn73 45%, O67 26%, O39 7% |

VASP's potentials at the atoms were these, in eV.

```
       1 -29.8927       2 -30.0096       3 -29.8067       4 -29.9817       5 -29.6702
       6 -29.9209       7 -29.9205       8 -30.1244       9 -29.9510      10 -30.3013
      11 -29.9650      12 -30.1829      13 -29.7905      14 -30.1622      15 -29.6754
      16 -29.9801      17 -29.8975      18 -30.1198      19 -29.9975      20 -30.2985
      21 -29.9727      22 -30.1509      23 -29.8828      24 -30.1430      25 -74.0955
      26 -74.9174      27 -74.1331      28 -75.2378      29 -73.5828      30 -74.2162
      31 -74.1905      32 -73.8968      33 -74.8874      34 -74.0606      35 -75.1156
      36 -73.8535      37 -73.9018      38 -74.0959      39 -74.4526      40 -73.4320
      41 -75.1166      42 -75.0706      43 -73.9823      44 -74.4717      45 -73.7439
      46 -74.0602      47 -75.0431      48 -73.9051      49 -75.0291      50 -73.6503
      51 -74.1159      52 -74.0072      53 -73.4908      54 -75.1829      55 -73.8126
      56 -74.9101      57 -74.1160      58 -74.0888      59 -74.0150      60 -74.4198
      61 -73.9773      62 -75.1508      63 -75.1025      64 -73.8619      65 -74.4964
      66 -73.9503      67 -71.1242      68 -38.9733      69 -39.2902      70 -38.7546
      71 -39.2223      72-106.7163      73-106.3298
```

The point-charge model gives +0.108 eV for the images. Beyond 4.32 Å the 33 far atoms' potentials differ from the model's by −0.042 V, with a scatter of 0.090 V. So E_corr = 0.108 − (−1)(−0.042) = +0.066 eV.

E_defect − E_perfect = −717.8114 − (−720.8383) = 3.027 eV.

With the second sampling of k the same atoms gave this.

```
   1 F= -.71773213E+03 E0= -.71773213E+03  d E =-.121530E-43  mag=     1.0000
```

There the difference is −717.7321 − (−720.7272) = 2.995 eV. The error bar is √(0.032² + 0.090² + 0.017²), which is rounded to 0.10 eV.

Against the pure elements, with E_F = 0, E_f = 3.027 + (0.066) − (−5.676) + (−1)(3.495) = 5.27 ± 0.10 eV. It becomes 5.27 − (−2.53) = 7.80 eV when O-rich and 5.27 − (−3.43) = 8.71 eV when O-poor.

##### Charge −2

VASP printed this energy after each step of the relaxation, in eV, and then these last iterations.

```
   1 F= -.70634943E+03 E0= -.70634943E+03  d E =-.781692E-10
   1 F= -.70924467E+03 E0= -.70924467E+03  d E =-.709245E+03
   2 F= -.71062721E+03 E0= -.71062721E+03  d E =-.710627E+03
   3 F= -.71049378E+03 E0= -.71049378E+03  d E =-.710494E+03
   4 F= -.71100549E+03 E0= -.71100549E+03  d E =-.711005E+03
   5 F= -.71062738E+03 E0= -.71062738E+03  d E =-.710627E+03
   6 F= -.71116791E+03 E0= -.71116791E+03  d E =-.711168E+03
   7 F= -.71106700E+03 E0= -.71106700E+03  d E =-.711067E+03
   8 F= -.71120506E+03 E0= -.71120506E+03  d E =-.711205E+03
   9 F= -.71117789E+03 E0= -.71117789E+03  d E =-.711178E+03
  10 F= -.71122260E+03 E0= -.71122260E+03  d E =-.711223E+03
  11 F= -.71121241E+03 E0= -.71121241E+03  d E =-.711212E+03
  12 F= -.71122807E+03 E0= -.71122807E+03  d E =-.711228E+03
  13 F= -.71120167E+03 E0= -.71120167E+03  d E =-.711202E+03
  14 F= -.71124526E+03 E0= -.71124526E+03  d E =-.711245E+03
  15 F= -.71124053E+03 E0= -.71124053E+03  d E =-.711241E+03
  16 F= -.71124303E+03 E0= -.71124303E+03  d E =-.711243E+03
  17 F= -.71123317E+03 E0= -.71123317E+03  d E =-.711233E+03
  18 F= -.71124573E+03 E0= -.71124573E+03  d E =-.711246E+03
  19 F= -.71123048E+03 E0= -.71123048E+03  d E =-.711230E+03
  20 F= -.71124917E+03 E0= -.71124917E+03  d E =-.711249E+03
  21 F= -.71122511E+03 E0= -.71122511E+03  d E =-.711225E+03
   1 F= -.71124911E+03 E0= -.71124911E+03  d E =-.427816E-12

       N       E                     dE             d eps       ncg     rms          rms(c)
...
DAV:   4    -0.711254301426E+03   -0.33632E-01   -0.41239E-01   480   0.176E+00    0.908E-01
DAV:   5    -0.711250037752E+03    0.42637E-02   -0.56544E-02   544   0.802E-01    0.433E-01
DAV:   6    -0.711250004599E+03    0.33154E-04   -0.13929E-02   464   0.372E-01    0.260E-01
DAV:   7    -0.711249021655E+03    0.98294E-03   -0.42841E-03   624   0.321E-01    0.822E-02
DAV:   8    -0.711249223748E+03   -0.20209E-03   -0.34911E-03   448   0.165E-01    0.791E-02
DAV:   9    -0.711249111069E+03    0.11268E-03   -0.47692E-04   288   0.908E-02
   1 F= -.71124911E+03 E0= -.71124911E+03  d E =-.427816E-12

  free  energy   TOTEN  =      -711.24911107 eV
  energy  without entropy=     -711.24911107  energy(sigma->0) =     -711.24911107
```

At this charge every ion could keep its nominal one. It started from PET-MAD's structure, slightly shaken. In 23 steps F fell by 4.90 eV, E0 ended at −711.2491 eV, and the largest force ended at 0.211 eV/Å. Its electrons are even in number, and this run had no unpaired spins. The relaxation and the second sampling of k took 12 min of wall time on 16 CPU cores.

Its atoms are B 1 to 24, O 25 to 67, Sr 68 to 71 and Sn 72 to 73. These are the relaxed atoms nearest to the defect, and any others that moved far.

| Atom | From the defect (Å) | Offset x, y, z (Å) | Moved (Å) |
|---|---|---|---|
| O67 (the defect's) | 0.00 | 0.00 0.00 0.00 |  |
| Sn73 | 1.87 | −1.34 0.58 −1.17 | 0.14 |
| O40 | 2.27 | 0.04 1.11 1.98 | 0.53 |
| Sr70 | 2.29 | 1.55 −0.89 1.43 | 0.18 |
| O53 | 2.29 | 1.08 −1.83 −0.86 | 0.49 |
| B5 | 2.36 | 1.55 −0.73 −1.62 | 0.06 |
| B15 | 2.36 | −1.19 0.37 2.01 | 0.09 |
| O36 | 2.51 | 2.28 0.39 −0.99 | 0.16 |
| O29 | 2.56 | −1.20 −1.09 1.97 | 0.19 |
| B7 | 2.77 | 1.99 1.78 −0.72 | 0.05 |
| B6 | 2.77 | 0.47 2.31 1.45 | 0.09 |
| O55 | 2.79 | 0.71 −0.24 −2.68 | 0.09 |
| O59 | 2.82 | −2.34 0.88 1.31 | 0.08 |
| O45 | 2.87 | 0.88 2.33 −1.42 | 0.06 |

VASP's levels round the last filled one were these, in eV.

```
 k-point     1 :       0.2300   -0.1880    0.2080
  band No.  band energies     occupation
    195       3.1149      2.00000
    196       3.5012      2.00000
    197       4.1180      2.00000
    198       5.0981      2.00000
    199       5.8418      2.00000
    200       6.2228      2.00000
    201       9.5837      0.00000
    202       9.9981      0.00000
    203      10.2291      0.00000
    204      10.8229      0.00000
    205      11.1518      0.00000
    206      11.1881      0.00000
```

The mean potential at the atoms differs from the perfect cell's so that −0.067 eV is added to each, and the perfect cell's highest filled level, 4.042 eV, is taken away. The shares are from VASP's projections on the atoms.

| Band | Level (eV) | Filling | Atoms spanned | Largest shares |
|---|---|---|---|---|
| 198 | 0.99 | 1.00 | 2 | O67 70%, O29 6%, O36 5% |
| 199 | 1.73 | 1.00 | 2.5 | O67 61%, O40 12%, O53 11% |
| 200 | 2.11 | 1.00 | 3.6 | Sn73 44%, O67 28%, O65 7% |
| 201 | 5.47 | 0.00 | 2.1 | Sn72 68%, O44 6%, O60 4% |

VASP's potentials at the atoms were these, in eV.

```
       1 -29.8981       2 -30.1353       3 -29.9447       4 -30.1618       5 -29.7821
       6 -30.0127       7 -30.0691       8 -30.1796       9 -30.0714      10 -30.3483
      11 -30.0848      12 -30.2540      13 -29.9348      14 -30.2293      15 -29.7108
      16 -29.9602      17 -29.8717      18 -30.1748      19 -29.7809      20 -30.2360
      21 -29.8595      22 -30.0618      23 -29.8986      24 -30.2080      25 -74.1073
      26 -75.0906      27 -74.0649      28 -75.2954      29 -73.5141      30 -74.3128
      31 -74.2331      32 -73.9805      33 -74.8611      34 -74.1593      35 -75.1389
      36 -73.9005      37 -74.0179      38 -74.1678      39 -73.9947      40 -73.3760
      41 -75.2034      42 -75.1649      43 -74.1438      44 -74.5461      45 -74.0546
      46 -74.1780      47 -75.0752      48 -73.9194      49 -75.0188      50 -73.7842
      51 -74.1797      52 -74.0482      53 -73.4325      54 -75.1166      55 -74.0039
      56 -74.9144      57 -73.6912      58 -74.0511      59 -74.0062      60 -74.5113
      61 -74.0645      62 -75.1673      63 -75.0524      64 -73.7063      65 -73.8322
      66 -73.8629      67 -70.2521      68 -39.1040      69 -39.3017      70 -38.4811
      71 -39.4225      72-106.8743      73-104.9114
```

Sn73, 1.9 Å away, lies 1.9 V from the far atoms' median. So the alignment leaves out B19, B21 and O54.

The point-charge model gives +0.432 eV for the images. Beyond 4.32 Å the 29 remaining far atoms' potentials differ from the model's by −0.001 V, with a scatter of 0.156 V. So E_corr = 0.432 − (−2)(−0.001) = +0.431 eV.

E_defect − E_perfect = −711.2491 − (−720.8383) = 9.589 eV.

With the second sampling of k the same atoms gave this.

```
   1 F= -.71118534E+03 E0= -.71118534E+03  d E =-.776369E-47
```

There the difference is −711.1853 − (−720.7272) = 9.542 eV. The error bar is √(0.047² + 0.313² + 0.006²), which is rounded to 0.32 eV.

Against the pure elements, with E_F = 0, E_f = 9.589 + (0.431) − (−5.676) + (−2)(3.495) = 8.71 ± 0.32 eV. It becomes 8.71 − (−2.53) = 11.23 eV when O-rich and 8.71 − (−3.43) = 12.14 eV when O-poor.

##### Its transition levels

Its lowest states cross where E_F = (8.71 − (1.77))/2 = 3.47 eV, from 0 to −2.

### Self-trapping

A carrier can trap itself in the perfect crystal, if the ions' relaxation pays for its confinement. To test that, it's added to the perfect supercell and started on one ion of the kind that makes up its band's edge, which needn't be the best site.

#### An added hole

VASP printed this energy after each step of the relaxation, in eV, and then these last iterations.

```
   1 F= -.72424860E+03 E0= -.72424860E+03  d E =-.262631E-10  mag=     0.9997
   1 F= -.72344186E+03 E0= -.72344186E+03  d E =-.723442E+03  mag=     1.0000
   2 F= -.72474243E+03 E0= -.72474243E+03  d E =-.724742E+03  mag=     1.0000
   3 F= -.72397677E+03 E0= -.72397677E+03  d E =-.723977E+03  mag=     1.0000
   4 F= -.72488136E+03 E0= -.72488136E+03  d E =-.724881E+03  mag=     1.0000
   5 F= -.72486965E+03 E0= -.72486965E+03  d E =-.724870E+03  mag=     1.0000
   6 F= -.72490797E+03 E0= -.72490797E+03  d E =-.724908E+03  mag=     1.0000
   7 F= -.72486540E+03 E0= -.72486540E+03  d E =-.724865E+03  mag=     1.0000
   8 F= -.72495384E+03 E0= -.72495384E+03  d E =-.724954E+03  mag=     1.0000
   9 F= -.72489252E+03 E0= -.72489252E+03  d E =-.724893E+03  mag=     1.0000
  10 F= -.72495914E+03 E0= -.72495914E+03  d E =-.724959E+03  mag=     1.0000
  11 F= -.72495885E+03 E0= -.72495885E+03  d E =-.724959E+03  mag=     1.0000
  12 F= -.72496643E+03 E0= -.72496643E+03  d E =-.724966E+03  mag=     1.0000
  13 F= -.72496657E+03 E0= -.72496657E+03  d E =-.724967E+03  mag=     1.0000
  14 F= -.72497789E+03 E0= -.72497789E+03  d E =-.724978E+03  mag=     1.0000
  15 F= -.72496675E+03 E0= -.72496675E+03  d E =-.724967E+03  mag=     1.0000
  16 F= -.72498744E+03 E0= -.72498744E+03  d E =-.724987E+03  mag=     1.0000
  17 F= -.72497480E+03 E0= -.72497480E+03  d E =-.724975E+03  mag=     1.0000
  18 F= -.72500519E+03 E0= -.72500519E+03  d E =-.725005E+03  mag=     1.0000
  19 F= -.72496344E+03 E0= -.72496344E+03  d E =-.724963E+03  mag=     1.0000
  20 F= -.72502451E+03 E0= -.72502451E+03  d E =-.725025E+03  mag=     1.0000
  21 F= -.72503116E+03 E0= -.72503116E+03  d E =-.725031E+03  mag=     1.0000
  22 F= -.72502568E+03 E0= -.72502568E+03  d E =-.725026E+03  mag=     1.0000
  23 F= -.72503596E+03 E0= -.72503596E+03  d E =-.725036E+03  mag=     1.0000
  24 F= -.72501941E+03 E0= -.72501941E+03  d E =-.725019E+03  mag=     1.0000
  25 F= -.72503962E+03 E0= -.72503962E+03  d E =-.725040E+03  mag=     1.0000
  26 F= -.72501906E+03 E0= -.72501906E+03  d E =-.725019E+03  mag=     1.0000
  27 F= -.72504199E+03 E0= -.72504199E+03  d E =-.725042E+03  mag=     1.0000
  28 F= -.72503863E+03 E0= -.72503863E+03  d E =-.725039E+03  mag=     1.0000
  29 F= -.72504228E+03 E0= -.72504228E+03  d E =-.725042E+03  mag=     1.0000
  30 F= -.72503712E+03 E0= -.72503712E+03  d E =-.725037E+03  mag=     1.0000
  31 F= -.72504312E+03 E0= -.72504312E+03  d E =-.725043E+03  mag=     1.0000
  32 F= -.72503716E+03 E0= -.72503716E+03  d E =-.725037E+03  mag=     1.0000
   1 F= -.72503716E+03 E0= -.72503716E+03  d E =-.178203E-23  mag=     1.0000

       N       E                     dE             d eps       ncg     rms          rms(c)
DAV:   1    -0.725037172286E+03   -0.72504E+03   -0.31320E-04   544   0.802E-02    0.242E-02
DAV:   2    -0.725037157541E+03    0.14744E-04   -0.88374E-05   464   0.419E-02    0.167E-02
DAV:   3    -0.725037159477E+03   -0.19356E-05   -0.17443E-04   488   0.512E-02    0.133E-02
DAV:   4    -0.725037155171E+03    0.43058E-05   -0.34671E-05   464   0.296E-02
   1 F= -.72503716E+03 E0= -.72503716E+03  d E =-.178203E-23  mag=     1.0000

  free  energy   TOTEN  =      -725.03715517 eV
  energy  without entropy=     -725.03715517  energy(sigma->0) =     -725.03715517
```

It started from the perfect crystal's positions, with the bonds round one or two ions bent to hold the extra charge, slightly shaken. In 34 steps F fell by 0.79 eV, E0 ended at −725.0372 eV, and the largest force ended at 0.140 eV/Å. The cell's moment is 1.00 μB. The relaxation and the second sampling of k took 27 min of wall time on 16 CPU cores.

Its atoms are B 1 to 24, O 25 to 66, Sr 67 to 70 and Sn 71 to 72. These are the relaxed atoms nearest to the carrier, which is placed at the centre of the change in the moments, and any others that moved far or hold much spin, with the moments that VASP found in their spheres.

| Atom | From the carrier (Å) | Offset x, y, z (Å) | Moved (Å) | Moment (μB) |
|---|---|---|---|---|
| Sn72 | 0.07 | 0.06 0.04 0.02 | 0.39 | 0.39 |
| O57 | 2.12 | −2.11 −0.04 0.17 | 0.03 | 0.01 |
| O65 | 2.20 | −1.03 1.93 −0.17 | 0.06 | 0.07 |
| O39 | 2.28 | −0.35 −0.38 −2.22 | 0.10 | 0.08 |
| O27 | 2.31 | −0.55 −2.04 0.95 | 0.16 | 0.09 |
| O59 | 2.40 | −0.54 0.39 2.31 | 0.06 | 0.05 |
| B19 | 2.76 | −2.34 1.42 0.37 | 0.04 | 0.00 |
| O54 | 2.85 | −1.63 −2.03 −1.17 | 0.01 | 0.00 |
| B10 | 2.93 | −0.71 −2.84 −0.25 | 0.03 | 0.00 |
| O64 | 3.08 | 1.07 1.47 −2.48 | 0.10 | 0.01 |
| B17 | 3.08 | −2.80 −1.15 −0.57 | 0.04 | 0.00 |
| O28 | 3.09 | 0.68 −2.90 −0.83 | 0.02 | 0.00 |
| B15 | 3.10 | 0.66 −0.13 3.02 | 0.04 | 0.00 |
| O40 | 3.14 | 1.85 0.47 2.50 | 0.05 | 0.02 |

VASP's levels round the last filled one were these, in eV.

```
 spin component 1
 k-point     1 :       0.2300   -0.1880    0.2080
  band No.  band energies     occupation
    191       2.8852      1.00000
    192       2.9176      1.00000
    193       2.9842      1.00000
    194       3.0400      1.00000
    195       3.6388      1.00000
    196       4.0323      1.00000
    197       9.4667      0.00000
    198       9.5542      0.00000
    199      10.0323      0.00000
    200      10.1351      0.00000
    201      10.5721      0.00000
    202      10.9243      0.00000
 spin component 2
 k-point     1 :       0.2300   -0.1880    0.2080
  band No.  band energies     occupation
    190       2.8086      1.00000
    191       2.9070      1.00000
    192       2.9387      1.00000
    193       3.0049      1.00000
    194       3.0727      1.00000
    195       4.0247      1.00000
    196       4.5624      0.00000
    197       9.5751      0.00000
    198       9.9617      0.00000
    199      10.2040      0.00000
    200      10.5319      0.00000
    201      10.7027      0.00000
```

The mean potential at the atoms differs from the perfect cell's so that +0.035 eV is added to each, and the perfect cell's highest filled level, 4.042 eV, is taken away. The shares are from VASP's projections on the atoms.

| Spin | Band | Level (eV) | Filling | Atoms spanned | Largest shares |
|---|---|---|---|---|---|
| up | 196 | 0.03 | 1.00 | 5.4 | Sn71 40%, O60 7%, O48 7% |
| up | 197 | 5.46 | 0.00 | 2.3 | Sn72 65%, O27 5%, O39 5% |
| down | 195 | 0.02 | 1.00 | 5.2 | Sn71 41%, O60 8%, O48 7% |
| down | 196 | 0.56 | 0.00 | 4.1 | Sn72 47%, O27 9%, O39 9% |

VASP's potentials at the atoms were these, in eV.

```
       1 -30.0337       2 -29.9868       3 -29.6979       4 -29.9856       5 -29.7564
       6 -30.0070       7 -29.9153       8 -30.1440       9 -29.8652      10 -30.4654
      11 -29.8223      12 -30.0993      13 -29.8032      14 -29.9815      15 -29.8843
      16 -30.1354      17 -29.9978      18 -30.1083      19 -30.3416      20 -30.2962
      21 -29.9867      22 -30.3244      23 -29.7484      24 -30.3388      25 -74.1494
      26 -75.0110      27 -74.9098      28 -75.1893      29 -73.7800      30 -74.0426
      31 -74.0806      32 -73.9840      33 -75.0846      34 -73.9529      35 -75.0291
      36 -74.0180      37 -74.0074      38 -74.0216      39 -74.8329      40 -73.9872
      41 -75.0527      42 -75.1110      43 -73.7668      44 -74.5968      45 -73.8925
      46 -74.0976      47 -75.1130      48 -74.1206      49 -75.0977      50 -73.6147
      51 -73.9382      52 -73.9564      53 -73.9846      54 -75.3382      55 -73.8109
      56 -75.0952      57 -74.7676      58 -74.0756      59 -74.6668      60 -74.3929
      61 -73.8927      62 -75.1436      63 -75.3703      64 -73.6789      65 -75.1008
      66 -74.1955      67 -38.9796      68 -38.9829      69 -38.9233      70 -38.8641
      71-106.7362      72-108.1234
```

The point-charge model gives +0.108 eV for the images. Beyond 4.32 Å the 26 far atoms' potentials differ from the model's by −0.044 V, with a scatter of 0.089 V. So E_corr = 0.108 − (+1)(−0.044) = +0.152 eV.

E_defect − E_perfect = −725.0372 − (−720.8383) = −4.199 eV.

With the second sampling of k the same atoms gave this.

```
   1 F= -.72494550E+03 E0= -.72494550E+03  d E =-.546570E-28  mag=     1.0000
```

There the difference is −724.9455 − (−720.7272) = −4.218 eV. The error bar is √(0.019² + 0.089² + 0.012²), which is rounded to 0.09 eV.

Against a free hole at the band's edge its energy is −4.199 + 0.152 + (+1)(3.495) = −0.55 ± 0.09 eV, or +0.02 eV with the edge of r²SCAN+rVV10. A negative value means that it traps itself.

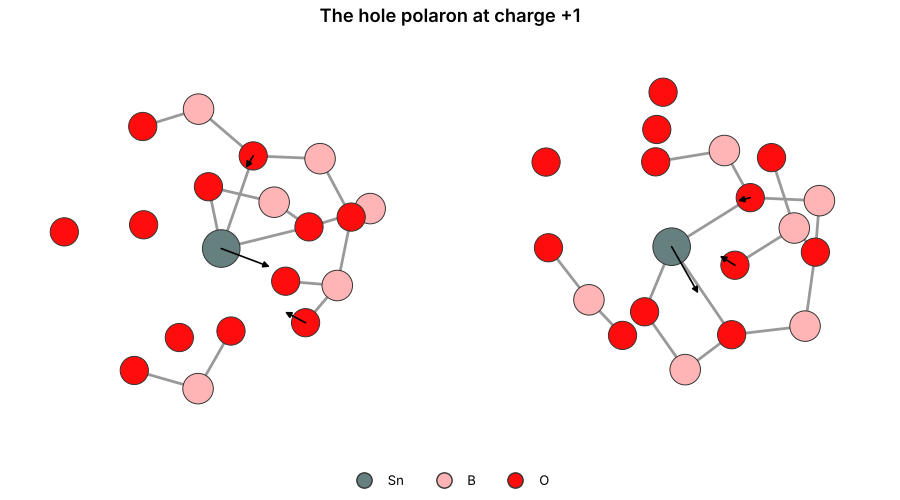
The relaxed atoms within 3.3 Å of the hole polaron at charge +1, in two views. An arrow starts at an atom's new place and shows the move that brought it there, 3 times enlarged, where that is over 0.1 Å.

#### An added electron

VASP printed this energy after each step of the relaxation, in eV, and then these last iterations.

```
   1 F= -.71102154E+03 E0= -.71102154E+03  d E =-.100872E-05  mag=     1.0000
   1 F= -.71162770E+03 E0= -.71162770E+03  d E =-.711628E+03  mag=     0.9999
   2 F= -.71134022E+03 E0= -.71134022E+03  d E =-.711340E+03  mag=     1.0006
   3 F= -.71179035E+03 E0= -.71179035E+03  d E =-.711790E+03  mag=     0.9998
   4 F= -.71172560E+03 E0= -.71172560E+03  d E =-.711726E+03  mag=     0.9997
   5 F= -.71182863E+03 E0= -.71182863E+03  d E =-.711829E+03  mag=     1.0004
   6 F= -.71176496E+03 E0= -.71176496E+03  d E =-.711765E+03  mag=     0.9999
   7 F= -.71183735E+03 E0= -.71183735E+03  d E =-.711837E+03  mag=     1.0001
   8 F= -.71182322E+03 E0= -.71182322E+03  d E =-.711823E+03  mag=     1.0000
   9 F= -.71183856E+03 E0= -.71183856E+03  d E =-.711839E+03  mag=     1.0000
  10 F= -.71182584E+03 E0= -.71182584E+03  d E =-.711826E+03  mag=     0.9999
  11 F= -.71184499E+03 E0= -.71184499E+03  d E =-.711845E+03  mag=     1.0000
  12 F= -.71182691E+03 E0= -.71182691E+03  d E =-.711827E+03  mag=     0.9999
  13 F= -.71185510E+03 E0= -.71185510E+03  d E =-.711855E+03  mag=     1.0001
  14 F= -.71183281E+03 E0= -.71183281E+03  d E =-.711833E+03  mag=     0.9999
  15 F= -.71186101E+03 E0= -.71186101E+03  d E =-.711861E+03  mag=     1.0000
  16 F= -.71185635E+03 E0= -.71185635E+03  d E =-.711856E+03  mag=     1.0000
  17 F= -.71186520E+03 E0= -.71186520E+03  d E =-.711865E+03  mag=     1.0000
  18 F= -.71185573E+03 E0= -.71185573E+03  d E =-.711856E+03  mag=     1.0000
  19 F= -.71186965E+03 E0= -.71186965E+03  d E =-.711870E+03  mag=     0.9999
  20 F= -.71185296E+03 E0= -.71185296E+03  d E =-.711853E+03  mag=     1.0001
  21 F= -.71187123E+03 E0= -.71187123E+03  d E =-.711871E+03  mag=     1.0000
  22 F= -.71184575E+03 E0= -.71184575E+03  d E =-.711846E+03  mag=     1.0000
  23 F= -.71187312E+03 E0= -.71187312E+03  d E =-.711873E+03  mag=     1.0000
  24 F= -.71186996E+03 E0= -.71186996E+03  d E =-.711870E+03  mag=     1.0000
  25 F= -.71187426E+03 E0= -.71187426E+03  d E =-.711874E+03  mag=     1.0000
  26 F= -.71186899E+03 E0= -.71186899E+03  d E =-.711869E+03  mag=     1.0001
   1 F= -.71186893E+03 E0= -.71186893E+03  d E =-.218651E-11  mag=     1.0000

       N       E                     dE             d eps       ncg     rms          rms(c)
DAV:   1    -0.711868958209E+03   -0.71187E+03   -0.47408E-04   664   0.981E-02    0.308E-02
DAV:   2    -0.711868935426E+03    0.22783E-04   -0.12449E-04   448   0.486E-02    0.207E-02
DAV:   3    -0.711868937623E+03   -0.21974E-05   -0.24867E-04   496   0.591E-02    0.155E-02
DAV:   4    -0.711868933110E+03    0.45129E-05   -0.45811E-05   448   0.342E-02
   1 F= -.71186893E+03 E0= -.71186893E+03  d E =-.218651E-11  mag=     1.0000

  free  energy   TOTEN  =      -711.86893311 eV
  energy  without entropy=     -711.86893311  energy(sigma->0) =     -711.86893311
```

It started from the perfect crystal's positions, with the bonds round one or two ions bent to hold the extra charge, slightly shaken. In 28 steps F fell by 0.85 eV, E0 ended at −711.8689 eV, and the largest force ended at 0.129 eV/Å. The cell's moment is 1.00 μB. The relaxation and the second sampling of k took 21 min of wall time on 16 CPU cores.

Its atoms are B 1 to 24, O 25 to 66, Sr 67 to 70 and Sn 71 to 72. These are the relaxed atoms nearest to the carrier, which is placed at the centre of the change in the moments, and any others that moved far or hold much spin, with the moments that VASP found in their spheres.

| Atom | From the carrier (Å) | Offset x, y, z (Å) | Moved (Å) | Moment (μB) |
|---|---|---|---|---|
| Sn71 | 0.00 | 0.00 0.00 0.00 | 0.20 | 0.45 |
| O44 | 2.49 | −1.67 1.84 −0.18 | 0.07 | 0.01 |
| O60 | 2.52 | −0.95 −0.47 −2.29 | 0.05 | 0.01 |
| O38 | 2.67 | −1.10 0.27 2.42 | 0.01 | 0.00 |
| O34 | 2.73 | 2.06 −0.75 −1.62 | 0.01 | 0.00 |
| O36 | 2.82 | −2.80 −0.16 0.33 | 0.15 | 0.01 |
| O43 | 2.86 | 0.54 1.35 −2.46 | 0.13 | 0.01 |
| O66 | 2.95 | 2.24 1.90 −0.32 | 0.15 | 0.03 |
| O32 | 2.95 | 2.07 −2.06 0.42 | 0.03 | 0.00 |
| O48 | 2.96 | −1.30 −2.40 1.13 | 0.20 | 0.03 |
| O61 | 2.97 | 1.32 0.37 2.63 | 0.03 | 0.00 |
| B3 | 3.07 | 0.08 −0.24 3.06 | 0.01 | 0.00 |
| O49 | 3.11 | 0.12 −3.02 −0.74 | 0.02 | 0.01 |
| B17 | 3.11 | 2.82 −1.23 −0.49 | 0.00 | 0.00 |

VASP's levels round the last filled one were these, in eV.

```
 spin component 1
 k-point     1 :       0.2300   -0.1880    0.2080
  band No.  band energies     occupation
    192       2.8925      1.00000
    193       2.9288      1.00000
    194       3.0505      1.00000
    195       3.7450      1.00000
    196       4.0218      1.00000
    197       8.7573      1.00000
    198       9.3087      0.00000
    199       9.9231      0.00000
    200      10.0730      0.00000
    201      10.3123      0.00000
    202      10.6047      0.00000
    203      11.2082      0.00000
 spin component 2
 k-point     1 :       0.2300   -0.1880    0.2080
  band No.  band energies     occupation
    191       2.8621      1.00000
    192       2.9139      1.00000
    193       2.9613      1.00000
    194       3.0814      1.00000
    195       3.8812      1.00000
    196       4.3390      1.00000
    197       9.3301      0.00000
    198      10.0275      0.00000
    199      10.1448      0.00000
    200      10.3156      0.00000
    201      10.5666      0.00000
    202      10.8806      0.00000
```

The mean potential at the atoms differs from the perfect cell's so that +0.019 eV is added to each, and the perfect cell's highest filled level, 4.042 eV, is taken away. The shares are from VASP's projections on the atoms.

| Spin | Band | Level (eV) | Filling | Atoms spanned | Largest shares |
|---|---|---|---|---|---|
| up | 197 | 4.73 | 1.00 | 1.9 | Sn71 73%, O66 5%, O48 4% |
| up | 198 | 5.29 | 0.00 | 2.1 | Sn72 68%, O45 5%, Sn71 5% |
| down | 196 | 0.32 | 1.00 | 4.5 | Sn71 45%, O44 7%, O60 6% |
| down | 197 | 5.31 | 0.00 | 2 | Sn72 70%, O45 6%, O39 4% |

VASP's potentials at the atoms were these, in eV.

```
       1 -29.9499       2 -30.2370       3 -29.9201       4 -30.1808       5 -29.8229
       6 -30.2042       7 -29.9098       8 -30.2687       9 -29.9546      10 -30.1973
      11 -29.9617      12 -30.2492      13 -29.8906      14 -30.2811      15 -29.8922
      16 -30.0166      17 -29.9128      18 -30.2509      19 -29.9709      20 -30.3710
      21 -30.2131      22 -30.2343      23 -30.1304      24 -30.2326      25 -74.1697
      26 -75.1806      27 -74.0327      28 -75.0909      29 -73.7760      30 -74.2131
      31 -74.2031      32 -74.0673      33 -75.0925      34 -74.1103      35 -75.2103
      36 -73.7565      37 -74.1056      38 -74.1389      39 -74.6912      40 -74.0714
      41 -75.2265      42 -75.1842      43 -73.7859      44 -74.2062      45 -74.1337
      46 -74.1606      47 -75.0608      48 -73.8907      49 -75.2254      50 -73.7350
      51 -74.3066      52 -74.1993      53 -73.8818      54 -75.1526      55 -74.2086
      56 -75.0957      57 -73.8857      58 -74.2784      59 -74.0971      60 -74.2244
      61 -74.0482      62 -75.3152      63 -75.1866      64 -74.2056      65 -74.4882
      66 -73.8400      67 -39.1900      68 -39.1893      69 -39.0952      70 -39.2348
      71-105.2326      72-106.9970
```

The point-charge model gives +0.108 eV for the images. Beyond 4.32 Å the 27 far atoms' potentials differ from the model's by +0.060 V, with a scatter of 0.095 V. So E_corr = 0.108 − (−1)(0.060) = +0.168 eV.

E_defect − E_perfect = −711.8689 − (−720.8383) = 8.969 eV.

With the second sampling of k the same atoms gave this.

```
   1 F= -.71177557E+03 E0= -.71177557E+03  d E =-.153632E-11  mag=     1.0000
```

There the difference is −711.7756 − (−720.7272) = 8.952 eV. The error bar is √(0.018² + 0.095² + 0.011²), which is rounded to 0.10 eV.

Against a free electron at the band's edge its energy is 8.969 + 0.168 + (−1)(9.394) = −0.26 ± 0.10 eV, or +0.02 eV with the edge of r²SCAN+rVV10. A negative value means that it traps itself.

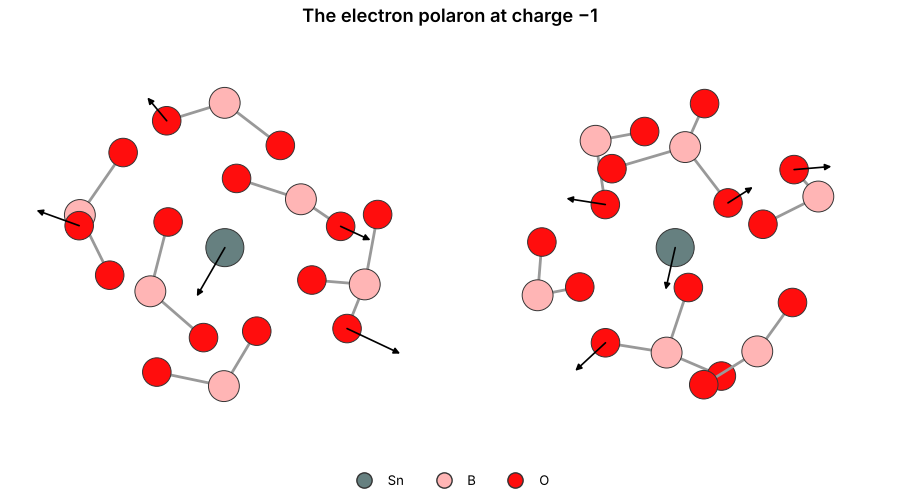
The relaxed atoms within 3.3 Å of the electron polaron at charge −1, in two views. An arrow starts at an atom's new place and shows the move that brought it there, 6 times enlarged, where that is over 0.1 Å.

### All the formation energies

| Defect | Charge | O-rich (eV) | O-poor (eV) | Error bar (eV) |
|---|---|---|---|---|
| Sr vacancy | 0 | 3.16 | 4.07 | 0.04 |
| Sr vacancy | −1 | 3.90 | 4.81 | 0.16 |
| Sr vacancy | −2 | 4.95 | 5.85 | 0.29 |
| Sr interstitial | +2 | 4.31 | 3.41 | 0.43 |
| Sr interstitial | +1 | 8.32 | 7.41 | 0.16 |
| Sr interstitial | 0 | 12.46 | 11.55 | 0.01 |
| Sr-on-Sn antisite | 0 | −0.02 | −0.02 | 0.03 |
| Sr-on-B antisite | +1 | 4.44 | 4.89 | 0.38 |
| Sr-on-B antisite | 0 | 7.90 | 8.36 | 0.03 |
| Sr-on-B antisite | −1 | 10.37 | 10.82 | 0.18 |
| Sn vacancy | −1 | 4.51 | 5.42 | 0.36 |
| Sn vacancy | −2 | 5.39 | 6.30 | 0.32 |
| Sn interstitial | +2 | 3.28 | 2.37 | 0.92 |
| Sn interstitial | +1 | 6.78 | 5.87 | 0.22 |
| Sn interstitial | 0 | 10.44 | 9.53 | 0.02 |
| Sn-on-Sr antisite | 0 | 0.00 | 0.00 | 0.03 |
| Sn-on-Sr antisite | −1 | 5.44 | 5.44 | 0.07 |
| Sn-on-Sr antisite | −2 | 11.03 | 11.03 | 0.36 |
| Sn-on-B antisite | +1 | 2.61 | 3.06 | 0.10 |
| Sn-on-B antisite | 0 | 6.19 | 6.65 | 0.02 |
| Sn-on-B antisite | −1 | 9.13 | 9.58 | 0.16 |
| B vacancy | +1 | 4.08 | 5.44 | 0.23 |
| B vacancy | 0 | 4.86 | 6.22 | 0.06 |
| B vacancy | −1 | 6.04 | 7.40 | 0.20 |
| B vacancy | −2 | 7.72 | 9.08 | 0.43 |
| B vacancy | −3 | 10.08 | 11.44 | 0.83 |
| B interstitial | +3 | −1.21 | −2.58 | 0.90 |
| B interstitial | +2 | 1.75 | 0.39 | 0.37 |
| B interstitial | +1 | 5.07 | 3.71 | 0.14 |
| B-on-Sr antisite | +1 | 1.03 | 0.58 | 0.17 |
| B-on-Sr antisite | 0 | 5.19 | 4.74 | 0.04 |
| B-on-Sr antisite | −1 | 8.74 | 8.28 | 0.11 |
| B-on-Sn antisite | +1 | 1.39 | 0.93 | 0.17 |
| B-on-Sn antisite | 0 | 5.46 | 5.01 | 0.06 |
| B-on-Sn antisite | −1 | 8.75 | 8.29 | 0.14 |
| O vacancy | +2 | −1.84 | −2.75 | 0.43 |
| O vacancy | +1 | 1.65 | 0.74 | 0.10 |
| O vacancy | 0 | 3.84 | 2.93 | 0.03 |
| O interstitial | 0 | 4.29 | 5.20 | 0.03 |
| O interstitial | −1 | 7.80 | 8.71 | 0.10 |
| O interstitial | −2 | 11.23 | 12.14 | 0.32 |

These are for a Fermi level at the valence band's top, and each grows by its charge times the Fermi level.

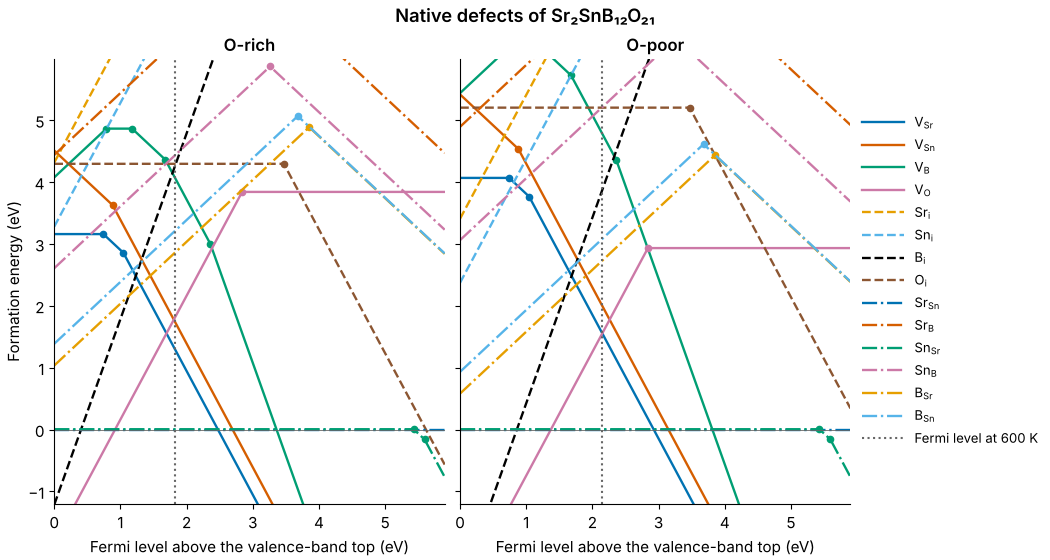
Each defect's formation energy against the Fermi level, in the lowest of the charge states that gave an energy, under O-rich and O-poor conditions. A line's slope is the charge, and a dot is a transition level. Vacancies (V) are solid, interstitials (i) dashed and antisites dash-dotted. The dotted line is the Fermi level at which the undoped crystal is neutral at 600 K. Lines above 6.0 eV or below −1.2 eV are cut off.

| Defect | Transition levels (eV above the valence band's top) |
|---|---|
| Sr vacancy | (0/−1) at 0.74 ± 0.17; (−1/−2) at 1.04 ± 0.33 (at 0 a hole is on a host Sn 3.7 Å away) (at −1 the hole is on a host Sn 3.9 Å away) |
| Sr interstitial | (+2/+1) at 4.00 ± 0.46; (+1/0) at 4.14 ± 0.15 |
| Sr-on-Sn antisite | 0 throughout, of the charges tried |
| Sr-on-B antisite | (+1/−1) at 2.96 ± 0.21 (at +1 a hole is on a host Sn 3.7 Å away) |
| Sn vacancy | (−1/−2) at 0.88 ± 0.48 (at −1 the hole is on a host Sn 5.8 Å away) |
| Sn interstitial | (+2/+1) at 3.50 ± 0.95; (+1/0) at 3.66 ± 0.22 |
| Sn-on-Sr antisite | (0/−1) at 5.43 ± 0.08; (−1/−2) at 5.60 ± 0.36 |
| Sn-on-B antisite | (+1/−1) at 3.26 ± 0.09 |
| B vacancy | (+1/0) at 0.79 ± 0.22; (0/−1) at 1.18 ± 0.20; (−1/−2) at 1.68 ± 0.47; (−2/−3) at 2.36 ± 0.93 |
| B interstitial | (+3/+2) at 2.96 ± 0.97; (+2/+1) at 3.32 ± 0.39 |
| B-on-Sr antisite | (+1/−1) at 3.85 ± 0.10 |
| B-on-Sn antisite | (+1/−1) at 3.68 ± 0.11 |
| O vacancy | (+2/0) at 2.84 ± 0.21 |
| O interstitial | (0/−2) at 3.47 ± 0.16 |

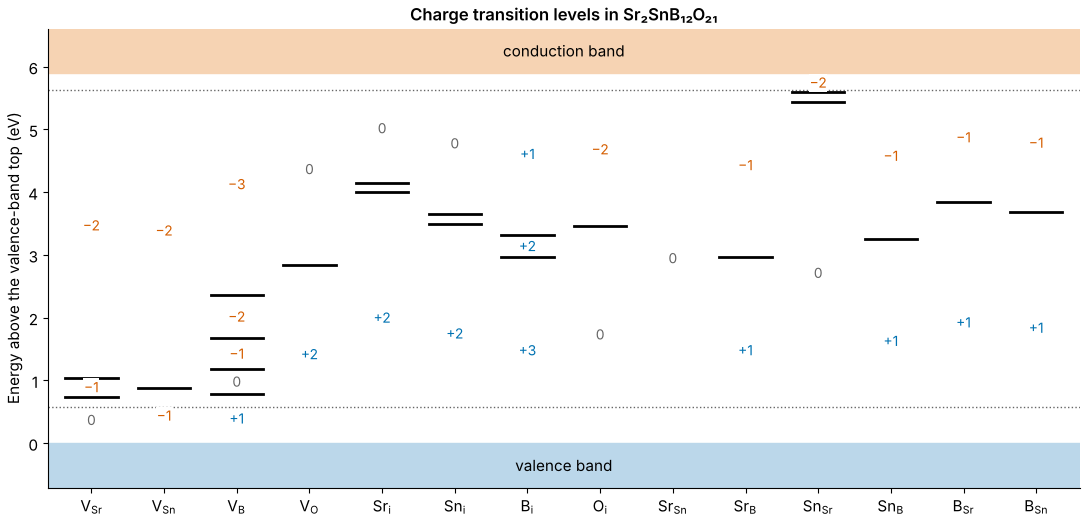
Each defect's transition levels in the gap, as black bars, with the charge that it takes for a Fermi level between them. Only some charges were tried, so a level can be missing, most of all for a dear defect. A defect without a bar keeps one of those charges across the gap, and a range too narrow for a label has none. The band edges are HSE06's, and the dotted lines are those of r²SCAN+rVV10.

### Disorder that keeps the composition

A set of defects that changes neither the composition nor the charge has an energy that depends on no chemical potential or band edge. Its members are far apart, and take the cheapest of their calculated charges that cancel, one for each kind. Where a charge gave no energy, that can force unlikely ones, and the sum is only an upper bound. In its error bar their changes with k add with their signs.

| Set | Defects | Their E_f against the pure elements (eV) | Sum (eV) | For each defect (eV) |
|---|---|---|---|---|
| Sr–Sn exchange | Sr-on-Sn antisite at 0, Sn-on-Sr antisite at 0 | (−5.48) + (5.47) | −0.01 ± 0.01 | −0.01 |
| Schottky set | 12 × B vacancy at −3, 21 × O vacancy at +2, Sn vacancy at −2, 2 × Sr vacancy at −2 | 12 × (12.80) + 21 × (0.69) + (6.29) + 2 × (11.30), with 36 atoms returned to the crystal at −2.759 each | 97.60 ± 13.35 | 2.71 |
| O Frenkel pair | O vacancy at 0, O interstitial at 0 | (6.37) + (1.77) | 8.13 ± 0.07 | 4.07 |
| Sn Frenkel pair | Sn vacancy at −2, Sn interstitial at +2 | (6.29) + (2.38) | 8.67 ± 0.98 | 4.33 |
| B Frenkel pair | B vacancy at −3, B interstitial at +3 | (12.80) + (−3.94) | 8.86 ± 1.23 | 4.43 |
| Sr Frenkel pair | Sr vacancy at −2, Sr interstitial at +2 | (11.30) + (−2.04) | 9.26 ± 0.52 | 4.63 |
| Sn–B exchange | Sn-on-B antisite at −1, B-on-Sn antisite at +1 | (10.96) + (−0.44) | 10.51 ± 0.25 | 5.26 |
| Sr–B exchange | Sr-on-B antisite at −1, B-on-Sr antisite at +1 | (6.73) + (4.67) | 11.40 ± 0.25 | 5.70 |

### A larger supercell

The error bars leave out the supercell's size, so the leading defects were relaxed again in 180 atoms, a cell with edges of 11.69, 12.07 and 13.29 Å. Only the directions in which it grew are tested. Each started from the smaller cell's displacements, with the k-point (0.230, 0.270, 0.250).

The perfect supercell's runs took 2 min of wall time on 60 CPU cores. VASP's last iterations for it, and its energy in eV, were these.

```
       N       E                     dE             d eps       ncg     rms          rms(c)
...
DAV:   4    -0.180198541800E+04    0.31707E-01   -0.21848E-01  1170   0.103E+00    0.130E+00
DAV:   5    -0.180197623807E+04    0.91799E-02   -0.13187E-01  1170   0.747E-01    0.443E-01
DAV:   6    -0.180197573251E+04    0.50556E-03   -0.29804E-02  1335   0.293E-01    0.350E-01
DAV:   7    -0.180197346891E+04    0.22636E-02   -0.99345E-03  1080   0.232E-01    0.119E-01
DAV:   8    -0.180197356445E+04   -0.95534E-04   -0.38146E-03  1080   0.115E-01    0.692E-02
DAV:   9    -0.180197353353E+04    0.30915E-04   -0.26063E-04   555   0.365E-02
   1 F= -.18019735E+04 E0= -.18019735E+04  d E =-.523459E-40

  free  energy   TOTEN  =     -1801.97353353 eV
  energy  without entropy=    -1801.97353353  energy(sigma->0) =    -1801.97353353
```

It printed this electrostatic potential at each atom, as an electron's energy in eV. Its atoms are B 1 to 60, O 61 to 165, Sr 166 to 175 and Sn 176 to 180.

```
       1 -29.8336       2 -30.1270       3 -29.7690       4 -30.0828       5 -29.8345
       6 -30.1060       7 -30.0011       8 -30.2525       9 -30.0171      10 -30.2459
      11 -29.9411      12 -30.1498      13 -29.8336      14 -30.1270      15 -29.7690
      16 -30.0828      17 -29.8345      18 -30.1060      19 -30.0011      20 -30.2525
      21 -30.0170      22 -30.2459      23 -29.9412      24 -30.1497      25 -29.8336
      26 -30.1270      27 -29.7690      28 -30.0828      29 -29.8345      30 -30.1060
      31 -30.0012      32 -30.2525      33 -30.0171      34 -30.2459      35 -29.9411
      36 -30.1498      37 -29.8337      38 -30.1270      39 -29.7690      40 -30.0828
      41 -29.8345      42 -30.1060      43 -30.0011      44 -30.2525      45 -30.0171
      46 -30.2459      47 -29.9411      48 -30.1498      49 -29.8336      50 -30.1270
      51 -29.7690      52 -30.0828      53 -29.8345      54 -30.1060      55 -30.0011
      56 -30.2525      57 -30.0171      58 -30.2459      59 -29.9411      60 -30.1497
      61 -74.0872      62 -75.0696      63 -74.0539      64 -75.1709      65 -73.6583
      66 -74.1420      67 -74.1106      68 -73.9436      69 -75.1606      70 -73.9942
      71 -75.0852      72 -73.9815      73 -74.0945      74 -74.0595      75 -74.5349
      76 -73.9328      77 -75.1728      78 -75.1582      79 -73.9371      80 -74.5688
      81 -74.0175      82 -74.0873      83 -75.0697      84 -74.0540      85 -75.1710
      86 -73.6582      87 -74.1420      88 -74.1105      89 -73.9436      90 -75.1607
      91 -73.9942      92 -75.0851      93 -73.9815      94 -74.0943      95 -74.0593
      96 -74.5348      97 -73.9327      98 -75.1728      99 -75.1583     100 -73.9373
     101 -74.5688     102 -74.0176     103 -74.0874     104 -75.0697     105 -74.0540
     106 -75.1710     107 -73.6583     108 -74.1420     109 -74.1105     110 -73.9436
     111 -75.1606     112 -73.9941     113 -75.0851     114 -73.9815     115 -74.0945
     116 -74.0593     117 -74.5347     118 -73.9325     119 -75.1728     120 -75.1583
     121 -73.9371     122 -74.5690     123 -74.0175     124 -74.0874     125 -75.0697
     126 -74.0541     127 -75.1710     128 -73.6581     129 -74.1419     130 -74.1106
     131 -73.9437     132 -75.1607     133 -73.9942     134 -75.0852     135 -73.9815
     136 -74.0943     137 -74.0592     138 -74.5347     139 -73.9326     140 -75.1728
     141 -75.1583     142 -73.9372     143 -74.5688     144 -74.0176     145 -74.0873
     146 -75.0698     147 -74.0541     148 -75.1709     149 -73.6583     150 -74.1419
     151 -74.1105     152 -73.9437     153 -75.1606     154 -73.9942     155 -75.0852
     156 -73.9814     157 -74.0945     158 -74.0594     159 -74.5345     160 -73.9325
     161 -75.1728     162 -75.1582     163 -73.9372     164 -74.5689     165 -74.0173
     166 -38.9937     167 -39.1117     168 -38.9936     169 -39.1117     170 -38.9937
     171 -39.1117     172 -38.9937     173 -39.1117     174 -38.9936     175 -39.1117
     176-106.8958     177-106.8959     178-106.8958     179-106.8958     180-106.8958
```

#### The Sr-on-Sn antisite at 0

VASP's energies, step by step, were these.

```
   1 F= -.17978781E+04 E0= -.17978781E+04  d E =-.735932E-43
   1 F= -.17971043E+04 E0= -.17971043E+04  d E =-.179710E+04
   2 F= -.17978790E+04 E0= -.17978790E+04  d E =-.179788E+04
   3 F= -.17978404E+04 E0= -.17978404E+04  d E =-.179784E+04
   4 F= -.17979425E+04 E0= -.17979425E+04  d E =-.179794E+04
   5 F= -.17978825E+04 E0= -.17978825E+04  d E =-.179788E+04
   6 F= -.17979576E+04 E0= -.17979576E+04  d E =-.179796E+04
   7 F= -.17979375E+04 E0= -.17979375E+04  d E =-.179794E+04
   8 F= -.17979577E+04 E0= -.17979577E+04  d E =-.179796E+04
   9 F= -.17979583E+04 E0= -.17979583E+04  d E =-.179796E+04
  10 F= -.17979587E+04 E0= -.17979587E+04  d E =-.179796E+04
  11 F= -.17979592E+04 E0= -.17979592E+04  d E =-.179796E+04
  12 F= -.17979532E+04 E0= -.17979532E+04  d E =-.179795E+04
  13 F= -.17979543E+04 E0= -.17979543E+04  d E =-.179795E+04
   1 F= -.17979542E+04 E0= -.17979542E+04  d E =-.108521E-33

  free  energy   TOTEN  =     -1797.95421501 eV
  energy  without entropy=    -1797.95421501  energy(sigma->0) =    -1797.95421501
```

The difference from the perfect cell is −1797.9542 − (−1801.9735) = 4.019 eV. So the formation energy changes by (4.019) − (4.029) = −0.01 eV. The relaxation took 17 min of wall time on 60 CPU cores.

#### The Sn-on-Sr antisite at 0

VASP's energies, step by step, were these.

```
   1 F= -.18057776E+04 E0= -.18057776E+04  d E =-.555458E-40
   1 F= -.18053376E+04 E0= -.18053376E+04  d E =-.180534E+04
   2 F= -.18059220E+04 E0= -.18059220E+04  d E =-.180592E+04
   3 F= -.18057258E+04 E0= -.18057258E+04  d E =-.180573E+04
   4 F= -.18059560E+04 E0= -.18059560E+04  d E =-.180596E+04
   5 F= -.18059104E+04 E0= -.18059104E+04  d E =-.180591E+04
   6 F= -.18059893E+04 E0= -.18059893E+04  d E =-.180599E+04
   7 F= -.18059586E+04 E0= -.18059586E+04  d E =-.180596E+04
   8 F= -.18060026E+04 E0= -.18060026E+04  d E =-.180600E+04
   9 F= -.18059911E+04 E0= -.18059911E+04  d E =-.180599E+04
  10 F= -.18060026E+04 E0= -.18060026E+04  d E =-.180600E+04
  11 F= -.18059797E+04 E0= -.18059797E+04  d E =-.180598E+04
  12 F= -.18060035E+04 E0= -.18060035E+04  d E =-.180600E+04
  13 F= -.18059993E+04 E0= -.18059993E+04  d E =-.180600E+04
  14 F= -.18060006E+04 E0= -.18060006E+04  d E =-.180600E+04
  15 F= -.18059937E+04 E0= -.18059937E+04  d E =-.180599E+04
   1 F= -.18059936E+04 E0= -.18059936E+04  d E =-.748922E-43

  free  energy   TOTEN  =     -1805.99362123 eV
  energy  without entropy=    -1805.99362123  energy(sigma->0) =    -1805.99362123
```

The difference from the perfect cell is −1805.9936 − (−1801.9735) = −4.020 eV. So the formation energy changes by (−4.020) − (−4.040) = +0.02 eV. The relaxation took 17 min of wall time on 60 CPU cores.

The tables and diagrams keep the smaller cell's energies, so that all the defects are treated alike.

### Equilibrium

A charge state's concentration is its sites per cm³ times exp(−E_f/kT), held below the number of sites, which a defect's charges share, and the Fermi level is where all charges cancel. Different defects don't compete for a site. Only the chosen site and its equivalents are counted. The entropy of vibrations and of spins is left out, as are clusters of defects. Free carriers follow Boltzmann's statistics in one parabolic valley, whose mass comes from the curvatures along x, y and z at the band's very edge. Those are taken from the calculation that relaxed the crystal. In a band this undercounts the states, and so the carriers, if there are several valleys, other bands near the edge, or a heavy direction between the axes. For holes the inverse masses along x, y and z are 0.231, 0.194 and 0.052, so the mass is (1² × 4.33 × 5.15 × 19.23)^(1/3) = 7.54, where the first factor is the edge's degeneracy. For electrons the inverse masses along x, y and z are 0.714, 1.097 and 0.005, of which any under 0.02 in size counts as that, so the mass is (1² × 1.40 × 0.91 × 50.00)^(1/3) = 4.00, where the first factor is the edge's degeneracy. A band then offers 2(2πmkT/h²)^(3/2) states, which at 600 K is 1.5×10²¹ cm⁻³ for holes and 5.7×10²⁰ cm⁻³ for electrons. Self-trapped carriers count towards the neutrality too, with one site on each ion of the kind that holds them. The temperatures are chosen to show the trend, and aren't a recipe for growth. The crystal may not survive the higher ones.

#### O-rich

|  | 450 K | 600 K | 750 K | 900 K | E_f at 600 K (eV) |
|---|---|---|---|---|---|
| Fermi level (eV) | 1.82 | 1.82 | 1.82 | 1.81 |  |
| Sr-on-Sn antisite at 0 (cm⁻³) | 2.0×10²¹ | 1.9×10²¹ | 1.8×10²¹ | 1.8×10²¹ | −0.02 |
| Sn-on-Sr antisite at 0 (cm⁻³) | 1.6×10²¹ | 1.6×10²¹ | 1.6×10²¹ | 1.6×10²¹ | 0.00 |
| Sr vacancy at −2 (cm⁻³) | 9.6×10⁶ | 3.7×10¹⁰ | 5.2×10¹² | 1.4×10¹⁴ | 1.30 |
| Sn vacancy at −2 (cm⁻³) | 1.0×10² | 6.9×10⁶ | 5.4×10⁹ | 4.6×10¹¹ | 1.75 |
| O vacancy at +2 (cm⁻³) | 1.8×10¹ | 2.3×10⁶ | 2.8×10⁹ | 3.1×10¹¹ | 1.80 |
| Sr vacancy at −1 (cm⁻³) | under 1 | 1.1×10⁴ | 3.3×10⁷ | 6.9×10⁹ | 2.08 |
| Sn vacancy at −1 (cm⁻³) | under 1 | under 1 | 2.8×10³ | 2.7×10⁶ | 2.69 |
| Free holes (cm⁻³) | 3.6×10⁰ | 7.5×10⁵ | 1.3×10⁹ | 1.9×10¹¹ |  |
| Free electrons (cm⁻³) | under 1 | under 1 | under 1 | under 1 |  |
| Fermi level after cooling to 300 K (eV) | 1.40 | 1.19 | 1.06 | 0.99 |  |
| Free holes after cooling (cm⁻³) | under 1 | 6.0×10⁰ | 7.2×10² | 1.3×10⁴ |  |
| Free electrons after cooling (cm⁻³) | under 1 | under 1 | under 1 | under 1 |  |
| Self-trapped holes (cm⁻³) | 1.9×10⁷ | 7.4×10¹⁰ | 1.0×10¹³ | 2.8×10¹⁴ |  |
| Self-trapped holes after cooling (cm⁻³) | 1.9×10⁷ | 7.4×10¹⁰ | 8.7×10¹² | 1.6×10¹⁴ |  |
| Self-trapped electrons (cm⁻³) | under 1 | under 1 | under 1 | 1.2×10⁰ |  |
| Self-trapped electrons after cooling (cm⁻³) | under 1 | under 1 | under 1 | under 1 |  |

The neutrality was solved again 300 times, with each formation and trapping energy drawn independently from its error bar. The middle 68% of those put the Fermi level at 600 K at 1.73 to 1.91 eV and the Sr-on-Sn antisite at 0 at 1.4×10²¹ to 2.3×10²¹ cm⁻³, and after cooling gave under 1 to 9.3×10¹ free holes and under 1 free electrons per cm³, with 4.4×10⁹ to 4.9×10¹¹ self-trapped holes.

When O-rich, the Sr-on-Sn antisite at 0 fills 57% of the sites equivalent to its own at 600 K, which is beyond the dilute limit, so the figures only show that such disorder is easy.

#### O-poor

|  | 450 K | 600 K | 750 K | 900 K | E_f at 600 K (eV) |
|---|---|---|---|---|---|
| Fermi level (eV) | 2.15 | 2.15 | 2.15 | 2.15 |  |
| Sr-on-Sn antisite at 0 (cm⁻³) | 2.0×10²¹ | 1.9×10²¹ | 1.8×10²¹ | 1.8×10²¹ | −0.02 |
| Sn-on-Sr antisite at 0 (cm⁻³) | 1.6×10²¹ | 1.6×10²¹ | 1.6×10²¹ | 1.6×10²¹ | 0.00 |
| Sr vacancy at −2 (cm⁻³) | 1.4×10⁴ | 3.3×10⁸ | 1.3×10¹¹ | 7.5×10¹² | 1.55 |
| O vacancy at +2 (cm⁻³) | 1.2×10⁴ | 2.7×10⁸ | 1.1×10¹¹ | 5.8×10¹² | 1.56 |
| Sn vacancy at −2 (cm⁻³) | under 1 | 6.1×10⁴ | 1.4×10⁸ | 2.5×10¹⁰ | 1.99 |
| Sr vacancy at −1 (cm⁻³) | under 1 | under 1 | 4.7×10³ | 4.5×10⁶ | 2.66 |
| B-on-Sr antisite at +1 (cm⁻³) | under 1 | under 1 | 1.4×10³ | 1.6×10⁶ | 2.73 |
| Free holes (cm⁻³) | under 1 | 1.2×10³ | 6.9×10⁶ | 2.3×10⁹ |  |
| Free electrons (cm⁻³) | under 1 | under 1 | under 1 | 1.1×10⁰ |  |
| Fermi level after cooling to 300 K (eV) | 1.62 | 1.35 | 1.19 | 1.09 |  |
| Free holes after cooling (cm⁻³) | under 1 | under 1 | 4.7×10⁰ | 2.1×10² |  |
| Free electrons after cooling (cm⁻³) | under 1 | under 1 | under 1 | under 1 |  |
| Self-trapped holes (cm⁻³) | 4.1×10³ | 1.2×10⁸ | 5.8×10¹⁰ | 3.5×10¹² |  |
| Self-trapped holes after cooling (cm⁻³) | 4.1×10³ | 1.2×10⁸ | 5.7×10¹⁰ | 2.6×10¹² |  |
| Self-trapped electrons (cm⁻³) | under 1 | under 1 | under 1 | 9.7×10¹ |  |
| Self-trapped electrons after cooling (cm⁻³) | under 1 | under 1 | under 1 | under 1 |  |

The neutrality was solved again 300 times, with each formation and trapping energy drawn independently from its error bar. The middle 68% of those put the Fermi level at 600 K at 2.07 to 2.27 eV and the Sr-on-Sn antisite at 0 at 1.4×10²¹ to 2.3×10²¹ cm⁻³, and after cooling gave under 1 free holes and under 1 free electrons per cm³, with 1.6×10⁶ to 6.5×10⁸ self-trapped holes.

When O-poor, the Sr-on-Sn antisite at 0 fills 57% of the sites equivalent to its own at 600 K, which is beyond the dilute limit, so the figures only show that such disorder is easy.

In cooling, each kind of defect keeps the number that it had when hot, and only its charge changes.

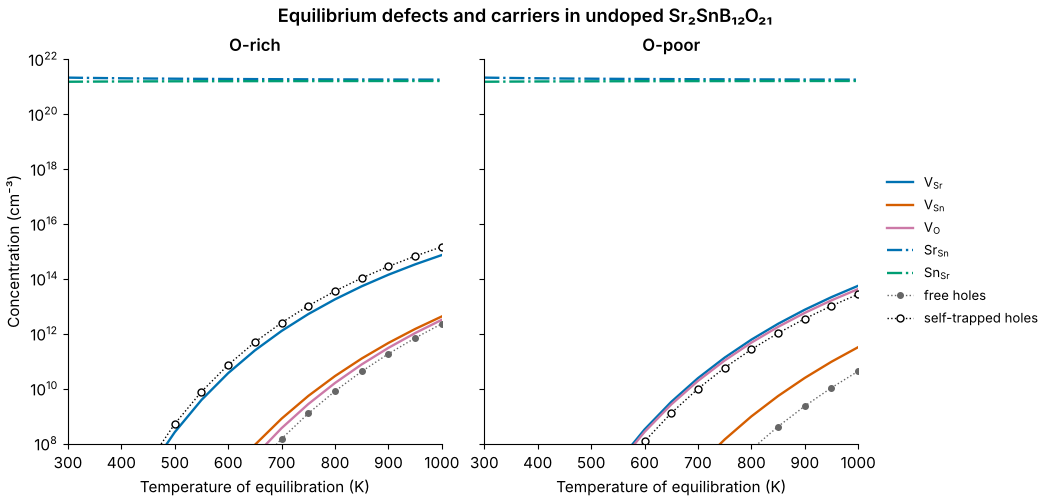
The concentrations of defects, summed over their charge states, and of carriers, if the crystal reaches equilibrium at each temperature. The formation energies and chemical potentials are those at 0 K. Two defects that compensate each other have nearly the same curve, so one can hide the other. What stays below the axis is left out.

#### With the masses of the whole bands

The calculation of the carriers' transport fitted the whole of its own r²SCAN bands, and gave density-of-states masses at 300 K of 8.78 for holes and 3.13 for electrons. Such masses change with the temperature, but held at those values they make 2(2πmkT/h²)^(3/2) at 600 K 1.8×10²¹ and 3.9×10²⁰ cm⁻³. Solving the neutrality again with them shows how much the masses matter.

| Condition | Fermi level at 600 K (eV) | Free holes (cm⁻³) | Free electrons (cm⁻³) | Holes after cooling (cm⁻³) | Electrons after cooling (cm⁻³) |
|---|---|---|---|---|---|
| O-rich | 1.82 | 9.4×10⁵ | under 1 | 7.6×10⁰ | under 1 |
| O-poor | 2.15 | 1.5×10³ | under 1 | under 1 | under 1 |

Everything else here keeps the masses at the edges.

#### Every corner

The two conditions needn't be the extremes for the carriers, so here is the equilibrium at 600 K at each corner of the chemical potentials, in the order of their table.

| Δμ (eV) | Fermi level (eV) | Commonest defect (cm⁻³) | Holes after cooling (cm⁻³) | Electrons after cooling (cm⁻³) |
|---|---|---|---|---|
| −6.36 −0.90 −2.72 −2.53 | 1.82 | Sr-on-Sn antisite at 0, 1.9×10²¹ | 6.0×10⁰ | under 1 |
| −5.45 0.01 −1.36 −3.43 | 2.15 | Sr-on-Sn antisite at 0, 1.9×10²¹ | under 1 | under 1 |
| −5.45 0.01 −2.16 −2.98 | 2.12 | Sr-on-Sn antisite at 0, 1.9×10²¹ | under 1 | under 1 |

### Limits on doping

Doping moves the Fermi level towards a band, which makes the defects of opposite sign cheaper, and it stops where one of them costs nothing. Each limit is taken at the point of the chemical potentials' region that favours it most, which a linear programme finds, and which can lie between corners. For p-type doping that is Δμ = −6.36 eV for Sr, −0.90 eV for Sn, −2.72 eV for B and −2.53 eV for O. For n-type doping that is Δμ = −5.45 eV for Sr, 0.01 eV for Sn, −1.36 eV for B and −3.43 eV for O. Even under the best conditions for p-type doping, the O vacancy at +2 costs nothing once the Fermi level falls to 0.92 eV, which is 0.92 eV short of the valence band. Even under the best conditions for n-type doping, the Sr vacancy at −2 costs nothing once the Fermi level rises to 2.93 eV, which is 2.97 eV short of the conduction band. This says nothing of whether a suitable dopant exists.

### Limits

The supercell has 72 atoms. In 180 atoms the energy changed by −0.01 eV for the Sr-on-Sn antisite at 0 and +0.02 eV for the Sn-on-Sr antisite at 0. Each kind was calculated on one site, from one start for each charge, except for the few that were started again, where the lowest corrected formation energy counts. Clusters and impurities are left out, so the commonest defect is only that among defects of single atoms. The crystal has covalent B–O bonds, so a defect of a whole bonded group, which wasn't tried, could be cheaper. In 39 of the states that count the energy had nearly stopped falling, but a force of over 0.1 eV/Å was left. The error bars cover the k-points, the charge correction and the unfinished relaxation, and leave out the cell's size, the functional and any lower minimum that no start found. The two functionals put the valence and conduction edges 0.58 and 0.28 eV apart. A level's distance from an edge depends on the functional by at least that much, and by more for any that gives a wider gap than HSE06. A level outside the semilocal gap is in the gap only by that shift, and may really be shallow. Charges beyond those listed weren't tried. Semilocal DFT tends to bind holes too weakly.

## Dopants and hydrogen in polymorph F1 of Sr₂SnB₁₂O₂₁

### The set-up

A dopant is useful if it takes a site as an ion of another charge, and leaves its spare electron or hole in a band. For each of the crystal's ions, the ion of one charge more or less that is nearest to it in tabulated radius, from a list of common dopants, was tried where one was near enough. The table has no radius for Sn at +2, so an estimate stood in. Hydrogen, which gets into most crystals, was put between the sites.

The supercell of 72 atoms, the settings of VASP's r²SCAN+rVV10, the formation energy and the crystal's chemical potentials are those of the native point defects. There the perfect cell's energy was −720.8383 eV, and HSE06's band edges gave E_v = 3.495 eV and a gap of 5.90 eV.

### The dopants' chemical potentials

Each dopant is as rich as it can be without forming its pure element, or one of a few of its binaries with the crystal's elements. Unlike the crystal's own competing phases, these keep their calculated energies. Its other compounds weren't calculated, and any that form first would raise its formation energy, so these values favour dissolving it. The transition levels don't depend on that. A substitute was tried ionised and neutral, and with one more carrier if the neutral one kept its first, since two carriers together can be cheaper than one.

VASP's last line for each pure dopant is this, with the cell that it's for.

```
Ag1     1 F= -.21035940E+02 E0= -.21035164E+02  d E =-.155172E-02
N8      1 F= -.71353963E+02 E0= -.71353963E+02  d E =-.110970E-37
F4      1 F= -.11426469E+02 E0= -.11426469E+02  d E =-.148604E-58
Si2     1 F= -.17405182E+02 E0= -.17405182E+02  d E =-.170225E-09
La2     1 F= -.59036755E+02 E0= -.59027918E+02  d E =-.176738E-01
H2      1 F= -.68199768E+01 E0= -.68199768E+01  d E =-.303716E-40
```

So for each atom they have −21.0352 eV for Ag, −8.9192 eV for N, −2.8566 eV for F, −8.7026 eV for Si, −29.5140 eV for La and −3.4100 eV for H.

For the binaries it printed these.

```
O2Ag4       1 F= -.96500126E+02 E0= -.96500126E+02  d E =-.935247E-18
O2Ag6       1 F= -.13889612E+03 E0= -.13889276E+03  d E =-.672092E-02
Ag2O2       1 F= -.54335470E+02 E0= -.54331093E+02  d E =-.875395E-02
Sr6N4       1 F= -.13184681E+03 E0= -.13184681E+03  d E =-.233445E-44
Sr4N4       1 F= -.10078155E+03 E0= -.10077081E+03  d E =-.214952E-01
Sr1N2       1 F= -.34790282E+02 E0= -.34786233E+02  d E =-.809916E-02
B2N2        1 F= -.38212613E+02 E0= -.38212613E+02  d E =-.418758E-25
Sr1F2       1 F= -.33296970E+02 E0= -.33296970E+02  d E =-.144334E-23
Sn4F8       1 F= -.14888806E+03 E0= -.14888806E+03  d E =-.456055E-34
F4Sn1       1 F= -.48795775E+02 E0= -.48795775E+02  d E =-.116894E-47
Si3O6       1 F= -.88068474E+02 E0= -.88068474E+02  d E =-.595657E-55
La2O3       1 F= -.95201155E+02 E0= -.95201155E+02  d E =-.177122E-37
Sr4H8       1 F= -.94825084E+02 E0= -.94825084E+02  d E =-.218587E-41
B4H12       1 F= -.70816866E+02 E0= -.70816866E+02  d E =-.732580E-30
B5H9        1 F= -.67862493E+02 E0= -.67862493E+02  d E =-.459561E-12
H8O4        1 F= -.62948290E+02 E0= -.62948290E+02  d E =-.252771E-42
```

A binary D_m X_n with a formation energy ΔH from the pure elements allows at most Δμ(D) = (ΔH − n Δμ(X))/m.

| Binary | ΔH (eV for its formula) | Most Δμ of the dopant, O-rich (eV) | Most Δμ of the dopant, O-poor (eV) |
|---|---|---|---|
| Ag₂O | −0.50 | 1.01 | 1.46 |
| Ag₃O | −0.66 | 0.62 | 0.92 |
| AgO | −0.45 | 2.07 | 2.98 |
| Sr₃N₂ | −3.59 | 7.74 | 6.38 |
| SrN | −1.44 | 4.92 | 4.01 |
| SrN₂ | −2.11 | 2.12 | 1.67 |
| BN | −2.87 | −0.14 | −1.50 |
| SrF₂ | −12.75 | −3.20 | −3.65 |
| SnF₂ | −7.17 | −3.14 | −3.59 |
| SnF₄ | −13.03 | −3.03 | −3.26 |
| SiO₂ | −9.30 | −4.25 | −2.44 |
| La₂O₃ | −19.15 | −5.78 | −4.42 |
| SrH₂ | −2.05 | 2.15 | 1.70 |
| BH₃ | −0.15 | 0.86 | 0.40 |
| B₅H₉ | −0.57 | 1.45 | 0.69 |
| H₂O | −3.24 | −0.36 | 0.10 |

The lowest limit counts, and the pure element's is 0.

| Dopant | Δμ, O-rich (eV) | Δμ, O-poor (eV) |
|---|---|---|
| Ag | 0.00, by Ag | 0.00, by Ag |
| N | −0.14, by BN | −1.50, by BN |
| F | −3.20, by SrF₂ | −3.65, by SrF₂ |
| Si | −4.25, by SiO₂ | −2.44, by SiO₂ |
| La | −5.78, by La₂O₃ | −4.42, by La₂O₃ |
| H | −0.36, by H₂O | 0.00, by H |

### Choosing each dopant's site

Each was first relaxed on every distinct site, neutral, in the potential PET-MAD, which returned these energies in eV. A star marks a relaxation that hadn't ended. An element's distinct sites are numbered, and so are the voids between the atoms, the widest first.

| Dopant | Sites |
|---|---|
| Ag-on-Sn substitute | Sn1 −608.612 |
| Ag-on-Sr substitute | Sr1 −605.675; Sr2 −605.798 |
| N-on-O substitute | O1 −609.842; O2 −611.128; O3 −610.471; O4 −611.292; O5 −609.513; O6 −609.921; O7 −609.775; O8 −610.004; O9 −611.250; O10 −610.457; O11 −611.024; O12 −610.491; O13 −609.800; O14 −610.522; O15 −610.867; O16 −609.988; O17 −611.118; O18 −611.117; O19 −610.510; O20 −610.859; O21 −610.521 |
| F-on-O substitute | O1 −607.640; O2 −607.152; O3 −607.538; O4 −607.092; O5 −607.967; O6 −607.521; O7 −607.414; O8 −607.616; O9 −607.285; O10 −607.537; O11 −607.352; O12 −607.902; O13 −607.501; O14 −607.526; O15 −607.481; O16 −607.699; O17 −607.056; O18 −607.137; O19 −607.879; O20 −607.584; O21 −607.560 |
| Si-on-B substitute | B1 −610.194; B2 −609.752; B3 −610.317; B4 −609.981; B5 −610.250; B6 −609.875; B7 −610.176; B8 −609.764; B9 −610.098; B10 −609.800; B11 −610.033; B12 −609.785 |
| La-on-Sn substitute | Sn1 −618.934 |
| H interstitial | void 1 −613.549*; void 2 −613.316; void 3 −611.281*; void 4 −611.404*; void 5 −611.343*; void 6 −614.619; void 7 −613.552; void 8 −613.550 |

Together these 66 relaxations took 3 min of wall time on 60 CPU cores.

### The dopants, one by one

Each cell's orbitals, correction and error bar are found as for the native defects.

#### The Ag-on-Sn substitute, on site Sn1

##### Charge +1, started with one Sn oxidised by two

VASP printed this energy after each step of the relaxation, in eV, and then these last iterations.

```
   1 F= -.69377208E+03 E0= -.69377208E+03  d E =-.507892E-15
   1 F= -.70706365E+03 E0= -.70706365E+03  d E =-.707064E+03
   2 F= -.71376431E+03 E0= -.71376431E+03  d E =-.713764E+03
   3 F= -.71664370E+03 E0= -.71664370E+03  d E =-.716644E+03
   4 F= -.71725764E+03 E0= -.71725764E+03  d E =-.717258E+03
   5 F= -.71579217E+03 E0= -.71579217E+03  d E =-.715792E+03
   6 F= -.71782639E+03 E0= -.71782639E+03  d E =-.717826E+03
   7 F= -.71643978E+03 E0= -.71643978E+03  d E =-.716440E+03
   8 F= -.71806246E+03 E0= -.71806246E+03  d E =-.718062E+03
   9 F= -.71763004E+03 E0= -.71763004E+03  d E =-.717630E+03
  10 F= -.71814938E+03 E0= -.71814938E+03  d E =-.718149E+03
  11 F= -.71808870E+03 E0= -.71808870E+03  d E =-.718089E+03
  12 F= -.71820641E+03 E0= -.71820641E+03  d E =-.718206E+03
  13 F= -.71809696E+03 E0= -.71809696E+03  d E =-.718097E+03
  14 F= -.71821480E+03 E0= -.71821480E+03  d E =-.718215E+03
  15 F= -.71820409E+03 E0= -.71820409E+03  d E =-.718204E+03
  16 F= -.71820640E+03 E0= -.71820640E+03  d E =-.718206E+03
  17 F= -.71820113E+03 E0= -.71820113E+03  d E =-.718201E+03
  18 F= -.71820569E+03 E0= -.71820569E+03  d E =-.718206E+03
  19 F= -.71819680E+03 E0= -.71819680E+03  d E =-.718197E+03
  20 F= -.71821251E+03 E0= -.71821251E+03  d E =-.718213E+03
  21 F= -.71818845E+03 E0= -.71818845E+03  d E =-.718188E+03
   1 F= -.71821253E+03 E0= -.71821253E+03  d E =-.764945E-25

       N       E                     dE             d eps       ncg     rms          rms(c)
...
DAV:   5    -0.718220013174E+03    0.48287E-02   -0.15497E-01   464   0.125E+00    0.892E-01
DAV:   6    -0.718214108060E+03    0.59051E-02   -0.10816E-01   488   0.104E+00    0.497E-01
DAV:   7    -0.718213136979E+03    0.97108E-03   -0.25182E-02   480   0.480E-01    0.268E-01
DAV:   8    -0.718213580161E+03   -0.44318E-03   -0.24076E-02   544   0.465E-01    0.349E-01
DAV:   9    -0.718212492489E+03    0.10877E-02   -0.14995E-02   552   0.332E-01    0.850E-02
DAV:  10    -0.718212530082E+03   -0.37593E-04   -0.78748E-04   408   0.918E-02
   1 F= -.71821253E+03 E0= -.71821253E+03  d E =-.764945E-25

  free  energy   TOTEN  =      -718.21253008 eV
  energy  without entropy=     -718.21253008  energy(sigma->0) =     -718.21253008
```

It started from the atoms of charge 0, with that cation's neighbours drawn in. In 23 steps F fell by 24.44 eV, E0 ended at −718.2125 eV, and the largest force ended at 0.442 eV/Å. Its electrons are even in number, and this run had no unpaired spins. The relaxation and the second sampling of k took 14 min of wall time on 16 CPU cores.

Its atoms are B 1 to 24, O 25 to 66, Sr 67 to 70, Ag 71 and Sn 72. These are the relaxed atoms nearest to the defect, and any others that moved far.

| Atom | From the defect (Å) | Offset x, y, z (Å) | Moved (Å) |
|---|---|---|---|
| Ag71 (the defect's) | 0.00 | 0.00 0.00 0.00 | 0.16 |
| O60 | 2.43 | −0.87 −0.56 −2.20 | 0.06 |
| O44 | 2.47 | −1.71 1.78 −0.17 | 0.14 |
| O38 | 2.64 | −1.04 0.22 2.42 | 0.03 |
| O34 | 2.75 | 2.09 −0.82 −1.59 | 0.03 |
| O36 | 2.77 | −2.73 −0.28 0.36 | 0.16 |
| O48 | 2.85 | −1.17 −2.36 1.09 | 0.05 |
| O43 | 2.86 | 0.59 1.30 −2.48 | 0.15 |
| O66 | 2.86 | 2.25 1.75 −0.27 | 0.08 |
| O61 | 2.92 | 1.37 0.27 2.56 | 0.06 |
| O47 | 3.05 | 0.90 2.45 1.58 | 0.04 |
| B3 | 3.07 | 0.14 −0.30 3.05 | 0.02 |
| B7 | 3.07 | −2.82 1.12 0.47 | 0.10 |
| O32 | 3.10 | 2.14 −2.19 0.41 | 0.10 |
| Sn72 | 5.92 | 0.13 −5.90 −0.49 | 0.60 |

VASP's levels round the last filled one were these, in eV.

```
 k-point     1 :       0.2300   -0.1880    0.2080
  band No.  band energies     occupation
    189       2.8259      2.00000
    190       2.9738      2.00000
    191       3.1721      2.00000
    192       3.2512      2.00000
    193       3.3465      2.00000
    194       3.5378      2.00000
    195       3.8429      0.00000
    196       8.9966      0.00000
    197       9.6276      0.00000
    198      10.2220      0.00000
    199      10.6997      0.00000
    200      11.2112      0.00000
```

The mean potential at the atoms differs from the perfect cell's so that +0.256 eV is added to each, and the perfect cell's highest filled level, 4.042 eV, is taken away. The shares are from VASP's projections on the atoms.

| Band | Level (eV) | Filling | Atoms spanned | Largest shares |
|---|---|---|---|---|
| 194 | −0.25 | 1.00 | 2.6 | Ag71 60%, O60 13%, O44 3% |
| 195 | 0.06 | 0.00 | 5.7 | Sn72 38%, O45 9%, O65 8% |
| 196 | 5.21 | 0.00 | 2.3 | Ag71 65%, Sn72 5%, O60 3% |

The orbital that holds the hole, or part of it, spans 5.7 atoms and lies near the valence band's edge, so the hole has gone to the band. From this start the defect doesn't localise that carrier, so this isn't counted as a charge state of its own. The carrier is taken as free, which leaves out any weaker binding.

##### Charge 0

VASP printed this energy after each step of the relaxation, in eV, and then these last iterations.

```
   1 F= -.71364322E+03 E0= -.71364322E+03  d E =-.534361E-14  mag=     0.9998
   1 F= -.71348587E+03 E0= -.71348587E+03  d E =-.713486E+03  mag=     1.0000
   2 F= -.71419936E+03 E0= -.71419936E+03  d E =-.714199E+03  mag=     1.0000
   3 F= -.71428265E+03 E0= -.71428265E+03  d E =-.714283E+03  mag=     1.0000
   4 F= -.71415772E+03 E0= -.71415772E+03  d E =-.714158E+03  mag=     1.0000
   5 F= -.71445940E+03 E0= -.71445940E+03  d E =-.714459E+03  mag=     1.0000
   6 F= -.71425060E+03 E0= -.71425060E+03  d E =-.714251E+03  mag=     1.0000
   7 F= -.71449669E+03 E0= -.71449669E+03  d E =-.714497E+03  mag=     1.0000
   8 F= -.71446919E+03 E0= -.71446919E+03  d E =-.714469E+03  mag=     1.0000
   9 F= -.71451031E+03 E0= -.71451031E+03  d E =-.714510E+03  mag=     1.0000
  10 F= -.71449553E+03 E0= -.71449553E+03  d E =-.714496E+03  mag=     1.0000
  11 F= -.71451360E+03 E0= -.71451360E+03  d E =-.714514E+03  mag=     1.0000
  12 F= -.71449634E+03 E0= -.71449634E+03  d E =-.714496E+03  mag=     1.0000
  13 F= -.71452697E+03 E0= -.71452697E+03  d E =-.714527E+03  mag=     1.0000
  14 F= -.71450213E+03 E0= -.71450213E+03  d E =-.714502E+03  mag=     1.0000
  15 F= -.71454416E+03 E0= -.71454416E+03  d E =-.714544E+03  mag=     1.0000
  16 F= -.71454903E+03 E0= -.71454903E+03  d E =-.714549E+03  mag=     1.0000
  17 F= -.71455184E+03 E0= -.71455184E+03  d E =-.714552E+03  mag=     1.0000
  18 F= -.71456029E+03 E0= -.71456029E+03  d E =-.714560E+03  mag=     1.0000
  19 F= -.71456853E+03 E0= -.71456853E+03  d E =-.714569E+03  mag=     1.0000
  20 F= -.71458103E+03 E0= -.71458103E+03  d E =-.714581E+03  mag=     1.0000
  21 F= -.71456764E+03 E0= -.71456764E+03  d E =-.714568E+03  mag=     1.0000
  22 F= -.71455829E+03 E0= -.71455829E+03  d E =-.714558E+03  mag=     1.0000
  23 F= -.71455612E+03 E0= -.71455612E+03  d E =-.714556E+03  mag=     1.0000
  24 F= -.71454568E+03 E0= -.71454568E+03  d E =-.714546E+03  mag=     1.0000
  25 F= -.71456642E+03 E0= -.71456642E+03  d E =-.714566E+03  mag=     1.0000
  26 F= -.71455580E+03 E0= -.71455580E+03  d E =-.714556E+03  mag=     1.0000
  27 F= -.71457525E+03 E0= -.71457525E+03  d E =-.714575E+03  mag=     1.0000
   1 F= -.71457525E+03 E0= -.71457525E+03  d E =-.294850E-56  mag=     1.0000

       N       E                     dE             d eps       ncg     rms          rms(c)
DAV:   1    -0.714575256666E+03   -0.71458E+03   -0.76233E-05   464   0.439E-02    0.117E-02
DAV:   2    -0.714575254325E+03    0.23410E-05   -0.27358E-05   464   0.210E-02    0.902E-03
DAV:   3    -0.714575252791E+03    0.15342E-05   -0.20433E-05   464   0.193E-02    0.285E-03
DAV:   4    -0.714575253101E+03   -0.31034E-06   -0.57264E-06   464   0.924E-03
   1 F= -.71457525E+03 E0= -.71457525E+03  d E =-.294850E-56  mag=     1.0000

  free  energy   TOTEN  =      -714.57525310 eV
  energy  without entropy=     -714.57525310  energy(sigma->0) =     -714.57525310
```

It has 1 hole more than the nominal charges would give. It started from PET-MAD's structure, with the bonds round one or two ions bent to hold the extra charge, slightly shaken. In 29 steps F fell by 0.93 eV, E0 ended at −714.5752 eV, and the largest force ended at 0.338 eV/Å. The cell's moment is 1.00 μB. The relaxation and the second sampling of k took 22 min of wall time on 16 CPU cores.

Its atoms are B 1 to 24, O 25 to 66, Sr 67 to 70, Ag 71 and Sn 72. These are the relaxed atoms nearest to the defect, and any others that moved far or hold much spin, with the moments that VASP found in their spheres.

| Atom | From the defect (Å) | Offset x, y, z (Å) | Moved (Å) | Moment (μB) |
|---|---|---|---|---|
| Ag71 (the defect's) | 0.00 | 0.00 0.00 0.00 | 0.22 | 0.02 |
| O60 | 2.48 | −0.93 −0.54 −2.23 | 0.04 | 0.00 |
| O44 | 2.50 | −1.73 1.80 −0.17 | 0.10 | 0.02 |
| O38 | 2.67 | −1.11 0.24 2.42 | 0.01 | 0.00 |
| O34 | 2.70 | 2.02 −0.80 −1.59 | 0.03 | 0.00 |
| O66 | 2.78 | 2.15 1.74 −0.28 | 0.04 | 0.01 |
| O48 | 2.83 | −1.22 −2.32 1.08 | 0.03 | 0.00 |
| O36 | 2.83 | −2.80 −0.24 0.34 | 0.15 | 0.00 |
| O43 | 2.84 | 0.53 1.30 −2.47 | 0.14 | 0.00 |
| O61 | 2.90 | 1.31 0.31 2.57 | 0.04 | 0.00 |
| O32 | 3.00 | 2.07 −2.13 0.42 | 0.06 | 0.01 |
| B3 | 3.06 | 0.08 −0.27 3.04 | 0.02 | 0.00 |
| O47 | 3.07 | 0.83 2.49 1.58 | 0.03 | 0.00 |
| B17 | 3.12 | 2.80 −1.28 −0.49 | 0.01 | 0.00 |
| Sn72 | 5.94 | 0.01 −5.92 −0.42 | 0.48 | 0.37 |

VASP's levels round the last filled one were these, in eV.

```
 spin component 1
 k-point     1 :       0.2300   -0.1880    0.2080
  band No.  band energies     occupation
    190       3.1662      1.00000
    191       3.3355      1.00000
    192       3.3793      1.00000
    193       3.5256      1.00000
    194       3.5891      1.00000
    195       3.7653      1.00000
    196       9.0419      0.00000
    197       9.3384      0.00000
    198       9.8741      0.00000
    199      10.3447      0.00000
    200      11.0913      0.00000
    201      11.2307      0.00000
 spin component 2
 k-point     1 :       0.2300   -0.1880    0.2080
  band No.  band energies     occupation
    189       2.8791      1.00000
    190       3.1820      1.00000
    191       3.3625      1.00000
    192       3.5126      1.00000
    193       3.6017      1.00000
    194       3.7792      1.00000
    195       4.2705      0.00000
    196       9.1342      0.00000
    197       9.8203      0.00000
    198      10.3155      0.00000
    199      10.7703      0.00000
    200      11.1103      0.00000
```

The mean potential at the atoms differs from the perfect cell's so that +0.233 eV is added to each, and the perfect cell's highest filled level, 4.042 eV, is taken away. The shares are from VASP's projections on the atoms.

| Spin | Band | Level (eV) | Filling | Atoms spanned | Largest shares |
|---|---|---|---|---|---|
| up | 195 | −0.04 | 1.00 | 2.1 | Ag71 69%, O60 9%, O44 7% |
| up | 196 | 5.23 | 0.00 | 3.8 | Ag71 44%, Sn72 25% |
| down | 194 | −0.03 | 1.00 | 1.9 | Ag71 71%, O60 8%, O44 6% |
| down | 195 | 0.46 | 0.00 | 4.5 | Sn72 45%, O45 9%, O65 9% |

The extra carrier sits on Sn72, 5.9 Å away, so this state is a polaron at a distance from the defect, and a nearer ion might bind it more strongly.

E_defect − E_perfect = −714.5752 − (−720.8383) = 6.263 eV.

With the second sampling of k the same atoms gave this.

```
   1 F= -.71451880E+03 E0= -.71451880E+03  d E =-.225131E-13  mag=     1.0000
```

There the difference is −714.5188 − (−720.7272) = 6.208 eV. The error bar is √(0.055² + 0.012²), which is rounded to 0.06 eV.

Against the pure elements, with E_F = 0, E_f = 6.263 + (−24.338) − (−21.035) = 2.96 ± 0.06 eV. It becomes 2.96 + (−0.90) − (0.00) = 2.06 eV when O-rich and 2.96 + (0.01) − (0.00) = 2.97 eV when O-poor.

##### Charge −1

VASP printed this energy after each step of the relaxation, in eV, and then these last iterations.

```
   1 F= -.71007087E+03 E0= -.71007087E+03  d E =-.133223E-11
   1 F= -.70987087E+03 E0= -.70987087E+03  d E =-.709871E+03
   2 F= -.71034059E+03 E0= -.71034059E+03  d E =-.710341E+03
   3 F= -.71030385E+03 E0= -.71030385E+03  d E =-.710304E+03
   4 F= -.71054016E+03 E0= -.71054016E+03  d E =-.710540E+03
   5 F= -.71064890E+03 E0= -.71064890E+03  d E =-.710649E+03
   6 F= -.71052820E+03 E0= -.71052820E+03  d E =-.710528E+03
   7 F= -.71066973E+03 E0= -.71066973E+03  d E =-.710670E+03
   8 F= -.71065486E+03 E0= -.71065486E+03  d E =-.710655E+03
   9 F= -.71067376E+03 E0= -.71067376E+03  d E =-.710674E+03
  10 F= -.71065120E+03 E0= -.71065120E+03  d E =-.710651E+03
  11 F= -.71068661E+03 E0= -.71068661E+03  d E =-.710687E+03
  12 F= -.71067371E+03 E0= -.71067371E+03  d E =-.710674E+03
  13 F= -.71068783E+03 E0= -.71068783E+03  d E =-.710688E+03
  14 F= -.71067423E+03 E0= -.71067423E+03  d E =-.710674E+03
  15 F= -.71068925E+03 E0= -.71068925E+03  d E =-.710689E+03
  16 F= -.71067692E+03 E0= -.71067692E+03  d E =-.710677E+03
  17 F= -.71069001E+03 E0= -.71069001E+03  d E =-.710690E+03
  18 F= -.71068116E+03 E0= -.71068116E+03  d E =-.710681E+03
   1 F= -.71068112E+03 E0= -.71068112E+03  d E =-.272833E-13

       N       E                     dE             d eps       ncg     rms          rms(c)
DAV:   1    -0.710681154642E+03   -0.71068E+03   -0.67120E-04   344   0.134E-01    0.336E-02
DAV:   2    -0.710681124886E+03    0.29756E-04   -0.17693E-04   232   0.561E-02    0.259E-02
DAV:   3    -0.710681127588E+03   -0.27026E-05   -0.42292E-04   328   0.801E-02    0.215E-02
DAV:   4    -0.710681116818E+03    0.10771E-04   -0.75470E-05   232   0.422E-02
   1 F= -.71068112E+03 E0= -.71068112E+03  d E =-.272833E-13

  free  energy   TOTEN  =      -710.68111682 eV
  energy  without entropy=     -710.68111682  energy(sigma->0) =     -710.68111682
```

At this charge every ion could keep its nominal one. It started from the perfect crystal's positions, slightly shaken. In 20 steps F fell by 0.61 eV, E0 ended at −710.6811 eV, and the largest force ended at 0.175 eV/Å. Its electrons are even in number, and this run had no unpaired spins. The relaxation and the second sampling of k took 12 min of wall time on 16 CPU cores.

Its atoms are B 1 to 24, O 25 to 66, Sr 67 to 70, Ag 71 and Sn 72. These are the relaxed atoms nearest to the defect, and any others that moved far.

| Atom | From the defect (Å) | Offset x, y, z (Å) | Moved (Å) |
|---|---|---|---|
| Ag71 (the defect's) | 0.00 | 0.00 0.00 0.00 | 0.24 |
| O44 | 2.47 | −1.67 1.82 −0.16 | 0.05 |
| O60 | 2.49 | −0.95 −0.48 −2.25 | 0.03 |
| O38 | 2.68 | −1.14 0.28 2.41 | 0.02 |
| O34 | 2.70 | 2.03 −0.73 −1.62 | 0.01 |
| O66 | 2.72 | 2.06 1.75 −0.27 | 0.07 |
| O48 | 2.76 | −1.21 −2.24 1.07 | 0.02 |
| O32 | 2.86 | 2.00 −2.00 0.42 | 0.03 |
| O43 | 2.87 | 0.51 1.37 −2.47 | 0.15 |
| O36 | 2.87 | −2.85 −0.16 0.33 | 0.16 |
| O61 | 2.90 | 1.28 0.37 2.58 | 0.03 |
| B3 | 3.05 | 0.05 −0.23 3.04 | 0.02 |
| B17 | 3.07 | 2.78 −1.22 −0.50 | 0.01 |
| O49 | 3.08 | 0.09 −2.99 −0.76 | 0.00 |

VASP's levels round the last filled one were these, in eV.

```
 k-point     1 :       0.2300   -0.1880    0.2080
  band No.  band energies     occupation
    190       3.2048      2.00000
    191       3.3722      2.00000
    192       3.5180      2.00000
    193       3.6234      2.00000
    194       3.6922      2.00000
    195       3.8675      2.00000
    196       9.0183      0.00000
    197       9.2941      0.00000
    198       9.7595      0.00000
    199      10.1208      0.00000
    200      11.0102      0.00000
    201      11.1869      0.00000
```

The mean potential at the atoms differs from the perfect cell's so that +0.196 eV is added to each, and the perfect cell's highest filled level, 4.042 eV, is taken away. The shares are from VASP's projections on the atoms.

| Band | Level (eV) | Filling | Atoms spanned | Largest shares |
|---|---|---|---|---|
| 195 | 0.02 | 1.00 | 2.2 | Ag71 66%, O44 9%, O60 6% |
| 196 | 5.17 | 0.00 | 2.8 | Sn72 57%, Ag71 15%, O65 3% |

VASP's potentials at the atoms were these, in eV.

```
       1 -30.1114       2 -30.3807       3 -30.0030       4 -30.3241       5 -29.9272
       6 -30.3415       7 -29.9179       8 -30.3123       9 -30.0096      10 -30.3041
      11 -30.1362      12 -30.3261      13 -30.0965      14 -30.3542      15 -30.1013
      16 -30.2751      17 -30.0950      18 -30.4293      19 -30.3045      20 -30.5281
      21 -30.3610      22 -30.4555      23 -30.2004      24 -30.4886      25 -74.3130
      26 -75.3334      27 -74.2284      28 -75.2863      29 -73.9644      30 -74.4051
      31 -74.4099      32 -74.2449      33 -75.2120      34 -74.1580      35 -75.2840
      36 -73.7147      37 -74.2238      38 -74.1515      39 -74.8221      40 -74.2238
      41 -75.2842      42 -75.2708      43 -73.8611      44 -74.1349      45 -74.1191
      46 -74.3833      47 -75.2738      48 -74.2270      49 -75.3732      50 -73.9161
      51 -74.3759      52 -74.2799      53 -74.0919      54 -75.3269      55 -74.2522
      56 -75.2582      57 -74.2830      58 -74.4418      59 -74.3851      60 -74.1774
      61 -74.2470      62 -75.4849      63 -75.4691      64 -74.2364      65 -74.8077
      66 -74.2609      67 -39.4243      68 -39.4061      69 -39.2990      70 -39.3986
      71 -76.4877      72-107.2799
```

The point-charge model gives +0.108 eV for the images. Beyond 4.32 Å the 27 far atoms' potentials differ from the model's by +0.230 V, with a scatter of 0.098 V. So E_corr = 0.108 − (−1)(0.230) = +0.338 eV.

E_defect − E_perfect = −710.6811 − (−720.8383) = 10.157 eV.

With the second sampling of k the same atoms gave this.

```
   1 F= -.71059002E+03 E0= -.71059002E+03  d E =-.290837E-40
```

There the difference is −710.5900 − (−720.7272) = 10.137 eV. The error bar is √(0.020² + 0.098² + 0.015²), which is rounded to 0.10 eV.

Against the pure elements, with E_F = 0, E_f = 10.157 + (0.338) + (−24.338) − (−21.035) + (−1)(3.495) = 3.70 ± 0.10 eV. It becomes 3.70 + (−0.90) − (0.00) = 2.80 eV when O-rich and 3.70 + (0.01) − (0.00) = 3.71 eV when O-poor.

##### Its transition levels

Its lowest states cross where E_F = (3.70 − (2.96))/1 = 0.74 eV, from 0 to −1.

#### The Ag-on-Sr substitute, on site Sr2

##### Charge +1, started with one Sn oxidised by two

VASP printed this energy after each step of the relaxation, in eV, and then these last iterations.

```
   1 F= -.70114606E+03 E0= -.70114606E+03  d E =-.853541E-12
   1 F= -.71258441E+03 E0= -.71258441E+03  d E =-.712584E+03
   2 F= -.71827798E+03 E0= -.71827798E+03  d E =-.718278E+03
   3 F= -.72122490E+03 E0= -.72122490E+03  d E =-.721225E+03
   4 F= -.72178595E+03 E0= -.72178595E+03  d E =-.721786E+03
   5 F= -.72090963E+03 E0= -.72090963E+03  d E =-.720910E+03
   6 F= -.72247511E+03 E0= -.72247511E+03  d E =-.722475E+03
   7 F= -.72215664E+03 E0= -.72215664E+03  d E =-.722157E+03
   8 F= -.72273576E+03 E0= -.72273576E+03  d E =-.722736E+03
   9 F= -.72245254E+03 E0= -.72245254E+03  d E =-.722453E+03
  10 F= -.72282176E+03 E0= -.72282176E+03  d E =-.722822E+03
  11 F= -.72272293E+03 E0= -.72272293E+03  d E =-.722723E+03
  12 F= -.72286465E+03 E0= -.72286465E+03  d E =-.722865E+03
  13 F= -.72281410E+03 E0= -.72281410E+03  d E =-.722814E+03
  14 F= -.72286706E+03 E0= -.72286706E+03  d E =-.722867E+03
  15 F= -.72285963E+03 E0= -.72285963E+03  d E =-.722860E+03
  16 F= -.72286139E+03 E0= -.72286139E+03  d E =-.722861E+03
  17 F= -.72284152E+03 E0= -.72284152E+03  d E =-.722842E+03
  18 F= -.72286415E+03 E0= -.72286415E+03  d E =-.722864E+03
  19 F= -.72283272E+03 E0= -.72283272E+03  d E =-.722833E+03
   1 F= -.72286415E+03 E0= -.72286415E+03  d E =-.392661E-10

       N       E                     dE             d eps       ncg     rms          rms(c)
...
DAV:   6    -0.722870475678E+03    0.43774E-03   -0.85754E-02   480   0.939E-01    0.828E-01
DAV:   7    -0.722864364138E+03    0.61115E-02   -0.91311E-02   600   0.107E+00    0.410E-01
DAV:   8    -0.722864808653E+03   -0.44451E-03   -0.38390E-02   568   0.597E-01    0.251E-01
DAV:   9    -0.722864279360E+03    0.52929E-03   -0.18492E-02   552   0.396E-01    0.155E-01
DAV:  10    -0.722864139568E+03    0.13979E-03   -0.45910E-03   472   0.184E-01    0.671E-02
DAV:  11    -0.722864146466E+03   -0.68983E-05   -0.57032E-04   320   0.950E-02
   1 F= -.72286415E+03 E0= -.72286415E+03  d E =-.392661E-10

  free  energy   TOTEN  =      -722.86414647 eV
  energy  without entropy=     -722.86414647  energy(sigma->0) =     -722.86414647
```

It started from the atoms of charge 0, with that cation's neighbours drawn in. In 21 steps F fell by 21.72 eV, E0 ended at −722.8641 eV, and the largest force ended at 0.290 eV/Å. Its electrons are even in number, and this run had no unpaired spins. The relaxation and the second sampling of k took 13 min of wall time on 16 CPU cores.

Its atoms are B 1 to 24, O 25 to 66, Sr 67 to 69, Ag 70 and Sn 71 to 72. These are the relaxed atoms nearest to the defect, and any others that moved far.

| Atom | From the defect (Å) | Offset x, y, z (Å) | Moved (Å) |
|---|---|---|---|
| Ag70 (the defect's) | 0.00 | 0.00 0.00 0.00 | 0.19 |
| O25 | 2.40 | −1.01 −0.60 −2.09 | 0.04 |
| O30 | 2.46 | −1.73 1.74 0.00 | 0.02 |
| O58 | 2.61 | 1.99 −0.83 −1.48 | 0.03 |
| O52 | 2.63 | 2.00 1.70 −0.12 | 0.02 |
| O29 | 2.68 | 0.40 1.27 −2.33 | 0.09 |
| O66 | 2.88 | −1.29 0.06 2.58 | 0.18 |
| O65 | 2.88 | 1.16 0.25 2.63 | 0.05 |
| O39 | 2.91 | 1.91 −2.13 0.58 | 0.04 |
| O43 | 2.94 | −2.89 −0.26 0.49 | 0.06 |
| O34 | 2.99 | −1.35 −2.36 1.25 | 0.12 |
| B1 | 3.04 | −0.21 0.18 −3.02 | 0.01 |
| B21 | 3.06 | 2.72 −1.33 −0.39 | 0.03 |
| B8 | 3.08 | 1.25 2.80 0.35 | 0.04 |
| Sn72 | 3.94 | 2.78 −1.35 2.45 | 0.34 |
| Sn71 | 4.06 | −3.07 −1.30 2.31 | 0.60 |

VASP's levels round the last filled one were these, in eV.

```
 k-point     1 :       0.2300   -0.1880    0.2080
  band No.  band energies     occupation
    191       3.2265      2.00000
    192       3.4470      2.00000
    193       3.5682      2.00000
    194       3.6912      2.00000
    195       3.8433      2.00000
    196       3.9787      2.00000
    197       4.1583      0.00000
    198       9.2410      0.00000
    199       9.4972      0.00000
    200       9.8470      0.00000
    201      10.1424      0.00000
    202      10.6010      0.00000
```

The mean potential at the atoms differs from the perfect cell's so that +0.086 eV is added to each, and the perfect cell's highest filled level, 4.042 eV, is taken away. The shares are from VASP's projections on the atoms.

| Band | Level (eV) | Filling | Atoms spanned | Largest shares |
|---|---|---|---|---|
| 196 | 0.02 | 1.00 | 2.2 | Ag70 66%, O25 10%, O30 5% |
| 197 | 0.20 | 0.00 | 8.3 | Sn71 29%, Sn72 12%, O44 7% |

The orbital that holds the hole, or part of it, spans 8.3 atoms and lies near the valence band's edge, so the hole has gone to the band. From this start the defect doesn't localise that carrier, so this isn't counted as a charge state of its own. The carrier is taken as free, which leaves out any weaker binding.

##### Charge 0

VASP printed this energy after each step of the relaxation, in eV, and then these last iterations.

```
   1 F= -.71804339E+03 E0= -.71804339E+03  d E =-.511782E-09  mag=     0.9994
   1 F= -.71729584E+03 E0= -.71729584E+03  d E =-.717296E+03  mag=     1.0000
   2 F= -.71859931E+03 E0= -.71859931E+03  d E =-.718599E+03  mag=     1.0000
   3 F= -.71811494E+03 E0= -.71811494E+03  d E =-.718115E+03  mag=     1.0000
   4 F= -.71875990E+03 E0= -.71875990E+03  d E =-.718760E+03  mag=     1.0000
   5 F= -.71865467E+03 E0= -.71865467E+03  d E =-.718655E+03  mag=     1.0000
   6 F= -.71877769E+03 E0= -.71877769E+03  d E =-.718778E+03  mag=     1.0000
   7 F= -.71881018E+03 E0= -.71881018E+03  d E =-.718810E+03  mag=     1.0000
   8 F= -.71884106E+03 E0= -.71884106E+03  d E =-.718841E+03  mag=     1.0000
   9 F= -.71883754E+03 E0= -.71883754E+03  d E =-.718838E+03  mag=     1.0000
  10 F= -.71886139E+03 E0= -.71886139E+03  d E =-.718861E+03  mag=     1.0000
  11 F= -.71878608E+03 E0= -.71878608E+03  d E =-.718786E+03  mag=     1.0000
  12 F= -.71888438E+03 E0= -.71888438E+03  d E =-.718884E+03  mag=     1.0000
  13 F= -.71885264E+03 E0= -.71885264E+03  d E =-.718853E+03  mag=     1.0000
  14 F= -.71890371E+03 E0= -.71890371E+03  d E =-.718904E+03  mag=     1.0000
  15 F= -.71889223E+03 E0= -.71889223E+03  d E =-.718892E+03  mag=     1.0000
  16 F= -.71890334E+03 E0= -.71890334E+03  d E =-.718903E+03  mag=     1.0000
  17 F= -.71887614E+03 E0= -.71887614E+03  d E =-.718876E+03  mag=     1.0000
  18 F= -.71890775E+03 E0= -.71890775E+03  d E =-.718908E+03  mag=     1.0000
  19 F= -.71890231E+03 E0= -.71890231E+03  d E =-.718902E+03  mag=     1.0000
  20 F= -.71891126E+03 E0= -.71891126E+03  d E =-.718911E+03  mag=     1.0000
  21 F= -.71890192E+03 E0= -.71890192E+03  d E =-.718902E+03  mag=     1.0000
  22 F= -.71891336E+03 E0= -.71891336E+03  d E =-.718913E+03  mag=     1.0000
  23 F= -.71890114E+03 E0= -.71890114E+03  d E =-.718901E+03  mag=     1.0000
  24 F= -.71891485E+03 E0= -.71891485E+03  d E =-.718915E+03  mag=     1.0000
  25 F= -.71890427E+03 E0= -.71890427E+03  d E =-.718904E+03  mag=     1.0000
  26 F= -.71891550E+03 E0= -.71891550E+03  d E =-.718916E+03  mag=     1.0000
  27 F= -.71890797E+03 E0= -.71890797E+03  d E =-.718908E+03  mag=     1.0000
   1 F= -.71890797E+03 E0= -.71890797E+03  d E =-.124808E-24  mag=     1.0000

       N       E                     dE             d eps       ncg     rms          rms(c)
DAV:   1    -0.718907971618E+03   -0.71891E+03   -0.35947E-05   448   0.360E-02    0.685E-03
DAV:   2    -0.718907971038E+03    0.57952E-06   -0.15606E-05   448   0.172E-02    0.604E-03
DAV:   3    -0.718907969920E+03    0.11178E-05   -0.44686E-06   448   0.115E-02    0.234E-03
DAV:   4    -0.718907970108E+03   -0.18742E-06   -0.37343E-06   448   0.867E-03
   1 F= -.71890797E+03 E0= -.71890797E+03  d E =-.124808E-24  mag=     1.0000

  free  energy   TOTEN  =      -718.90797011 eV
  energy  without entropy=     -718.90797011  energy(sigma->0) =     -718.90797011
```

It has 1 hole more than the nominal charges would give. It started from PET-MAD's structure, with the bonds round one or two ions bent to hold the extra charge, slightly shaken. In 29 steps F fell by 0.86 eV, E0 ended at −718.9080 eV, and the largest force ended at 0.154 eV/Å. The cell's moment is 1.00 μB. The relaxation and the second sampling of k took 26 min of wall time on 16 CPU cores.

Its atoms are B 1 to 24, O 25 to 66, Sr 67 to 69, Ag 70 and Sn 71 to 72. These are the relaxed atoms nearest to the defect, and any others that moved far or hold much spin, with the moments that VASP found in their spheres.

| Atom | From the defect (Å) | Offset x, y, z (Å) | Moved (Å) | Moment (μB) |
|---|---|---|---|---|
| Ag70 (the defect's) | 0.00 | 0.00 0.00 0.00 | 0.15 | 0.00 |
| O25 | 2.44 | −1.03 −0.58 −2.13 | 0.05 | 0.00 |
| O30 | 2.50 | −1.77 1.76 −0.05 | 0.02 | 0.00 |
| O58 | 2.62 | 1.97 −0.79 −1.54 | 0.03 | 0.00 |
| O52 | 2.62 | 1.98 1.71 −0.18 | 0.01 | 0.00 |
| O29 | 2.75 | 0.39 1.30 −2.39 | 0.10 | 0.00 |
| O65 | 2.82 | 1.11 0.29 2.58 | 0.07 | 0.01 |
| O66 | 2.85 | −1.33 0.10 2.52 | 0.18 | 0.09 |
| O39 | 2.87 | 1.88 −2.11 0.50 | 0.03 | 0.00 |
| O34 | 2.95 | −1.36 −2.34 1.19 | 0.10 | 0.05 |
| O43 | 2.98 | −2.94 −0.24 0.45 | 0.09 | 0.01 |
| B21 | 3.02 | 2.69 −1.30 −0.43 | 0.02 | 0.00 |
| B1 | 3.08 | −0.24 0.20 −3.06 | 0.02 | 0.00 |
| B8 | 3.08 | 1.23 2.81 0.29 | 0.04 | 0.00 |
| Sn71 | 4.10 | −3.14 −1.31 2.28 | 0.55 | 0.38 |

VASP's levels round the last filled one were these, in eV.

```
 spin component 1
 k-point     1 :       0.2300   -0.1880    0.2080
  band No.  band energies     occupation
    192       3.5393      1.00000
    193       3.5750      1.00000
    194       3.6496      1.00000
    195       3.7642      1.00000
    196       3.9223      1.00000
    197       4.0447      1.00000
    198       9.2004      0.00000
    199       9.4039      0.00000
    200       9.5643      0.00000
    201       9.9623      0.00000
    202      10.3801      0.00000
    203      10.6350      0.00000
 spin component 2
 k-point     1 :       0.2300   -0.1880    0.2080
  band No.  band energies     occupation
    191       3.3078      1.00000
    192       3.5680      1.00000
    193       3.6149      1.00000
    194       3.7625      1.00000
    195       3.8795      1.00000
    196       4.0431      1.00000
    197       4.5922      0.00000
    198       9.2312      0.00000
    199       9.4368      0.00000
    200      10.0509      0.00000
    201      10.2188      0.00000
    202      10.5491      0.00000
```

The mean potential at the atoms differs from the perfect cell's so that +0.056 eV is added to each, and the perfect cell's highest filled level, 4.042 eV, is taken away. The shares are from VASP's projections on the atoms.

| Spin | Band | Level (eV) | Filling | Atoms spanned | Largest shares |
|---|---|---|---|---|---|
| up | 197 | 0.06 | 1.00 | 2.5 | Ag70 61%, O25 9%, Sn72 5% |
| up | 198 | 5.21 | 0.00 | 4.2 | Ag70 43%, Sn72 22%, Sn71 5% |
| down | 196 | 0.06 | 1.00 | 2.2 | Ag70 67%, O25 9%, O30 5% |
| down | 197 | 0.61 | 0.00 | 4.3 | Sn71 45%, O44 9%, O66 9% |
| down | 198 | 5.24 | 0.00 | 3.6 | Ag70 48%, Sn72 20%, O65 4% |

E_defect − E_perfect = −718.9080 − (−720.8383) = 1.930 eV.

With the second sampling of k the same atoms gave this.

```
   1 F= -.71880594E+03 E0= -.71880594E+03  d E =-.184087E-31  mag=     1.0000
```

There the difference is −718.8059 − (−720.7272) = 1.921 eV. The error bar is √(0.009² + 0.013²), which is rounded to 0.02 eV.

Against the pure elements, with E_F = 0, E_f = 1.930 + (−14.833) − (−21.035) = 8.13 ± 0.02 eV. It becomes 8.13 + (−6.36) − (0.00) = 1.77 eV when O-rich and 8.13 + (−5.45) − (0.00) = 2.68 eV when O-poor.

##### Charge −1

VASP printed this energy after each step of the relaxation, in eV, and then these last iterations.

```
   1 F= -.71416656E+03 E0= -.71416656E+03  d E =-.328314E-23
   1 F= -.71219956E+03 E0= -.71219956E+03  d E =-.712200E+03
   2 F= -.71449790E+03 E0= -.71449790E+03  d E =-.714498E+03
   3 F= -.71428452E+03 E0= -.71428452E+03  d E =-.714285E+03
   4 F= -.71458312E+03 E0= -.71458312E+03  d E =-.714583E+03
   5 F= -.71455380E+03 E0= -.71455380E+03  d E =-.714554E+03
   6 F= -.71461874E+03 E0= -.71461874E+03  d E =-.714619E+03
   7 F= -.71462517E+03 E0= -.71462517E+03  d E =-.714625E+03
   8 F= -.71462620E+03 E0= -.71462620E+03  d E =-.714626E+03
   9 F= -.71462592E+03 E0= -.71462592E+03  d E =-.714626E+03
  10 F= -.71462130E+03 E0= -.71462130E+03  d E =-.714621E+03
  11 F= -.71461751E+03 E0= -.71461751E+03  d E =-.714618E+03
  12 F= -.71461982E+03 E0= -.71461982E+03  d E =-.714620E+03
  13 F= -.71461713E+03 E0= -.71461713E+03  d E =-.714617E+03
  14 F= -.71462452E+03 E0= -.71462452E+03  d E =-.714625E+03
   1 F= -.71462447E+03 E0= -.71462447E+03  d E =-.391600E-13

       N       E                     dE             d eps       ncg     rms          rms(c)
DAV:   1    -0.714624485979E+03   -0.71462E+03   -0.35683E-04   264   0.815E-02    0.273E-02
DAV:   2    -0.714624469008E+03    0.16971E-04   -0.10078E-04   224   0.472E-02    0.176E-02
DAV:   3    -0.714624471638E+03   -0.26294E-05   -0.17914E-04   224   0.513E-02    0.128E-02
DAV:   4    -0.714624468585E+03    0.30524E-05   -0.34220E-05   224   0.310E-02
   1 F= -.71462447E+03 E0= -.71462447E+03  d E =-.391600E-13

  free  energy   TOTEN  =      -714.62446859 eV
  energy  without entropy=     -714.62446859  energy(sigma->0) =     -714.62446859
```

At this charge every ion could keep its nominal one. It started from the perfect crystal's positions, slightly shaken. In 16 steps F fell by 0.46 eV, E0 ended at −714.6245 eV, and the largest force ended at 0.221 eV/Å. Its electrons are even in number, and this run had no unpaired spins. The relaxation and the second sampling of k took 10 min of wall time on 16 CPU cores.

Its atoms are B 1 to 24, O 25 to 66, Sr 67 to 69, Ag 70 and Sn 71 to 72. These are the relaxed atoms nearest to the defect, and any others that moved far.

| Atom | From the defect (Å) | Offset x, y, z (Å) | Moved (Å) |
|---|---|---|---|
| Ag70 (the defect's) | 0.00 | 0.00 0.00 0.00 | 0.06 |
| O25 | 2.43 | −0.94 −0.53 −2.18 | 0.05 |
| O30 | 2.47 | −1.71 1.79 −0.09 | 0.04 |
| O58 | 2.69 | 2.05 −0.74 −1.59 | 0.04 |
| O52 | 2.71 | 2.07 1.75 −0.21 | 0.02 |
| O66 | 2.72 | −1.16 0.23 2.45 | 0.05 |
| O29 | 2.81 | 0.48 1.33 −2.43 | 0.10 |
| O34 | 2.84 | −1.23 −2.30 1.12 | 0.04 |
| O65 | 2.87 | 1.25 0.32 2.56 | 0.00 |
| O39 | 2.88 | 1.96 −2.06 0.45 | 0.03 |
| O43 | 2.91 | −2.87 −0.22 0.43 | 0.10 |
| B21 | 3.07 | 2.77 −1.25 −0.47 | 0.01 |
| B19 | 3.11 | 0.02 −0.28 3.09 | 0.03 |
| O33 | 3.11 | 0.80 2.52 1.62 | 0.03 |

VASP's levels round the last filled one were these, in eV.

```
 k-point     1 :       0.2300   -0.1880    0.2080
  band No.  band energies     occupation
    192       3.4875      2.00000
    193       3.6122      2.00000
    194       3.7483      2.00000
    195       3.8100      2.00000
    196       3.9560      2.00000
    197       4.0926      2.00000
    198       9.2249      0.00000
    199       9.3868      0.00000
    200       9.5087      0.00000
    201       9.9842      0.00000
    202      10.2958      0.00000
    203      10.5184      0.00000
```

The mean potential at the atoms differs from the perfect cell's so that +0.019 eV is added to each, and the perfect cell's highest filled level, 4.042 eV, is taken away. The shares are from VASP's projections on the atoms.

| Band | Level (eV) | Filling | Atoms spanned | Largest shares |
|---|---|---|---|---|
| 197 | 0.07 | 1.00 | 11.3 | Sn71 17%, Ag70 16%, Sn72 13% |
| 198 | 5.20 | 0.00 | 4.1 | Ag70 45%, Sn72 16%, Sn71 7% |

VASP's potentials at the atoms were these, in eV.

```
       1 -29.7686       2 -30.1764       3 -29.7882       4 -30.1455       5 -29.8419
       6 -30.1844       7 -29.9602       8 -30.2175       9 -30.1669      10 -30.2882
      11 -30.0692      12 -30.1012      13 -29.8839      14 -30.2073      15 -29.7761
      16 -30.1668      17 -29.9237      18 -30.1147      19 -30.0179      20 -30.3001
      21 -30.0150      22 -30.2203      23 -29.9546      24 -30.1979      25 -73.9704
      26 -75.1351      27 -74.0028      28 -75.2861      29 -73.5630      30 -74.1437
      31 -74.1725      32 -74.0235      33 -75.0883      34 -74.1320      35 -75.0261
      36 -73.7765      37 -74.2793      38 -73.9285      39 -74.5589      40 -73.9649
      41 -75.1876      42 -75.1051      43 -74.2523      44 -74.4472      45 -74.0359
      46 -74.1673      47 -75.0846      48 -73.9526      49 -75.2130      50 -73.7029
      51 -74.1315      52 -73.9797      53 -73.9914      54 -75.2565      55 -74.0472
      56 -75.0447      57 -73.9934      58 -73.9957      59 -74.0653      60 -74.5680
      61 -74.0011      62 -75.1612      63 -75.1136      64 -74.0183      65 -74.5227
      66 -74.1433      67 -39.1154      68 -39.0212      69 -39.2751      70 -76.4016
      71-106.9146      72-106.9498
```

The point-charge model gives +0.108 eV for the images. Beyond 4.32 Å the 26 far atoms' potentials differ from the model's by −0.028 V, with a scatter of 0.079 V. So E_corr = 0.108 − (−1)(−0.028) = +0.080 eV.

E_defect − E_perfect = −714.6245 − (−720.8383) = 6.214 eV.

With the second sampling of k the same atoms gave this.

```
   1 F= -.71450375E+03 E0= -.71450375E+03  d E =-.119952E-21
```

There the difference is −714.5037 − (−720.7272) = 6.223 eV. The error bar is √(0.010² + 0.079² + 0.008²), which is rounded to 0.08 eV.

Against the pure elements, with E_F = 0, E_f = 6.214 + (0.080) + (−14.833) − (−21.035) + (−1)(3.495) = 9.00 ± 0.08 eV. It becomes 9.00 + (−6.36) − (0.00) = 2.64 eV when O-rich and 9.00 + (−5.45) − (0.00) = 3.55 eV when O-poor.

##### Its transition levels

Its lowest states cross where E_F = (9.00 − (8.13))/1 = 0.87 eV, from 0 to −1.

#### The N-on-O substitute, on site O4

##### Charge +1, with two parallel spins

VASP printed this energy after each step of the relaxation, in eV, and then these last iterations.

```
   1 F= -.72373649E+03 E0= -.72373649E+03  d E =-.150002E-09  mag=     2.0000
   1 F= -.72289999E+03 E0= -.72289999E+03  d E =-.722900E+03  mag=     2.0000
   2 F= -.72377791E+03 E0= -.72377791E+03  d E =-.723778E+03  mag=     2.0000
   3 F= -.72368714E+03 E0= -.72368714E+03  d E =-.723687E+03  mag=     2.0000
   4 F= -.72386168E+03 E0= -.72386168E+03  d E =-.723862E+03  mag=     2.0000
   5 F= -.72377829E+03 E0= -.72377829E+03  d E =-.723778E+03  mag=     2.0000
   6 F= -.72390226E+03 E0= -.72390226E+03  d E =-.723902E+03  mag=     2.0000
   7 F= -.72380887E+03 E0= -.72380887E+03  d E =-.723809E+03  mag=     2.0000
   8 F= -.72390779E+03 E0= -.72390779E+03  d E =-.723908E+03  mag=     2.0000
   9 F= -.72390935E+03 E0= -.72390935E+03  d E =-.723909E+03  mag=     2.0000
  10 F= -.72391360E+03 E0= -.72391360E+03  d E =-.723914E+03  mag=     2.0000
  11 F= -.72391777E+03 E0= -.72391777E+03  d E =-.723918E+03  mag=     2.0000
  12 F= -.72392169E+03 E0= -.72392169E+03  d E =-.723922E+03  mag=     2.0000
  13 F= -.72392683E+03 E0= -.72392683E+03  d E =-.723927E+03  mag=     2.0000
  14 F= -.72393472E+03 E0= -.72393472E+03  d E =-.723935E+03  mag=     2.0000
  15 F= -.72394038E+03 E0= -.72394038E+03  d E =-.723940E+03  mag=     2.0000
  16 F= -.72396829E+03 E0= -.72396829E+03  d E =-.723968E+03  mag=     2.0000
  17 F= -.72393468E+03 E0= -.72393468E+03  d E =-.723935E+03  mag=     2.0000
  18 F= -.72397163E+03 E0= -.72397163E+03  d E =-.723972E+03  mag=     2.0000
  19 F= -.72397127E+03 E0= -.72397127E+03  d E =-.723971E+03  mag=     2.0000
  20 F= -.72397198E+03 E0= -.72397198E+03  d E =-.723972E+03  mag=     2.0000
  21 F= -.72396126E+03 E0= -.72396126E+03  d E =-.723961E+03  mag=     2.0000
  22 F= -.72397804E+03 E0= -.72397804E+03  d E =-.723978E+03  mag=     2.0000
  23 F= -.72396708E+03 E0= -.72396708E+03  d E =-.723967E+03  mag=     2.0000
  24 F= -.72398199E+03 E0= -.72398199E+03  d E =-.723982E+03  mag=     2.0000
  25 F= -.72396210E+03 E0= -.72396210E+03  d E =-.723962E+03  mag=     2.0000
  26 F= -.72398682E+03 E0= -.72398682E+03  d E =-.723987E+03  mag=     2.0000
  27 F= -.72395572E+03 E0= -.72395572E+03  d E =-.723956E+03  mag=     2.0000
  28 F= -.72399081E+03 E0= -.72399081E+03  d E =-.723991E+03  mag=     2.0000
  29 F= -.72398657E+03 E0= -.72398657E+03  d E =-.723987E+03  mag=     2.0000
  30 F= -.72399178E+03 E0= -.72399178E+03  d E =-.723992E+03  mag=     2.0000
  31 F= -.72398548E+03 E0= -.72398548E+03  d E =-.723985E+03  mag=     2.0000
  32 F= -.72399246E+03 E0= -.72399246E+03  d E =-.723992E+03  mag=     2.0000
  33 F= -.72398431E+03 E0= -.72398431E+03  d E =-.723984E+03  mag=     2.0000
   1 F= -.72398428E+03 E0= -.72398428E+03  d E =-.230199E-30  mag=     2.0000

       N       E                     dE             d eps       ncg     rms          rms(c)
DAV:   1    -0.723984335071E+03   -0.72398E+03   -0.76179E-04   704   0.129E-01    0.406E-02
DAV:   2    -0.723984287681E+03    0.47390E-04   -0.18380E-04   464   0.641E-02    0.258E-02
DAV:   3    -0.723984302236E+03   -0.14555E-04   -0.51946E-04   656   0.791E-02    0.265E-02
DAV:   4    -0.723984284533E+03    0.17702E-04   -0.89875E-05   464   0.465E-02
   1 F= -.72398428E+03 E0= -.72398428E+03  d E =-.230199E-30  mag=     2.0000

  free  energy   TOTEN  =      -723.98428453 eV
  energy  without entropy=     -723.98428453  energy(sigma->0) =     -723.98428453
```

It has 2 holes more than the nominal charges would give. It started from the neutral state's atoms. In 35 steps F fell by 0.25 eV, E0 ended at −723.9843 eV, and the largest force ended at 0.174 eV/Å. The cell's moment was held at 2.00 μB. The relaxation and the second sampling of k took 49 min of wall time on 16 CPU cores.

Its atoms are B 1 to 24, N 25, O 26 to 66, Sr 67 to 70 and Sn 71 to 72. These are the relaxed atoms nearest to the defect, and any others that moved far or hold much spin, with the moments that VASP found in their spheres.

| Atom | From the defect (Å) | Offset x, y, z (Å) | Moved (Å) | Moment (μB) |
|---|---|---|---|---|
| N25 (the defect's) | 0.00 | 0.00 0.00 0.00 | 0.07 | 0.57 |
| B10 | 1.53 | −1.40 0.13 0.58 | 0.03 | −0.02 |
| B16 | 1.55 | 1.18 −0.17 0.98 | 0.01 | −0.02 |
| B11 | 1.55 | 0.14 −0.30 −1.51 | 0.05 | −0.02 |
| O44 | 2.34 | −1.87 −1.22 0.70 | 0.09 | 0.04 |
| O28 | 2.37 | −1.24 0.94 1.80 | 0.15 | 0.10 |
| O66 | 2.38 | 1.94 −1.28 0.51 | 0.05 | 0.02 |
| O43 | 2.41 | 0.25 −1.74 −1.65 | 0.08 | 0.05 |
| O31 | 2.43 | −1.04 0.24 −2.19 | 0.07 | 0.00 |
| O53 | 2.47 | 1.88 1.08 1.19 | 0.06 | 0.07 |
| O30 | 2.50 | 1.35 0.27 −2.08 | 0.06 | 0.01 |
| O47 | 2.52 | 0.63 −0.53 2.38 | 0.03 | 0.01 |
| O54 | 2.54 | −2.33 0.94 −0.33 | 0.02 | 0.01 |
| B20 | 2.79 | −1.77 1.33 −1.69 | 0.02 | 0.00 |
| Sn72 | 3.20 | −0.63 3.01 0.89 | 0.42 | 0.39 |

VASP's levels round the last filled one were these, in eV.

```
 spin component 1
 k-point     1 :       0.2300   -0.1880    0.2080
  band No.  band energies     occupation
    191       2.8900      1.00000
    192       2.9380      1.00000
    193       3.0279      1.00000
    194       3.0717      1.00000
    195       3.6681      1.00000
    196       4.0391      1.00000
    197       9.4974      0.00000
    198       9.5820      0.00000
    199      10.0476      0.00000
    200      10.1475      0.00000
    201      10.6028      0.00000
    202      10.9801      0.00000
 spin component 2
 k-point     1 :       0.2300   -0.1880    0.2080
  band No.  band energies     occupation
    189       2.8604      1.00000
    190       2.9244      1.00000
    191       2.9594      1.00000
    192       3.0162      1.00000
    193       3.0872      1.00000
    194       4.0297      1.00000
    195       4.5965      0.00000
    196       5.3578      0.00000
    197       9.6143      0.00000
    198      10.0154      0.00000
    199      10.2508      0.00000
    200      10.5767      0.00000
```

The mean potential at the atoms differs from the perfect cell's so that +0.009 eV is added to each, and the perfect cell's highest filled level, 4.042 eV, is taken away. The shares are from VASP's projections on the atoms.

| Spin | Band | Level (eV) | Filling | Atoms spanned | Largest shares |
|---|---|---|---|---|---|
| up | 196 | 0.01 | 1.00 | 5.5 | Sn71 40%, O60 8%, O48 7% |
| up | 197 | 5.46 | 0.00 | 3.1 | Sn72 55%, Sn71 15%, O39 4% |
| down | 194 | 0.00 | 1.00 | 5 | Sn71 42%, O60 8%, O48 7% |
| down | 195 | 0.56 | 0.00 | 4.3 | Sn72 45%, O28 10%, O39 9% |
| down | 196 | 1.33 | 0.00 | 2.4 | N25 64%, O43 7%, O53 5% |

VASP's potentials at the atoms were these, in eV.

```
       1 -30.0204       2 -29.9424       3 -29.7361       4 -29.9975       5 -29.7846
       6 -30.0129       7 -29.9370       8 -30.1499       9 -29.8399      10 -29.9996
      11 -29.3507      12 -30.1334      13 -29.8306      14 -29.9612      15 -29.8905
      16 -29.6456      17 -29.9638      18 -30.0634      19 -30.2652      20 -30.2327
      21 -29.9542      22 -30.3637      23 -29.7440      24 -30.3220      25 -66.6021
      26 -74.1503      27 -75.0359      28 -74.8709      29 -73.7610      30 -73.9449
      31 -73.9521      32 -73.9677      33 -75.1163      34 -73.8933      35 -75.0491
      36 -74.1061      37 -74.0098      38 -74.1173      39 -74.7689      40 -74.0067
      41 -75.0468      42 -75.1406      43 -73.7447      44 -74.6017      45 -73.9084
      46 -74.1049      47 -75.0492      48 -74.2038      49 -75.1249      50 -73.6454
      51 -73.9385      52 -73.9530      53 -74.0488      54 -75.2995      55 -73.8337
      56 -75.1105      57 -74.7548      58 -74.0419      59 -74.6926      60 -74.3558
      61 -73.8894      62 -75.1238      63 -75.3625      64 -73.6440      65 -75.1038
      66 -74.1054      67 -38.9157      68 -38.9438      69 -38.9461      70 -38.8857
      71-106.7340      72-108.0966
```

The point-charge model gives +0.108 eV for the images. Beyond 4.32 Å the 34 far atoms' potentials differ from the model's by +0.023 V, with a scatter of 0.185 V. So E_corr = 0.108 − (+1)(0.023) = +0.085 eV.

E_defect − E_perfect = −723.9843 − (−720.8383) = −3.146 eV.

With the second sampling of k the same atoms gave this.

```
   1 F= -.72389571E+03 E0= -.72389571E+03  d E =-.336781E-46  mag=     1.9999
```

There the difference is −723.8957 − (−720.7272) = −3.169 eV. The error bar is √(0.023² + 0.185² + 0.014²), which is rounded to 0.19 eV.

Against the pure elements, with E_F = 0, E_f = −3.146 + (0.085) + (−5.676) − (−8.919) + (+1)(3.495) = 3.68 ± 0.19 eV. It becomes 3.68 + (−2.53) − (−0.14) = 1.29 eV when O-rich and 3.68 + (−3.43) − (−1.50) = 1.75 eV when O-poor.

##### Charge +1, another start, started with one Sn oxidised by two

VASP printed this energy after each step of the relaxation, in eV, and then these last iterations.

```
   1 F= -.70178387E+03 E0= -.70178387E+03  d E =-.120939E-05
   1 F= -.71251939E+03 E0= -.71251898E+03  d E =-.712519E+03
   2 F= -.71829932E+03 E0= -.71829932E+03  d E =-.718299E+03
   3 F= -.72185840E+03 E0= -.72185840E+03  d E =-.721858E+03
   4 F= -.72211434E+03 E0= -.72211434E+03  d E =-.722114E+03
   5 F= -.72162842E+03 E0= -.72162842E+03  d E =-.721628E+03
   6 F= -.72282571E+03 E0= -.72282571E+03  d E =-.722826E+03
   7 F= -.72271357E+03 E0= -.72271357E+03  d E =-.722714E+03
   8 F= -.72319499E+03 E0= -.72319499E+03  d E =-.723195E+03
   9 F= -.72303965E+03 E0= -.72303965E+03  d E =-.723040E+03
  10 F= -.72339455E+03 E0= -.72339455E+03  d E =-.723395E+03
  11 F= -.72309646E+03 E0= -.72309646E+03  d E =-.723096E+03
  12 F= -.72345528E+03 E0= -.72345528E+03  d E =-.723455E+03
  13 F= -.72335004E+03 E0= -.72335004E+03  d E =-.723350E+03
  14 F= -.72350604E+03 E0= -.72350604E+03  d E =-.723506E+03
  15 F= -.72344354E+03 E0= -.72344354E+03  d E =-.723444E+03
  16 F= -.72353063E+03 E0= -.72353063E+03  d E =-.723531E+03
  17 F= -.72352114E+03 E0= -.72352114E+03  d E =-.723521E+03
  18 F= -.72352869E+03 E0= -.72352869E+03  d E =-.723529E+03
  19 F= -.72351684E+03 E0= -.72351684E+03  d E =-.723517E+03
  20 F= -.72353302E+03 E0= -.72353302E+03  d E =-.723533E+03
  21 F= -.72349931E+03 E0= -.72349931E+03  d E =-.723499E+03
  22 F= -.72354119E+03 E0= -.72354119E+03  d E =-.723541E+03
  23 F= -.72352560E+03 E0= -.72352560E+03  d E =-.723526E+03
  24 F= -.72354162E+03 E0= -.72354162E+03  d E =-.723542E+03
  25 F= -.72350850E+03 E0= -.72350850E+03  d E =-.723509E+03
  26 F= -.72354515E+03 E0= -.72354515E+03  d E =-.723545E+03
  27 F= -.72353948E+03 E0= -.72353948E+03  d E =-.723539E+03
  28 F= -.72354554E+03 E0= -.72354554E+03  d E =-.723546E+03
  29 F= -.72353175E+03 E0= -.72353175E+03  d E =-.723532E+03
   1 F= -.72353174E+03 E0= -.72353174E+03  d E =-.119863E-11

       N       E                     dE             d eps       ncg     rms          rms(c)
DAV:   1    -0.723531762007E+03   -0.72353E+03   -0.28952E-04   232   0.692E-02    0.335E-02
DAV:   2    -0.723531825090E+03   -0.63083E-04   -0.17725E-03   256   0.141E-01    0.686E-02
DAV:   3    -0.723531722081E+03    0.10301E-03   -0.98677E-04   256   0.938E-02    0.108E-02
DAV:   4    -0.723531738940E+03   -0.16859E-04   -0.49965E-05   232   0.153E-02
   1 F= -.72353174E+03 E0= -.72353174E+03  d E =-.119863E-11

  free  energy   TOTEN  =      -723.53173894 eV
  energy  without entropy=     -723.53173894  energy(sigma->0) =     -723.53173894
```

It started from the atoms of charge 0, with that cation's neighbours drawn in. In 31 steps F fell by 21.75 eV, E0 ended at −723.5317 eV, and the largest force ended at 0.227 eV/Å. Its electrons are even in number, and this run had no unpaired spins. The relaxation and the second sampling of k took 34 min of wall time on 16 CPU cores.

Its atoms are B 1 to 24, N 25, O 26 to 66, Sr 67 to 70 and Sn 71 to 72. These are the relaxed atoms nearest to the defect, and any others that moved far.

| Atom | From the defect (Å) | Offset x, y, z (Å) | Moved (Å) |
|---|---|---|---|
| N25 (the defect's) | 0.00 | 0.00 0.00 0.00 | 0.13 |
| B10 | 1.50 | −1.39 −0.04 0.56 | 0.04 |
| B16 | 1.54 | 1.17 −0.29 0.95 | 0.07 |
| B11 | 1.54 | 0.10 −0.44 −1.47 | 0.09 |
| O28 | 2.38 | −1.34 0.71 1.83 | 0.10 |
| O44 | 2.41 | −1.85 −1.41 0.64 | 0.06 |
| O66 | 2.45 | 1.92 −1.45 0.48 | 0.05 |
| O31 | 2.45 | −1.07 0.05 −2.21 | 0.07 |
| O53 | 2.47 | 1.97 0.88 1.22 | 0.08 |
| O30 | 2.49 | 1.32 0.06 −2.11 | 0.06 |
| O43 | 2.49 | 0.16 −1.93 −1.57 | 0.08 |
| O47 | 2.51 | 0.60 −0.71 2.34 | 0.03 |
| O54 | 2.52 | −2.37 0.76 −0.36 | 0.05 |
| B20 | 2.76 | −1.81 1.14 −1.73 | 0.04 |
| Sn72 | 2.81 | −0.67 2.63 0.73 | 0.49 |

VASP's levels round the last filled one were these, in eV.

```
 k-point     1 :       0.2300   -0.1880    0.2080
  band No.  band energies     occupation
    190       2.8738      2.00000
    191       2.9214      2.00000
    192       2.9803      2.00000
    193       3.0652      2.00000
    194       3.4816      2.00000
    195       4.0028      2.00000
    196       4.2060      0.00000
    197       9.5509      0.00000
    198       9.8211      0.00000
    199      10.2004      0.00000
    200      10.2991      0.00000
    201      10.6631      0.00000
```

The mean potential at the atoms differs from the perfect cell's so that +0.021 eV is added to each, and the perfect cell's highest filled level, 4.042 eV, is taken away. The shares are from VASP's projections on the atoms.

| Band | Level (eV) | Filling | Atoms spanned | Largest shares |
|---|---|---|---|---|
| 195 | −0.02 | 1.00 | 7.6 | Sn71 33%, Sn72 9%, O60 5% |
| 196 | 0.19 | 0.00 | 7.8 | Sn72 30%, N25 15%, Sn71 8% |

The orbital that holds the hole, or part of it, spans 7.8 atoms and lies near the valence band's edge, so the hole has gone to the band. Another start for this charge left no carrier in a band, and that one counts as the defect's own state. Its cell's energy is 0.45 eV lower than this.

##### Charge 0

VASP printed this energy after each step of the relaxation, in eV, and then these last iterations.

```
   1 F= -.71880802E+03 E0= -.71880802E+03  d E =-.131022E-32  mag=     1.0000
   1 F= -.71927787E+03 E0= -.71927787E+03  d E =-.719278E+03  mag=     1.0000
   2 F= -.71868341E+03 E0= -.71868341E+03  d E =-.718683E+03  mag=     1.0000
   3 F= -.71961578E+03 E0= -.71961578E+03  d E =-.719616E+03  mag=     1.0000
   4 F= -.71918848E+03 E0= -.71918848E+03  d E =-.719188E+03  mag=     1.0000
   5 F= -.71969952E+03 E0= -.71969952E+03  d E =-.719700E+03  mag=     1.0000
   6 F= -.71957083E+03 E0= -.71957083E+03  d E =-.719571E+03  mag=     1.0000
   7 F= -.71972753E+03 E0= -.71972753E+03  d E =-.719728E+03  mag=     1.0000
   8 F= -.71966508E+03 E0= -.71966508E+03  d E =-.719665E+03  mag=     1.0000
   9 F= -.71974184E+03 E0= -.71974184E+03  d E =-.719742E+03  mag=     1.0000
  10 F= -.71972587E+03 E0= -.71972587E+03  d E =-.719726E+03  mag=     1.0000
  11 F= -.71974763E+03 E0= -.71974763E+03  d E =-.719748E+03  mag=     1.0000
  12 F= -.71972866E+03 E0= -.71972866E+03  d E =-.719729E+03  mag=     1.0000
  13 F= -.71975403E+03 E0= -.71975403E+03  d E =-.719754E+03  mag=     1.0000
  14 F= -.71972759E+03 E0= -.71972759E+03  d E =-.719728E+03  mag=     1.0000
  15 F= -.71975863E+03 E0= -.71975863E+03  d E =-.719759E+03  mag=     1.0000
  16 F= -.71975385E+03 E0= -.71975385E+03  d E =-.719754E+03  mag=     1.0000
  17 F= -.71976033E+03 E0= -.71976033E+03  d E =-.719760E+03  mag=     1.0000
  18 F= -.71975170E+03 E0= -.71975170E+03  d E =-.719752E+03  mag=     1.0000
  19 F= -.71976211E+03 E0= -.71976211E+03  d E =-.719762E+03  mag=     1.0000
  20 F= -.71974563E+03 E0= -.71974563E+03  d E =-.719746E+03  mag=     1.0000
  21 F= -.71976442E+03 E0= -.71976442E+03  d E =-.719764E+03  mag=     1.0000
  22 F= -.71974552E+03 E0= -.71974552E+03  d E =-.719746E+03  mag=     1.0000
   1 F= -.71974550E+03 E0= -.71974550E+03  d E =-.881967E-54  mag=     1.0000
   1 F= -.71976436E+03 E0= -.71976436E+03  d E =-.694448E-54  mag=     1.0000

       N       E                     dE             d eps       ncg     rms          rms(c)
...
DAV:   4    -0.719768946336E+03   -0.26274E-01   -0.31654E-01   976   0.155E+00    0.801E-01
DAV:   5    -0.719765193506E+03    0.37528E-02   -0.56178E-02  1064   0.812E-01    0.380E-01
DAV:   6    -0.719765222851E+03   -0.29346E-04   -0.11041E-02   912   0.306E-01    0.244E-01
DAV:   7    -0.719764227175E+03    0.99568E-03   -0.42110E-03  1016   0.342E-01    0.704E-02
DAV:   8    -0.719764426505E+03   -0.19933E-03   -0.27870E-03   880   0.144E-01    0.657E-02
DAV:   9    -0.719764363474E+03    0.63031E-04   -0.22928E-04   488   0.623E-02
   1 F= -.71976436E+03 E0= -.71976436E+03  d E =-.694448E-54  mag=     1.0000

  free  energy   TOTEN  =      -719.76436347 eV
  energy  without entropy=     -719.76436347  energy(sigma->0) =     -719.76436347
```

It has 1 hole more than the nominal charges would give. It started from PET-MAD's structure, with the bonds round one or two ions bent to hold the extra charge, slightly shaken. In 25 steps F fell by 0.96 eV, E0 ended at −719.7644 eV, and the largest force ended at 0.104 eV/Å. The cell's moment is 1.00 μB. The relaxation and the second sampling of k took 20 min of wall time on 16 CPU cores.

Its atoms are B 1 to 24, N 25, O 26 to 66, Sr 67 to 70 and Sn 71 to 72. These are the relaxed atoms nearest to the defect, and any others that moved far or hold much spin, with the moments that VASP found in their spheres.

| Atom | From the defect (Å) | Offset x, y, z (Å) | Moved (Å) | Moment (μB) |
|---|---|---|---|---|
| N25 (the defect's) | 0.00 | 0.00 0.00 0.00 | 0.06 | 0.57 |
| B10 | 1.54 | −1.41 0.12 0.60 | 0.01 | −0.02 |
| B16 | 1.55 | 1.18 −0.19 0.98 | 0.02 | −0.02 |
| B11 | 1.55 | 0.13 −0.32 −1.51 | 0.04 | −0.02 |
| O44 | 2.34 | −1.86 −1.27 0.62 | 0.01 | 0.03 |
| O66 | 2.38 | 1.91 −1.33 0.50 | 0.03 | 0.01 |
| O28 | 2.41 | −1.34 0.80 1.84 | 0.03 | 0.01 |
| O43 | 2.42 | 0.25 −1.77 −1.64 | 0.05 | 0.04 |
| O31 | 2.45 | −1.06 0.18 −2.20 | 0.04 | 0.00 |
| O53 | 2.48 | 1.93 1.01 1.19 | 0.01 | 0.03 |
| O30 | 2.49 | 1.34 0.25 −2.09 | 0.06 | 0.01 |
| O47 | 2.50 | 0.62 −0.56 2.36 | 0.02 | 0.01 |
| O54 | 2.53 | −2.33 0.92 −0.35 | 0.02 | 0.01 |
| B20 | 2.80 | −1.78 1.30 −1.72 | 0.01 | 0.00 |

VASP's levels round the last filled one were these, in eV.

```
 spin component 1
 k-point     1 :       0.2300   -0.1880    0.2080
  band No.  band energies     occupation
    191       2.8768      1.00000
    192       2.9350      1.00000
    193       2.9844      1.00000
    194       3.0346      1.00000
    195       3.8450      1.00000
    196       4.0462      1.00000
    197       9.4011      0.00000
    198       9.4310      0.00000
    199       9.9525      0.00000
    200      10.0985      0.00000
    201      10.4105      0.00000
    202      10.7332      0.00000
 spin component 2
 k-point     1 :       0.2300   -0.1880    0.2080
  band No.  band energies     occupation
    190       2.8546      1.00000
    191       2.9359      1.00000
    192       2.9747      1.00000
    193       3.0488      1.00000
    194       3.8512      1.00000
    195       4.0425      1.00000
    196       5.2622      0.00000
    197       9.4133      0.00000
    198       9.5266      0.00000
    199       9.9766      0.00000
    200      10.1163      0.00000
    201      10.4291      0.00000
```

The mean potential at the atoms differs from the perfect cell's so that −0.028 eV is added to each, and the perfect cell's highest filled level, 4.042 eV, is taken away. The shares are from VASP's projections on the atoms.

| Spin | Band | Level (eV) | Filling | Atoms spanned | Largest shares |
|---|---|---|---|---|---|
| up | 196 | −0.02 | 1.00 | 10 | Sn72 21%, Sn71 19%, O65 5% |
| up | 197 | 5.33 | 0.00 | 3.8 | Sn72 36%, Sn71 36%, O48 3% |
| down | 195 | −0.03 | 1.00 | 9.9 | Sn72 22%, Sn71 19%, O28 5% |
| down | 196 | 1.19 | 0.00 | 2.4 | N25 64%, O43 6%, O44 5% |

E_defect − E_perfect = −719.7644 − (−720.8383) = 1.074 eV.

With the second sampling of k the same atoms gave this.

```
   1 F= -.71965653E+03 E0= -.71965653E+03  d E =-.395455E-13  mag=     0.9999
```

There the difference is −719.6565 − (−720.7272) = 1.071 eV. The error bar is √(0.003² + 0.004²), which is rounded to 0.01 eV.

Against the pure elements, with E_F = 0, E_f = 1.074 + (−5.676) − (−8.919) = 4.32 ± 0.01 eV. It becomes 4.32 + (−2.53) − (−0.14) = 1.93 eV when O-rich and 4.32 + (−3.43) − (−1.50) = 2.39 eV when O-poor.

##### Charge −1

VASP printed this energy after each step of the relaxation, in eV, and then these last iterations.

```
   1 F= -.71368285E+03 E0= -.71368285E+03  d E =-.341856E-13
   1 F= -.71463575E+03 E0= -.71463575E+03  d E =-.714636E+03
   2 F= -.71423002E+03 E0= -.71423002E+03  d E =-.714230E+03
   3 F= -.71494091E+03 E0= -.71494091E+03  d E =-.714941E+03
   4 F= -.71469149E+03 E0= -.71469149E+03  d E =-.714691E+03
   5 F= -.71506048E+03 E0= -.71506048E+03  d E =-.715060E+03
   6 F= -.71493452E+03 E0= -.71493452E+03  d E =-.714935E+03
   7 F= -.71510089E+03 E0= -.71510089E+03  d E =-.715101E+03
   8 F= -.71505666E+03 E0= -.71505666E+03  d E =-.715057E+03
   9 F= -.71510444E+03 E0= -.71510444E+03  d E =-.715104E+03
  10 F= -.71509437E+03 E0= -.71509437E+03  d E =-.715094E+03
  11 F= -.71510325E+03 E0= -.71510325E+03  d E =-.715103E+03
  12 F= -.71508673E+03 E0= -.71508673E+03  d E =-.715087E+03
  13 F= -.71510525E+03 E0= -.71510525E+03  d E =-.715105E+03
  14 F= -.71508767E+03 E0= -.71508767E+03  d E =-.715088E+03
   1 F= -.71508766E+03 E0= -.71508766E+03  d E =-.341749E-44
   1 F= -.71510529E+03 E0= -.71510529E+03  d E =-.485316E-16

       N       E                     dE             d eps       ncg     rms          rms(c)
...
DAV:   5    -0.715107821068E+03    0.16640E-01   -0.18577E-01   544   0.150E+00    0.671E-01
DAV:   6    -0.715108738133E+03   -0.91707E-03   -0.38894E-02   440   0.588E-01    0.454E-01
DAV:   7    -0.715104810415E+03    0.39277E-02   -0.14515E-02   592   0.596E-01    0.121E-01
DAV:   8    -0.715105435976E+03   -0.62556E-03   -0.92405E-03   448   0.268E-01    0.113E-01
DAV:   9    -0.715105241184E+03    0.19479E-03   -0.95242E-04   440   0.114E-01    0.481E-02
DAV:  10    -0.715105294094E+03   -0.52909E-04   -0.10071E-03   384   0.109E-01
   1 F= -.71510529E+03 E0= -.71510529E+03  d E =-.485316E-16

  free  energy   TOTEN  =      -715.10529409 eV
  energy  without entropy=     -715.10529409  energy(sigma->0) =     -715.10529409
```

At this charge every ion could keep its nominal one. It started from the perfect crystal's positions, slightly shaken. In 17 steps F fell by 1.42 eV, E0 ended at −715.1053 eV, and the largest force ended at 0.246 eV/Å. Its electrons are even in number, and this run had no unpaired spins. The relaxation and the second sampling of k took 10 min of wall time on 16 CPU cores.

Its atoms are B 1 to 24, N 25, O 26 to 66, Sr 67 to 70 and Sn 71 to 72. These are the relaxed atoms nearest to the defect, and any others that moved far.

| Atom | From the defect (Å) | Offset x, y, z (Å) | Moved (Å) |
|---|---|---|---|
| N25 (the defect's) | 0.00 | 0.00 0.00 0.00 | 0.11 |
| B10 | 1.48 | −1.37 −0.05 0.57 | 0.04 |
| B11 | 1.50 | 0.10 −0.43 −1.43 | 0.10 |
| B16 | 1.51 | 1.15 −0.31 0.93 | 0.05 |
| O28 | 2.39 | −1.38 0.60 1.86 | 0.08 |
| O44 | 2.43 | −1.87 −1.43 0.58 | 0.03 |
| O31 | 2.44 | −1.07 0.03 −2.19 | 0.04 |
| O66 | 2.45 | 1.87 −1.51 0.49 | 0.04 |
| O53 | 2.47 | 2.00 0.82 1.21 | 0.09 |
| O30 | 2.49 | 1.32 0.06 −2.10 | 0.06 |
| O43 | 2.51 | 0.19 −1.95 −1.57 | 0.05 |
| O54 | 2.52 | −2.37 0.77 −0.36 | 0.05 |
| O47 | 2.53 | 0.61 −0.72 2.35 | 0.01 |
| B20 | 2.75 | −1.81 1.14 −1.72 | 0.03 |
| Sn71 | 3.09 | −0.19 −3.04 0.52 | 0.31 |

VASP's levels round the last filled one were these, in eV.

```
 k-point     1 :       0.2300   -0.1880    0.2080
  band No.  band energies     occupation
    191       2.9287      2.00000
    192       2.9655      2.00000
    193       3.0723      2.00000
    194       3.6142      2.00000
    195       4.0285      2.00000
    196       4.2674      2.00000
    197       9.4466      0.00000
    198       9.5980      0.00000
    199       9.8392      0.00000
    200      10.1994      0.00000
    201      10.4492      0.00000
    202      10.6752      0.00000
```

The mean potential at the atoms differs from the perfect cell's so that −0.034 eV is added to each, and the perfect cell's highest filled level, 4.042 eV, is taken away. The shares are from VASP's projections on the atoms.

| Band | Level (eV) | Filling | Atoms spanned | Largest shares |
|---|---|---|---|---|
| 196 | 0.19 | 1.00 | 8 | N25 26%, Sn72 19%, Sn71 9% |
| 197 | 5.37 | 0.00 | 3.8 | Sn72 38%, Sn71 34%, O66 4% |

VASP's potentials at the atoms were these, in eV.

```
       1 -29.8378       2 -30.1805       3 -29.8274       4 -30.0767       5 -29.8202
       6 -30.1931       7 -29.8890       8 -30.2963       9 -30.1082      10 -29.3796
      11 -29.1700      12 -30.1882      13 -29.8541      14 -30.2731      15 -29.8249
      16 -29.3201      17 -29.8687      18 -30.1380      19 -29.9259      20 -30.2148
      21 -30.0922      22 -30.1381      23 -30.0241      24 -30.1721      25 -64.7799
      26 -74.1177      27 -75.0904      28 -73.8678      29 -73.6982      30 -74.0137
      31 -73.8585      32 -73.9457      33 -75.1561      34 -74.2548      35 -75.1048
      36 -73.7430      37 -74.2275      38 -74.0418      39 -74.6545      40 -74.0175
      41 -75.3149      42 -75.1117      43 -74.0270      44 -74.3179      45 -73.9711
      46 -74.1357      47 -74.9545      48 -73.9115      49 -75.1477      50 -73.7006
      51 -74.1895      52 -74.1776      53 -73.8451      54 -75.0127      55 -74.2171
      56 -75.1208      57 -73.8709      58 -74.1033      59 -73.9951      60 -74.5486
      61 -73.9812      62 -75.1952      63 -75.1213      64 -73.9657      65 -74.2032
      66 -74.0694      67 -39.0079      68 -39.2737      69 -39.0345      70 -39.2580
      71-106.8183      72-106.9393
```

The point-charge model gives +0.108 eV for the images. Beyond 4.32 Å the 35 far atoms' potentials differ from the model's by −0.013 V, with a scatter of 0.126 V. So E_corr = 0.108 − (−1)(−0.013) = +0.095 eV.

E_defect − E_perfect = −715.1053 − (−720.8383) = 5.733 eV.

With the second sampling of k the same atoms gave this.

```
   1 F= -.71498737E+03 E0= -.71498737E+03  d E =-.182989E-13
```

There the difference is −714.9874 − (−720.7272) = 5.740 eV. The error bar is √(0.007² + 0.126² + 0.006²), which is rounded to 0.13 eV.

Against the pure elements, with E_F = 0, E_f = 5.733 + (0.095) + (−5.676) − (−8.919) + (−1)(3.495) = 5.58 ± 0.13 eV. It becomes 5.58 + (−2.53) − (−0.14) = 3.19 eV when O-rich and 5.58 + (−3.43) − (−1.50) = 3.65 eV when O-poor.

##### Its transition levels

Its lowest states cross where E_F = (4.32 − (3.68))/1 = 0.64 eV, from +1 to 0 and E_F = (5.58 − (4.32))/1 = 1.26 eV, from 0 to −1.

#### The F-on-O substitute, on site O5

##### Charge +1

VASP printed this energy after each step of the relaxation, in eV, and then these last iterations.

```
   1 F= -.72181338E+03 E0= -.72181338E+03  d E =-.601283E-37
   1 F= -.72286851E+03 E0= -.72286851E+03  d E =-.722869E+03
   2 F= -.72310188E+03 E0= -.72310188E+03  d E =-.723102E+03
   3 F= -.72280411E+03 E0= -.72280411E+03  d E =-.722804E+03
   4 F= -.72358736E+03 E0= -.72358736E+03  d E =-.723587E+03
   5 F= -.72311610E+03 E0= -.72311610E+03  d E =-.723116E+03
   6 F= -.72372172E+03 E0= -.72372172E+03  d E =-.723722E+03
   7 F= -.72360739E+03 E0= -.72360739E+03  d E =-.723607E+03
   8 F= -.72375861E+03 E0= -.72375861E+03  d E =-.723759E+03
   9 F= -.72372378E+03 E0= -.72372378E+03  d E =-.723724E+03
  10 F= -.72378260E+03 E0= -.72378260E+03  d E =-.723783E+03
  11 F= -.72376093E+03 E0= -.72376093E+03  d E =-.723761E+03
  12 F= -.72378426E+03 E0= -.72378426E+03  d E =-.723784E+03
  13 F= -.72377870E+03 E0= -.72377870E+03  d E =-.723779E+03
  14 F= -.72378679E+03 E0= -.72378679E+03  d E =-.723787E+03
  15 F= -.72377468E+03 E0= -.72377468E+03  d E =-.723775E+03
  16 F= -.72378891E+03 E0= -.72378891E+03  d E =-.723789E+03
  17 F= -.72377128E+03 E0= -.72377128E+03  d E =-.723771E+03
  18 F= -.72379050E+03 E0= -.72379050E+03  d E =-.723791E+03
  19 F= -.72376797E+03 E0= -.72376797E+03  d E =-.723768E+03
  20 F= -.72379235E+03 E0= -.72379235E+03  d E =-.723792E+03
  21 F= -.72379001E+03 E0= -.72379001E+03  d E =-.723790E+03
   1 F= -.72378999E+03 E0= -.72378999E+03  d E =-.199433E-24

       N       E                     dE             d eps       ncg     rms          rms(c)
DAV:   1    -0.723790004927E+03   -0.72379E+03   -0.27240E-04   256   0.792E-02    0.217E-02
DAV:   2    -0.723789995823E+03    0.91044E-05   -0.84206E-05   232   0.385E-02    0.163E-02
DAV:   3    -0.723789993053E+03    0.27700E-05   -0.11696E-04   232   0.459E-02    0.928E-03
DAV:   4    -0.723789992267E+03    0.78588E-06   -0.25280E-05   232   0.251E-02
   1 F= -.72378999E+03 E0= -.72378999E+03  d E =-.199433E-24

  free  energy   TOTEN  =      -723.78999227 eV
  energy  without entropy=     -723.78999227  energy(sigma->0) =     -723.78999227
```

At this charge every ion could keep its nominal one. It started from the perfect crystal's positions, slightly shaken. In 23 steps F fell by 1.98 eV, E0 ended at −723.7900 eV, and the largest force ended at 0.113 eV/Å. Its electrons are even in number, and this run had no unpaired spins. The relaxation and the second sampling of k took 12 min of wall time on 16 CPU cores.

Its atoms are B 1 to 24, O 25 to 65, F 66, Sr 67 to 70 and Sn 71 to 72. These are the relaxed atoms nearest to the defect, and any others that moved far.

| Atom | From the defect (Å) | Offset x, y, z (Å) | Moved (Å) |
|---|---|---|---|
| F66 (the defect's) | 0.00 | 0.00 0.00 0.00 | 0.03 |
| B15 | 1.62 | −0.11 1.60 0.16 | 0.21 |
| B1 | 1.69 | −0.64 −1.29 −0.88 | 0.23 |
| O39 | 2.34 | 1.12 2.02 −0.33 | 0.03 |
| O25 | 2.34 | −1.35 −1.91 0.15 | 0.04 |
| O58 | 2.39 | −1.29 1.94 −0.51 | 0.04 |
| O27 | 2.44 | −1.40 −0.69 −1.87 | 0.06 |
| O55 | 2.45 | −0.27 1.81 1.62 | 0.02 |
| O46 | 2.47 | 0.54 −1.98 −1.37 | 0.02 |
| O51 | 2.70 | 1.62 0.42 2.12 | 0.02 |
| O57 | 2.70 | 1.59 −2.04 0.77 | 0.04 |
| Sr69 | 2.87 | 2.85 0.16 −0.30 | 0.08 |
| Sr68 | 2.89 | −0.46 −1.43 2.47 | 0.10 |
| O29 | 3.12 | −2.11 0.50 2.24 | 0.01 |

VASP's levels round the last filled one were these, in eV.

```
 k-point     1 :       0.2300   -0.1880    0.2080
  band No.  band energies     occupation
    191       2.8208      2.00000
    192       2.8483      2.00000
    193       2.8984      2.00000
    194       2.9945      2.00000
    195       3.8424      2.00000
    196       4.0966      2.00000
    197       9.4457      0.00000
    198       9.5167      0.00000
    199      10.0113      0.00000
    200      10.2142      0.00000
    201      10.4979      0.00000
    202      10.7027      0.00000
```

The mean potential at the atoms differs from the perfect cell's so that +0.030 eV is added to each, and the perfect cell's highest filled level, 4.042 eV, is taken away. The shares are from VASP's projections on the atoms.

| Band | Level (eV) | Filling | Atoms spanned | Largest shares |
|---|---|---|---|---|
| 196 | 0.08 | 1.00 | 9.4 | Sn72 21%, Sn71 21%, O64 6% |
| 197 | 5.43 | 0.00 | 2.3 | Sn71 65%, Sn72 8%, O65 4% |

VASP's potentials at the atoms were these, in eV.

```
       1 -30.5947       2 -30.2298       3 -29.6838       4 -30.0271       5 -29.8050
       6 -30.1751       7 -29.9605       8 -30.2791       9 -30.0036      10 -30.2874
      11 -29.9137      12 -30.2557      13 -29.7176      14 -30.1218      15 -30.4488
      16 -30.1359      17 -29.7268      18 -30.1736      19 -29.8786      20 -30.1810
      21 -30.0353      22 -30.1035      23 -29.9369      24 -30.1462      25 -74.5604
      26 -75.0296      27 -74.3603      28 -75.1988      29 -74.1676      30 -74.0473
      31 -73.8896      32 -75.1204      33 -74.0644      34 -75.0407      35 -73.8499
      36 -74.0772      37 -74.0100      38 -74.5443      39 -74.2855      40 -75.2429
      41 -75.1930      42 -73.9883      43 -74.4748      44 -74.1151      45 -74.0065
      46 -75.6023      47 -73.8931      48 -75.1263      49 -73.5550      50 -74.1458
      51 -74.1052      52 -73.9586      53 -75.1283      54 -74.1491      55 -75.5027
      56 -73.7161      57 -74.1567      58 -74.2232      59 -74.5443      60 -73.9282
      61 -75.1945      62 -75.1571      63 -74.1492      64 -74.3747      65 -74.0323
      66 -80.5813      67 -38.8477      68 -39.1492      69 -38.9758      70 -38.9886
      71-106.7849      72-106.7353
```

The point-charge model gives +0.108 eV for the images. Beyond 4.32 Å the 37 far atoms' potentials differ from the model's by −0.020 V, with a scatter of 0.081 V. So E_corr = 0.108 − (+1)(−0.020) = +0.128 eV.

E_defect − E_perfect = −723.7900 − (−720.8383) = −2.952 eV.

With the second sampling of k the same atoms gave this.

```
   1 F= -.72367656E+03 E0= -.72367656E+03  d E =-.944143E-48
```

There the difference is −723.6766 − (−720.7272) = −2.949 eV. The error bar is √(0.002² + 0.081² + 0.008²), which is rounded to 0.08 eV.

Against the pure elements, with E_F = 0, E_f = −2.952 + (0.128) + (−5.676) − (−2.857) + (+1)(3.495) = −2.15 ± 0.08 eV. It becomes −2.15 + (−2.53) − (−3.20) = −1.48 eV when O-rich and −2.15 + (−3.43) − (−3.65) = −1.93 eV when O-poor.

##### Charge 0

VASP printed this energy after each step of the relaxation, in eV, and then these last iterations.

```
   1 F= -.71383776E+03 E0= -.71383776E+03  d E =-.113446E-10  mag=     1.0000
   1 F= -.71458109E+03 E0= -.71458109E+03  d E =-.714581E+03  mag=     1.0000
   2 F= -.71416788E+03 E0= -.71416788E+03  d E =-.714168E+03  mag=     1.0000
   3 F= -.71474190E+03 E0= -.71474190E+03  d E =-.714742E+03  mag=     1.0000
   4 F= -.71464466E+03 E0= -.71464466E+03  d E =-.714645E+03  mag=     1.0000
   5 F= -.71474618E+03 E0= -.71474618E+03  d E =-.714746E+03  mag=     1.0000
   6 F= -.71472246E+03 E0= -.71472246E+03  d E =-.714722E+03  mag=     1.0000
   7 F= -.71479229E+03 E0= -.71479229E+03  d E =-.714792E+03  mag=     1.0000
   8 F= -.71474568E+03 E0= -.71474568E+03  d E =-.714746E+03  mag=     1.0000
   9 F= -.71481393E+03 E0= -.71481393E+03  d E =-.714814E+03  mag=     1.0000
  10 F= -.71480112E+03 E0= -.71480112E+03  d E =-.714801E+03  mag=     1.0000
  11 F= -.71481571E+03 E0= -.71481571E+03  d E =-.714816E+03  mag=     1.0000
  12 F= -.71479719E+03 E0= -.71479719E+03  d E =-.714797E+03  mag=     1.0000
  13 F= -.71482163E+03 E0= -.71482163E+03  d E =-.714822E+03  mag=     1.0000
  14 F= -.71479652E+03 E0= -.71479652E+03  d E =-.714797E+03  mag=     1.0000
  15 F= -.71482898E+03 E0= -.71482898E+03  d E =-.714829E+03  mag=     1.0000
  16 F= -.71481376E+03 E0= -.71481376E+03  d E =-.714814E+03  mag=     1.0000
  17 F= -.71482895E+03 E0= -.71482895E+03  d E =-.714829E+03  mag=     1.0000
  18 F= -.71481266E+03 E0= -.71481266E+03  d E =-.714813E+03  mag=     1.0000
  19 F= -.71483121E+03 E0= -.71483121E+03  d E =-.714831E+03  mag=     1.0000
  20 F= -.71480582E+03 E0= -.71480582E+03  d E =-.714806E+03  mag=     1.0000
  21 F= -.71483264E+03 E0= -.71483264E+03  d E =-.714833E+03  mag=     1.0000
  22 F= -.71483034E+03 E0= -.71483034E+03  d E =-.714830E+03  mag=     1.0000
   1 F= -.71483049E+03 E0= -.71483049E+03  d E =-.266079E-13  mag=     1.0000

       N       E                     dE             d eps       ncg     rms          rms(c)
DAV:   1    -0.714830493480E+03   -0.71483E+03   -0.91230E-06   448   0.115E-02    0.208E-03
DAV:   2    -0.714830493642E+03   -0.16236E-06   -0.21024E-06   448   0.497E-03    0.225E-03
DAV:   3    -0.714830493711E+03   -0.69023E-07   -0.61416E-07   448   0.263E-03
   1 F= -.71483049E+03 E0= -.71483049E+03  d E =-.266079E-13  mag=     1.0000

  free  energy   TOTEN  =      -714.83049371 eV
  energy  without entropy=     -714.83049371  energy(sigma->0) =     -714.83049371
```

It has 1 electron more than the nominal charges would give. It started from PET-MAD's structure, with the bonds round one or two ions bent to hold the extra charge, slightly shaken. In 24 steps F fell by 0.99 eV, E0 ended at −714.8305 eV, and the largest force ended at 0.129 eV/Å. The cell's moment is 1.00 μB. The relaxation and the second sampling of k took 30 min of wall time on 16 CPU cores.

Its atoms are B 1 to 24, O 25 to 65, F 66, Sr 67 to 70 and Sn 71 to 72. These are the relaxed atoms nearest to the defect, and any others that moved far or hold much spin, with the moments that VASP found in their spheres.

| Atom | From the defect (Å) | Offset x, y, z (Å) | Moved (Å) | Moment (μB) |
|---|---|---|---|---|
| F66 (the defect's) | 0.00 | 0.00 0.00 0.00 | 0.16 | 0.00 |
| B15 | 1.48 | −0.10 1.47 0.08 | 0.18 | 0.00 |
| B1 | 2.04 | −0.72 −1.58 −1.06 | 0.47 | 0.01 |
| O39 | 2.29 | 1.13 1.94 −0.43 | 0.05 | 0.00 |
| O58 | 2.33 | −1.29 1.84 −0.60 | 0.04 | 0.00 |
| O55 | 2.37 | −0.25 1.79 1.54 | 0.08 | 0.00 |
| O25 | 2.46 | −1.32 −2.07 0.08 | 0.12 | 0.00 |
| O46 | 2.61 | 0.52 −2.09 −1.49 | 0.04 | 0.00 |
| O51 | 2.62 | 1.62 0.36 2.02 | 0.03 | 0.00 |
| O27 | 2.65 | −1.52 −0.96 −1.95 | 0.29 | 0.02 |
| O57 | 2.74 | 1.56 −2.15 0.65 | 0.04 | 0.00 |
| Sr68 | 2.81 | −0.40 −1.48 2.36 | 0.09 | 0.00 |
| Sr69 | 2.85 | 2.82 0.04 −0.40 | 0.05 | 0.00 |
| O29 | 3.02 | −2.08 0.41 2.15 | 0.03 | 0.00 |
| Sn72 | 3.44 | −0.20 1.54 −3.07 | 0.20 | 0.45 |

VASP's levels round the last filled one were these, in eV.

```
 spin component 1
 k-point     1 :       0.2300   -0.1880    0.2080
  band No.  band energies     occupation
    192       2.8806      1.00000
    193       2.9130      1.00000
    194       3.0346      1.00000
    195       3.7433      1.00000
    196       4.0531      1.00000
    197       8.7302      1.00000
    198       9.3794      0.00000
    199       9.9028      0.00000
    200      10.1382      0.00000
    201      10.3102      0.00000
    202      10.6578      0.00000
    203      10.8466      0.00000
 spin component 2
 k-point     1 :       0.2300   -0.1880    0.2080
  band No.  band energies     occupation
    191       2.8476      1.00000
    192       2.9085      1.00000
    193       2.9317      1.00000
    194       3.0716      1.00000
    195       3.9284      1.00000
    196       4.3372      1.00000
    197       9.3946      0.00000
    198      10.0373      0.00000
    199      10.1410      0.00000
    200      10.3300      0.00000
    201      10.5201      0.00000
    202      10.8885      0.00000
```

The mean potential at the atoms differs from the perfect cell's so that +0.055 eV is added to each, and the perfect cell's highest filled level, 4.042 eV, is taken away. The shares are from VASP's projections on the atoms.

| Spin | Band | Level (eV) | Filling | Atoms spanned | Largest shares |
|---|---|---|---|---|---|
| up | 197 | 4.74 | 1.00 | 1.8 | Sn72 74%, O44 4%, O27 3% |
| up | 198 | 5.39 | 0.00 | 2.1 | Sn71 69%, O65 5%, Sn72 4% |
| down | 196 | 0.35 | 1.00 | 4.7 | Sn72 44%, O64 7%, O38 6% |
| down | 197 | 5.41 | 0.00 | 2 | Sn71 70%, O65 6%, O59 3% |

E_defect − E_perfect = −714.8305 − (−720.8383) = 6.008 eV.

With the second sampling of k the same atoms gave this.

```
   1 F= -.71473162E+03 E0= -.71473162E+03  d E =-.296693E-15  mag=     1.0000
```

There the difference is −714.7316 − (−720.7272) = 5.996 eV. The error bar is √(0.012² + 0.008²), which is rounded to 0.02 eV.

Against the pure elements, with E_F = 0, E_f = 6.008 + (−5.676) − (−2.857) = 3.19 ± 0.02 eV. It becomes 3.19 + (−2.53) − (−3.20) = 3.86 eV when O-rich and 3.19 + (−3.43) − (−3.65) = 3.41 eV when O-poor.

##### Charge −1

VASP printed this energy after each step of the relaxation, in eV, and then these last iterations.

```
   1 F= -.70480471E+03 E0= -.70479753E+03  d E =-.143606E-01
   1 F= -.70450432E+03 E0= -.70450432E+03  d E =-.704504E+03
   2 F= -.70505523E+03 E0= -.70505513E+03  d E =-.705055E+03
   3 F= -.70473992E+03 E0= -.70473992E+03  d E =-.704740E+03
   4 F= -.70515249E+03 E0= -.70515249E+03  d E =-.705152E+03
   5 F= -.70509643E+03 E0= -.70509643E+03  d E =-.705096E+03
   6 F= -.70519995E+03 E0= -.70519995E+03  d E =-.705200E+03
   7 F= -.70516372E+03 E0= -.70516372E+03  d E =-.705164E+03
   8 F= -.70523667E+03 E0= -.70523667E+03  d E =-.705237E+03
   9 F= -.70529092E+03 E0= -.70529092E+03  d E =-.705291E+03
  10 F= -.70542714E+03 E0= -.70542714E+03  d E =-.705427E+03
  11 F= -.70528212E+03 E0= -.70528212E+03  d E =-.705282E+03
  12 F= -.70548765E+03 E0= -.70548765E+03  d E =-.705488E+03
  13 F= -.70526834E+03 E0= -.70526834E+03  d E =-.705268E+03
  14 F= -.70559830E+03 E0= -.70559830E+03  d E =-.705598E+03
  15 F= -.70545865E+03 E0= -.70545865E+03  d E =-.705459E+03
  16 F= -.70571960E+03 E0= -.70571960E+03  d E =-.705720E+03
  17 F= -.70585110E+03 E0= -.70585110E+03  d E =-.705851E+03
  18 F= -.70593036E+03 E0= -.70593036E+03  d E =-.705930E+03
  19 F= -.70609359E+03 E0= -.70609359E+03  d E =-.706094E+03
  20 F= -.70623212E+03 E0= -.70623212E+03  d E =-.706232E+03
  21 F= -.70644758E+03 E0= -.70644758E+03  d E =-.706448E+03
  22 F= -.70656060E+03 E0= -.70656060E+03  d E =-.706561E+03
  23 F= -.70674939E+03 E0= -.70674939E+03  d E =-.706749E+03
  24 F= -.70672854E+03 E0= -.70672854E+03  d E =-.706729E+03
  25 F= -.70705806E+03 E0= -.70705806E+03  d E =-.707058E+03
  26 F= -.70713211E+03 E0= -.70713211E+03  d E =-.707132E+03
  27 F= -.70703460E+03 E0= -.70703460E+03  d E =-.707035E+03
  28 F= -.70728208E+03 E0= -.70728208E+03  d E =-.707282E+03
  29 F= -.70715214E+03 E0= -.70715214E+03  d E =-.707152E+03
  30 F= -.70733262E+03 E0= -.70733262E+03  d E =-.707333E+03
  31 F= -.70728674E+03 E0= -.70728674E+03  d E =-.707287E+03
  32 F= -.70734742E+03 E0= -.70734742E+03  d E =-.707347E+03
  33 F= -.70733987E+03 E0= -.70733987E+03  d E =-.707340E+03
  34 F= -.70735409E+03 E0= -.70735409E+03  d E =-.707354E+03
  35 F= -.70734119E+03 E0= -.70734119E+03  d E =-.707341E+03
  36 F= -.70735492E+03 E0= -.70735492E+03  d E =-.707355E+03
  37 F= -.70733902E+03 E0= -.70733902E+03  d E =-.707339E+03
  38 F= -.70736105E+03 E0= -.70736105E+03  d E =-.707361E+03
  39 F= -.70733292E+03 E0= -.70733292E+03  d E =-.707333E+03
  40 F= -.70736391E+03 E0= -.70736391E+03  d E =-.707364E+03
  41 F= -.70736063E+03 E0= -.70736063E+03  d E =-.707361E+03
  42 F= -.70736359E+03 E0= -.70736359E+03  d E =-.707364E+03
  43 F= -.70736019E+03 E0= -.70736019E+03  d E =-.707360E+03
  44 F= -.70736515E+03 E0= -.70736515E+03  d E =-.707365E+03
  45 F= -.70735834E+03 E0= -.70735834E+03  d E =-.707358E+03
   1 F= -.70735850E+03 E0= -.70735850E+03  d E =-.122317E-11

       N       E                     dE             d eps       ncg     rms          rms(c)
DAV:   1    -0.707358496186E+03   -0.70736E+03   -0.24237E-06   224   0.382E-03    0.124E-03
DAV:   2    -0.707358496246E+03   -0.59637E-07   -0.62578E-07   224   0.268E-03    0.121E-03
DAV:   3    -0.707358496276E+03   -0.30184E-07   -0.26912E-07   212   0.160E-03
   1 F= -.70735850E+03 E0= -.70735850E+03  d E =-.122317E-11

  free  energy   TOTEN  =      -707.35849628 eV
  energy  without entropy=     -707.35849628  energy(sigma->0) =     -707.35849628
```

It has 2 electrons more than the nominal charges would give. It started from the neutral state's atoms. In 47 steps F fell by 2.55 eV, E0 ended at −707.3585 eV, and the largest force ended at 0.182 eV/Å. Its electrons are even in number, and this run had no unpaired spins. The relaxation and the second sampling of k took 46 min of wall time on 16 CPU cores.

Its atoms are B 1 to 24, O 25 to 65, F 66, Sr 67 to 70 and Sn 71 to 72. These are the relaxed atoms nearest to the defect, and any others that moved far.

| Atom | From the defect (Å) | Offset x, y, z (Å) | Moved (Å) |
|---|---|---|---|
| F66 (the defect's) | 0.00 | 0.00 0.00 0.00 | 0.25 |
| B15 | 1.43 | −0.06 1.43 0.00 | 0.17 |
| O39 | 2.29 | 1.17 1.89 −0.55 | 0.01 |
| O58 | 2.31 | −1.24 1.82 −0.69 | 0.05 |
| O55 | 2.33 | −0.18 1.82 1.45 | 0.15 |
| O25 | 2.60 | −1.19 −2.30 −0.11 | 0.32 |
| O46 | 2.60 | 0.80 −1.96 −1.52 | 0.26 |
| O51 | 2.61 | 1.72 0.38 1.94 | 0.09 |
| Sr68 | 2.66 | −0.41 −1.52 2.15 | 0.06 |
| O27 | 2.74 | −1.38 −1.08 −2.10 | 0.33 |
| B1 | 2.76 | −0.69 −2.22 −1.49 | 1.14 |
| Sr69 | 2.78 | 2.73 −0.06 −0.52 | 0.13 |
| O57 | 2.80 | 1.68 −2.16 0.59 | 0.05 |
| O29 | 2.91 | −1.99 0.45 2.08 | 0.12 |
| O37 | 4.92 | −1.47 −4.66 −0.59 | 0.32 |
| O43 | 5.05 | −2.12 −2.79 −3.63 | 0.43 |
| Sn71 | 5.11 | −0.46 −4.28 −2.76 | 0.59 |

These pairs are much closer than any of their kind in the perfect crystal: B–Sn at 2.43 Å.

VASP's levels round the last filled one were these, in eV.

```
 k-point     1 :       0.2300   -0.1880    0.2080
  band No.  band energies     occupation
    192       2.8217      2.00000
    193       2.9227      2.00000
    194       3.0412      2.00000
    195       3.7199      2.00000
    196       4.1145      2.00000
    197       6.8855      2.00000
    198       9.4410      0.00000
    199       9.8084      0.00000
    200      10.1357      0.00000
    201      10.2753      0.00000
    202      10.6463      0.00000
    203      11.1234      0.00000
```

The mean potential at the atoms differs from the perfect cell's so that +0.028 eV is added to each, and the perfect cell's highest filled level, 4.042 eV, is taken away. The shares are from VASP's projections on the atoms.

| Band | Level (eV) | Filling | Atoms spanned | Largest shares |
|---|---|---|---|---|
| 196 | 0.10 | 1.00 | 8.3 | Sn71 28%, O43 13%, Sn72 11% |
| 197 | 2.87 | 1.00 | 4 | Sn71 41%, B1 27%, O46 7% |
| 198 | 5.43 | 0.00 | 2.1 | Sn72 69%, O44 6%, O64 5% |

An extra carrier sits on Sn71, 5.1 Å away, so this state is a polaron at a distance from the defect, and a nearer ion might bind it more strongly.

VASP's potentials at the atoms were these, in eV.

```
       1 -28.0212       2 -30.3580       3 -30.0582       4 -30.2199       5 -29.9371
       6 -30.2443       7 -30.0988       8 -30.2385       9 -29.8385      10 -29.9237
      11 -29.9324      12 -30.1914      13 -29.9375      14 -30.2401      15 -30.2613
      16 -30.1858      17 -29.8338      18 -30.3439      19 -30.0863      20 -30.2990
      21 -30.2123      22 -30.3222      23 -30.1376      24 -30.3426      25 -73.9286
      26 -75.2045      27 -73.5204      28 -75.0211      29 -74.2697      30 -74.1733
      31 -73.9561      32 -75.2578      33 -73.8953      34 -75.2901      35 -74.0550
      36 -74.0403      37 -74.3358      38 -74.7088      39 -74.3046      40 -75.2636
      41 -75.1164      42 -73.7336      43 -74.1131      44 -74.3232      45 -74.2640
      46 -75.0232      47 -73.9613      48 -75.2948      49 -73.7882      50 -74.2982
      51 -74.2224      52 -74.1138      53 -75.0756      54 -74.3822      55 -75.3691
      56 -73.9231      57 -74.4313      58 -74.2810      59 -73.8873      60 -74.1673
      61 -75.4470      62 -75.4074      63 -74.3089      64 -74.5223      65 -74.0734
      66 -79.6765      67 -39.2906      68 -39.2935      69 -39.1364      70 -38.9843
      71-105.3350      72-107.0624
```

Sn71, 5.1 Å away, lies 1.6 V from the far atoms' median. So the alignment leaves out B3, B7, O35, O37, O43, Sn71, O47, O60 and O65.

The point-charge model gives +0.108 eV for the images. Beyond 4.32 Å the 28 remaining far atoms' potentials differ from the model's by +0.029 V, with a scatter of 0.125 V. So E_corr = 0.108 − (−1)(0.029) = +0.137 eV.

E_defect − E_perfect = −707.3585 − (−720.8383) = 13.480 eV.

With the second sampling of k the same atoms gave this.

```
   1 F= -.70724413E+03 E0= -.70724413E+03  d E =-.662083E-55
```

There the difference is −707.2441 − (−720.7272) = 13.483 eV. The error bar is √(0.003² + 0.125² + 0.013²), which is rounded to 0.13 eV.

Against the pure elements, with E_F = 0, E_f = 13.480 + (0.137) + (−5.676) − (−2.857) + (−1)(3.495) = 7.30 ± 0.13 eV. It becomes 7.30 + (−2.53) − (−3.20) = 7.97 eV when O-rich and 7.30 + (−3.43) − (−3.65) = 7.52 eV when O-poor.

##### Its transition levels

Its lowest states cross where E_F = (7.30 − (−2.15))/2 = 4.73 eV, from +1 to −1.

#### The Si-on-B substitute, on site B3

##### Charge +1

VASP printed this energy after each step of the relaxation, in eV, and then these last iterations.

```
   1 F= -.72524422E+03 E0= -.72524422E+03  d E =-.351865E-21
   1 F= -.72652311E+03 E0= -.72652311E+03  d E =-.726523E+03
   2 F= -.72714652E+03 E0= -.72714652E+03  d E =-.727147E+03
   3 F= -.72721340E+03 E0= -.72721340E+03  d E =-.727213E+03
   4 F= -.72642953E+03 E0= -.72642953E+03  d E =-.726430E+03
   5 F= -.72808854E+03 E0= -.72808854E+03  d E =-.728089E+03
   6 F= -.72802816E+03 E0= -.72802816E+03  d E =-.728028E+03
   7 F= -.72827026E+03 E0= -.72827026E+03  d E =-.728270E+03
   8 F= -.72803398E+03 E0= -.72803398E+03  d E =-.728034E+03
   9 F= -.72837990E+03 E0= -.72837990E+03  d E =-.728380E+03
  10 F= -.72826436E+03 E0= -.72826436E+03  d E =-.728264E+03
  11 F= -.72840395E+03 E0= -.72840395E+03  d E =-.728404E+03
  12 F= -.72837658E+03 E0= -.72837658E+03  d E =-.728377E+03
  13 F= -.72840507E+03 E0= -.72840507E+03  d E =-.728405E+03
  14 F= -.72840358E+03 E0= -.72840358E+03  d E =-.728404E+03
  15 F= -.72840415E+03 E0= -.72840415E+03  d E =-.728404E+03
  16 F= -.72840586E+03 E0= -.72840586E+03  d E =-.728406E+03
  17 F= -.72840895E+03 E0= -.72840895E+03  d E =-.728409E+03
  18 F= -.72840497E+03 E0= -.72840497E+03  d E =-.728405E+03
   1 F= -.72840495E+03 E0= -.72840495E+03  d E =-.723837E-21

       N       E                     dE             d eps       ncg     rms          rms(c)
DAV:   1    -0.728404955653E+03   -0.72840E+03   -0.20850E-04   232   0.631E-02    0.193E-02
DAV:   2    -0.728404947815E+03    0.78376E-05   -0.61235E-05   232   0.353E-02    0.132E-02
DAV:   3    -0.728404946803E+03    0.10129E-05   -0.73744E-05   232   0.364E-02    0.675E-03
DAV:   4    -0.728404946428E+03    0.37410E-06   -0.15621E-05   232   0.207E-02
   1 F= -.72840495E+03 E0= -.72840495E+03  d E =-.723837E-21

  free  energy   TOTEN  =      -728.40494643 eV
  energy  without entropy=     -728.40494643  energy(sigma->0) =     -728.40494643
```

At this charge every ion could keep its nominal one. It started from the perfect crystal's positions, slightly shaken. In 20 steps F fell by 3.16 eV, E0 ended at −728.4049 eV, and the largest force ended at 0.222 eV/Å. Its electrons are even in number, and this run had no unpaired spins. The relaxation and the second sampling of k took 13 min of wall time on 16 CPU cores.

Its atoms are B 1 to 23, O 24 to 65, Si 66, Sr 67 to 70 and Sn 71 to 72. These are the relaxed atoms nearest to the defect, and any others that moved far.

| Atom | From the defect (Å) | Offset x, y, z (Å) | Moved (Å) |
|---|---|---|---|
| Si66 (the defect's) | 0.00 | 0.00 0.00 0.00 | 0.02 |
| O49 | 1.57 | 0.14 −1.56 −0.15 | 0.14 |
| O60 | 1.59 | 1.35 0.65 −0.52 | 0.16 |
| O37 | 1.59 | −1.34 0.54 −0.67 | 0.13 |
| O34 | 1.67 | −0.17 0.47 1.59 | 0.12 |
| B11 | 2.64 | −1.99 1.72 −0.20 | 0.10 |
| B17 | 2.74 | 1.73 2.03 −0.59 | 0.14 |
| B13 | 2.74 | −1.63 0.48 2.16 | 0.09 |
| B19 | 2.76 | 1.03 0.19 2.56 | 0.10 |
| O30 | 2.81 | 1.70 −0.94 2.03 | 0.05 |
| B12 | 2.82 | −0.49 −2.62 −0.92 | 0.13 |
| O50 | 3.07 | −2.02 −0.88 2.14 | 0.03 |
| O40 | 3.08 | −2.50 1.33 1.20 | 0.05 |
| O24 | 3.10 | −1.18 2.87 0.02 | 0.02 |

VASP's levels round the last filled one were these, in eV.

```
 k-point     1 :       0.2300   -0.1880    0.2080
  band No.  band energies     occupation
    191       3.0033      2.00000
    192       3.0397      2.00000
    193       3.0768      2.00000
    194       3.1883      2.00000
    195       4.0225      2.00000
    196       4.2955      2.00000
    197       9.6532      0.00000
    198       9.7215      0.00000
    199      10.1842      0.00000
    200      10.3547      0.00000
    201      10.6329      0.00000
    202      10.8989      0.00000
```

The mean potential at the atoms differs from the perfect cell's so that −0.166 eV is added to each, and the perfect cell's highest filled level, 4.042 eV, is taken away. The shares are from VASP's projections on the atoms.

| Band | Level (eV) | Filling | Atoms spanned | Largest shares |
|---|---|---|---|---|
| 196 | 0.09 | 1.00 | 9.5 | Sn72 22%, Sn71 19%, O64 6% |
| 197 | 5.45 | 0.00 | 2.2 | Sn72 67%, Sn71 6%, O44 4% |

VASP's potentials at the atoms were these, in eV.

```
       1 -29.6292       2 -29.8949       3 -29.8209       4 -29.4828       5 -29.8679
       6 -29.6614       7 -29.9647       8 -29.8779       9 -29.9505      10 -29.8298
      11 -30.1815      12 -29.6423      13 -30.2500      14 -29.4912      15 -29.8511
      16 -29.6738      17 -30.1077      18 -29.6946      19 -30.2034      20 -29.8277
      21 -29.8631      22 -29.7116      23 -29.8223      24 -73.9843      25 -74.9849
      26 -73.7982      27 -74.9969      28 -73.4595      29 -73.9887      30 -74.0424
      31 -73.7538      32 -74.8478      33 -74.1317      34 -75.6904      35 -73.4644
      36 -73.9151      37 -74.5189      38 -74.3659      39 -73.6914      40 -75.1309
      41 -75.0066      42 -74.0690      43 -74.1639      44 -73.8054      45 -73.8643
      46 -74.9592      47 -73.6458      48 -74.8772      49 -74.2947      50 -74.0620
      51 -73.8393      52 -73.7236      53 -75.0226      54 -73.8179      55 -74.8245
      56 -73.5941      57 -73.9933      58 -73.7592      59 -74.4154      60 -74.5661
      61 -74.9283      62 -74.9617      63 -73.7445      64 -74.1781      65 -73.8681
      66 -87.6030      67 -38.7724      68 -38.8312      69 -38.6074      70 -38.8034
      71-106.5669      72-106.5888
```

The point-charge model gives +0.108 eV for the images. Beyond 4.32 Å the 33 far atoms' potentials differ from the model's by −0.214 V, with a scatter of 0.125 V. So E_corr = 0.108 − (+1)(−0.214) = +0.322 eV.

E_defect − E_perfect = −728.4049 − (−720.8383) = −7.567 eV.

With the second sampling of k the same atoms gave this.

```
   1 F= -.72829098E+03 E0= -.72829098E+03  d E =-.861527E-44
```

There the difference is −728.2910 − (−720.7272) = −7.564 eV. The error bar is √(0.003² + 0.125² + 0.010²), which is rounded to 0.13 eV.

Against the pure elements, with E_F = 0, E_f = −7.567 + (0.322) + (−7.321) − (−8.703) + (+1)(3.495) = −2.37 ± 0.13 eV. It becomes −2.37 + (−2.72) − (−4.25) = −0.84 eV when O-rich and −2.37 + (−1.36) − (−2.44) = −1.30 eV when O-poor.

#### The La-on-Sn substitute, on site Sn1

##### Charge +1

VASP printed this energy after each step of the relaxation, in eV, and then these last iterations.

```
   1 F= -.73805946E+03 E0= -.73805946E+03  d E =-.764334E-21
   1 F= -.73850754E+03 E0= -.73850754E+03  d E =-.738508E+03
   2 F= -.73765588E+03 E0= -.73765588E+03  d E =-.737656E+03
   3 F= -.73860312E+03 E0= -.73860312E+03  d E =-.738603E+03
   4 F= -.73846815E+03 E0= -.73846815E+03  d E =-.738468E+03
   5 F= -.73865846E+03 E0= -.73865846E+03  d E =-.738658E+03
   6 F= -.73865054E+03 E0= -.73865054E+03  d E =-.738651E+03
   7 F= -.73864027E+03 E0= -.73864027E+03  d E =-.738640E+03
   8 F= -.73862839E+03 E0= -.73862839E+03  d E =-.738628E+03
   9 F= -.73863503E+03 E0= -.73863503E+03  d E =-.738635E+03
  10 F= -.73861771E+03 E0= -.73861771E+03  d E =-.738618E+03
  11 F= -.73863440E+03 E0= -.73863440E+03  d E =-.738634E+03
  12 F= -.73862373E+03 E0= -.73862373E+03  d E =-.738624E+03
   1 F= -.73862362E+03 E0= -.73862362E+03  d E =-.451027E-29
   1 F= -.73865849E+03 E0= -.73865849E+03  d E =-.101918E-50

       N       E                     dE             d eps       ncg     rms          rms(c)
...
DAV:   6    -0.738669876392E+03   -0.19231E-02   -0.14823E-01   520   0.115E+00    0.776E-01
DAV:   7    -0.738660702211E+03    0.91742E-02   -0.27770E-02   576   0.735E-01    0.382E-01
DAV:   8    -0.738658778215E+03    0.19240E-02   -0.47009E-02   480   0.883E-01    0.220E-01
DAV:   9    -0.738658780634E+03   -0.24187E-05   -0.10318E-02   488   0.332E-01    0.179E-01
DAV:  10    -0.738658453523E+03    0.32711E-03   -0.49261E-03   544   0.212E-01    0.533E-02
DAV:  11    -0.738658492819E+03   -0.39296E-04   -0.42244E-04   272   0.778E-02
   1 F= -.73865849E+03 E0= -.73865849E+03  d E =-.101918E-50

  free  energy   TOTEN  =      -738.65849282 eV
  energy  without entropy=     -738.65849282  energy(sigma->0) =     -738.65849282
```

At this charge every ion could keep its nominal one. It started from the perfect crystal's positions, slightly shaken. In 15 steps F fell by 0.60 eV, E0 ended at −738.6585 eV, and the largest force ended at 0.621 eV/Å. Its electrons are even in number, and this run had no unpaired spins. The relaxation and the second sampling of k took 12 min of wall time on 16 CPU cores.

Its atoms are B 1 to 24, O 25 to 66, Sr 67 to 70, Sn 71 and La 72. These are the relaxed atoms nearest to the defect, and any others that moved far.

| Atom | From the defect (Å) | Offset x, y, z (Å) | Moved (Å) |
|---|---|---|---|
| La72 (the defect's) | 0.00 | 0.00 0.00 0.00 | 0.23 |
| O60 | 2.45 | −0.93 −0.49 −2.22 | 0.04 |
| O44 | 2.48 | −1.61 1.88 −0.08 | 0.05 |
| O34 | 2.63 | 2.00 −0.69 −1.57 | 0.04 |
| O48 | 2.67 | −1.15 −2.15 1.07 | 0.09 |
| O38 | 2.69 | −1.11 0.34 2.43 | 0.04 |
| O43 | 2.70 | 0.43 1.38 −2.29 | 0.04 |
| O36 | 2.70 | −2.69 −0.10 0.28 | 0.02 |
| O66 | 2.73 | 2.05 1.79 −0.20 | 0.09 |
| O32 | 2.78 | 1.95 −1.92 0.47 | 0.11 |
| O61 | 2.87 | 1.26 0.41 2.55 | 0.09 |
| O49 | 3.03 | 0.11 −2.94 −0.73 | 0.03 |
| B17 | 3.08 | 2.81 −1.19 −0.46 | 0.02 |
| B3 | 3.13 | 0.05 −0.19 3.13 | 0.03 |

VASP's levels round the last filled one were these, in eV.

```
 k-point     1 :       0.2300   -0.1880    0.2080
  band No.  band energies     occupation
    189       2.9696      2.00000
    190       3.0397      2.00000
    191       3.0910      2.00000
    192       3.1788      2.00000
    193       3.2102      2.00000
    194       4.1154      2.00000
    195       8.3811      0.00000
    196       8.4030      0.00000
    197       8.4538      0.00000
    198       8.4894      0.00000
    199       8.4972      0.00000
    200       8.5669      0.00000
```

The mean potential at the atoms differs from the perfect cell's so that −0.165 eV is added to each, and the perfect cell's highest filled level, 4.042 eV, is taken away. The shares are from VASP's projections on the atoms.

| Band | Level (eV) | Filling | Atoms spanned | Largest shares |
|---|---|---|---|---|
| 194 | −0.09 | 1.00 | 5.3 | Sn71 40%, O27 8%, O39 7% |
| 195 | 4.17 | 0.00 | 1 | La72 99% |
| 196 | 4.20 | 0.00 | 1 | La72 100% |
| 197 | 4.25 | 0.00 | 1 | La72 99% |
| 198 | 4.28 | 0.00 | 1 | La72 99% |
| 199 | 4.29 | 0.00 | 1 | La72 99% |
| 200 | 4.36 | 0.00 | 1 | La72 99% |

VASP's potentials at the atoms were these, in eV.

```
       1 -29.4678       2 -29.8387       3 -29.7056       4 -30.0716       5 -29.6145
       6 -29.8385       7 -29.7210       8 -30.0340       9 -29.8154      10 -29.9388
      11 -29.6418      12 -29.8906      13 -29.7547      14 -30.1092      15 -29.4124
      16 -29.8996      17 -29.9789      18 -29.9511      19 -29.9421      20 -30.1415
      21 -29.8884      22 -30.2253      23 -29.8278      24 -29.8800      25 -73.6946
      26 -74.9595      27 -73.7208      28 -74.8702      29 -73.2914      30 -73.7788
      31 -73.8972      32 -74.2052      33 -75.0235      34 -74.2760      35 -75.0673
      36 -73.6932      37 -73.8609      38 -73.9450      39 -74.4312      40 -73.6541
      41 -75.0042      42 -74.8787      43 -73.7371      44 -74.1209      45 -73.9197
      46 -73.9281      47 -74.8711      48 -74.1756      49 -75.2338      50 -73.5742
      51 -73.9743      52 -73.9659      53 -73.7839      54 -75.1874      55 -73.7952
      56 -74.8084      57 -73.9294      58 -73.9900      59 -73.7131      60 -74.3744
      61 -73.9372      62 -74.9600      63 -74.9468      64 -73.8763      65 -74.5568
      66 -74.0361      67 -38.7380      68 -38.9160      69 -38.7286      70 -38.8647
      71-106.6586      72-104.1598
```

The point-charge model gives +0.108 eV for the images. Beyond 4.32 Å the 27 far atoms' potentials differ from the model's by −0.164 V, with a scatter of 0.123 V. So E_corr = 0.108 − (+1)(−0.164) = +0.272 eV.

E_defect − E_perfect = −738.6585 − (−720.8383) = −17.820 eV.

With the second sampling of k the same atoms gave this.

```
   1 F= -.73858128E+03 E0= -.73858128E+03  d E =-.356881E-11
```

There the difference is −738.5813 − (−720.7272) = −17.854 eV. The error bar is √(0.034² + 0.123² + 0.006²), which is rounded to 0.13 eV.

Against the pure elements, with E_F = 0, E_f = −17.820 + (0.272) + (−24.338) − (−29.514) + (+1)(3.495) = −8.88 ± 0.13 eV. It becomes −8.88 + (−0.90) − (−5.78) = −3.99 eV when O-rich and −8.88 + (0.01) − (−4.42) = −4.44 eV when O-poor.

##### Charge 0

VASP printed this energy after each step of the relaxation, in eV, and then these last iterations.

```
   1 F= -.72804891E+03 E0= -.72804891E+03  d E =-.456077E-41  mag=     0.9723
   1 F= -.72826402E+03 E0= -.72826402E+03  d E =-.111374E-12  mag=     0.9999
   1 F= -.72885722E+03 E0= -.72885722E+03  d E =-.688915E-11  mag=     0.9998
   1 F= -.72911786E+03 E0= -.72911786E+03  d E =-.854525E-09  mag=     1.0000
   1 F= -.72922918E+03 E0= -.72922918E+03  d E =-.175092E-10  mag=     1.0000
   1 F= -.72870205E+03 E0= -.72870205E+03  d E =-.162641E-09  mag=    -1.0000
   1 F= -.72952296E+03 E0= -.72952296E+03  d E =-.998634E-12  mag=    -1.0000
   1 F= -.72956221E+03 E0= -.72956221E+03  d E =-.503833E-09  mag=    -1.0000
   1 F= -.72938931E+03 E0= -.72938931E+03  d E =-.123060E-09  mag=    -1.0000
   1 F= -.72961805E+03 E0= -.72961805E+03  d E =-.614358E-09  mag=    -1.0000
   1 F= -.72953482E+03 E0= -.72953482E+03  d E =-.371884E-07  mag=    -1.0000
   1 F= -.72962067E+03 E0= -.72962067E+03  d E =-.405013E-10  mag=     1.0000
   1 F= -.72962931E+03 E0= -.72962931E+03  d E =-.661042E-09  mag=     1.0000
   1 F= -.72962509E+03 E0= -.72962509E+03  d E =-.750283E-09  mag=     1.0000
   1 F= -.72963029E+03 E0= -.72963029E+03  d E =-.940673E-10  mag=     1.0000
   1 F= -.72964243E+03 E0= -.72964243E+03  d E =-.382160E-09  mag=     1.0000
   1 F= -.72964268E+03 E0= -.72964268E+03  d E =-.197221E-08  mag=     0.9998
   1 F= -.72966056E+03 E0= -.72966056E+03  d E =-.216784E-08  mag=     1.0000
   1 F= -.72964756E+03 E0= -.72964756E+03  d E =-.303970E-07  mag=     1.0000
   1 F= -.72967647E+03 E0= -.72967647E+03  d E =-.359471E-09  mag=     1.0000
   1 F= -.72964986E+03 E0= -.72964986E+03  d E =-.310669E-08  mag=     1.0000
   1 F= -.72970040E+03 E0= -.72970040E+03  d E =-.119644E-08  mag=     1.0000
   1 F= -.72969133E+03 E0= -.72969133E+03  d E =-.348183E-09  mag=     1.0000
   1 F= -.72970131E+03 E0= -.72970131E+03  d E =-.105612E-07  mag=     1.0000
   1 F= -.72968302E+03 E0= -.72968302E+03  d E =-.101174E-08  mag=     0.9998
   1 F= -.72970520E+03 E0= -.72970520E+03  d E =-.729040E-07  mag=     1.0000
   1 F= -.72967749E+03 E0= -.72967749E+03  d E =-.498173E-09  mag=     1.0000
   1 F= -.72970552E+03 E0= -.72970552E+03  d E =-.901824E-09  mag=     1.0000
   1 F= -.72970389E+03 E0= -.72970389E+03  d E =-.631973E-09  mag=     1.0000

       N       E                     dE             d eps       ncg     rms          rms(c)
...
DAV:   5    -0.729705743208E+03   -0.22002E-02   -0.19477E-01  1152   0.127E+00    0.670E-01
DAV:   6    -0.729704771161E+03    0.97205E-03   -0.13101E-02  1152   0.399E-01    0.552E-01
DAV:   7    -0.729703541406E+03    0.12298E-02   -0.18813E-02  1112   0.361E-01    0.178E-01
DAV:   8    -0.729703914426E+03   -0.37302E-03   -0.18559E-03   848   0.145E-01    0.161E-01
DAV:   9    -0.729703791546E+03    0.12288E-03   -0.32671E-03  1040   0.249E-01    0.623E-02
DAV:  10    -0.729703890955E+03   -0.99409E-04   -0.87974E-04   760   0.798E-02
   1 F= -.72970389E+03 E0= -.72970389E+03  d E =-.631973E-09  mag=     1.0000

  free  energy   TOTEN  =      -729.70389095 eV
  energy  without entropy=     -729.70389095  energy(sigma->0) =     -729.70389095
```

It has 1 electron more than the nominal charges would give. It started from PET-MAD's structure, with the bonds round one or two ions bent to hold the extra charge, slightly shaken. In 29 steps F fell by 1.65 eV, E0 ended at −729.7039 eV, and the largest force ended at 0.113 eV/Å. The cell's moment is 1.00 μB. The relaxation and the second sampling of k took 166 min of wall time on 16 CPU cores.

Its atoms are B 1 to 24, O 25 to 66, Sr 67 to 70, Sn 71 and La 72. These are the relaxed atoms nearest to the defect, and any others that moved far or hold much spin, with the moments that VASP found in their spheres.

| Atom | From the defect (Å) | Offset x, y, z (Å) | Moved (Å) | Moment (μB) |
|---|---|---|---|---|
| La72 (the defect's) | 0.00 | 0.00 0.00 0.00 | 0.24 | 0.16 |
| O44 | 2.46 | −1.61 1.85 −0.15 | 0.05 | 0.00 |
| O60 | 2.50 | −0.94 −0.49 −2.26 | 0.03 | 0.00 |
| O34 | 2.67 | 2.02 −0.68 −1.61 | 0.03 | 0.00 |
| O66 | 2.68 | 2.00 1.77 −0.23 | 0.13 | 0.00 |
| O38 | 2.68 | −1.14 0.31 2.41 | 0.01 | 0.00 |
| O48 | 2.69 | −1.16 −2.20 1.04 | 0.06 | 0.00 |
| O43 | 2.74 | 0.41 1.37 −2.34 | 0.03 | 0.00 |
| O32 | 2.74 | 1.91 −1.93 0.41 | 0.15 | 0.00 |
| O36 | 2.76 | −2.74 −0.12 0.26 | 0.04 | 0.00 |
| O61 | 2.84 | 1.25 0.39 2.52 | 0.09 | 0.00 |
| B17 | 3.07 | 2.79 −1.18 −0.48 | 0.02 | 0.00 |
| O49 | 3.09 | 0.08 −2.99 −0.78 | 0.04 | 0.00 |
| B3 | 3.10 | 0.04 −0.20 3.10 | 0.04 | 0.00 |
| Sn71 | 6.08 | 6.08 0.05 −0.03 | 0.16 | 0.38 |

VASP's levels round the last filled one were these, in eV.

```
 spin component 1
 k-point     1 :       0.2300   -0.1880    0.2080
  band No.  band energies     occupation
    190       2.9732      1.00000
    191       3.0093      1.00000
    192       3.0826      1.00000
    193       3.1642      1.00000
    194       4.0252      1.00000
    195       8.9171      1.00000
    196       9.0806      0.00000
    197       9.2850      0.00000
    198       9.3075      0.00000
    199       9.3936      0.00000
    200       9.4517      0.00000
    201       9.5047      0.00000
 spin component 2
 k-point     1 :       0.2300   -0.1880    0.2080
  band No.  band energies     occupation
    189       2.9734      1.00000
    190       2.9853      1.00000
    191       3.0233      1.00000
    192       3.1014      1.00000
    193       3.1938      1.00000
    194       4.3886      1.00000
    195       9.2829      0.00000
    196       9.3073      0.00000
    197       9.3164      0.00000
    198       9.3509      0.00000
    199       9.3904      0.00000
    200       9.4512      0.00000
```

The mean potential at the atoms differs from the perfect cell's so that −0.140 eV is added to each, and the perfect cell's highest filled level, 4.042 eV, is taken away. The shares are from VASP's projections on the atoms.

| Spin | Band | Level (eV) | Filling | Atoms spanned | Largest shares |
|---|---|---|---|---|---|
| up | 195 | 4.73 | 1.00 | 2.7 | Sn71 55%, La72 25%, O27 4% |
| up | 196 | 4.90 | 0.00 | 1.3 | La72 88%, Sn71 8% |
| up | 197 | 5.10 | 0.00 | 1 | La72 99% |
| up | 198 | 5.13 | 0.00 | 1 | La72 99% |
| up | 199 | 5.21 | 0.00 | 1 | La72 99% |
| down | 194 | 0.21 | 1.00 | 4.1 | Sn71 47%, O39 7%, O65 6% |
| down | 195 | 5.10 | 0.00 | 1 | La72 100% |
| down | 196 | 5.12 | 0.00 | 1 | La72 99% |
| down | 197 | 5.13 | 0.00 | 1 | La72 99% |
| down | 198 | 5.17 | 0.00 | 1 | La72 99% |
| down | 199 | 5.21 | 0.00 | 1 | La72 99% |

The extra carrier sits on Sn71, 6.1 Å away, so this state is a polaron at a distance from the defect, and a nearer ion might bind it more strongly.

E_defect − E_perfect = −729.7039 − (−720.8383) = −8.866 eV.

With the second sampling of k the same atoms gave this.

```
   1 F= -.72963527E+03 E0= -.72963527E+03  d E =-.600134E-08  mag=     1.0000
```

There the difference is −729.6353 − (−720.7272) = −8.908 eV. The error bar is √(0.043² + 0.008²), which is rounded to 0.05 eV.

Against the pure elements, with E_F = 0, E_f = −8.866 + (−24.338) − (−29.514) = −3.69 ± 0.05 eV. It becomes −3.69 + (−0.90) − (−5.78) = 1.20 eV when O-rich and −3.69 + (0.01) − (−4.42) = 0.74 eV when O-poor.

##### Charge −1

VASP printed this energy after each step of the relaxation, in eV, and then these last iterations.

```
   1 F= -.71957712E+03 E0= -.71957705E+03  d E =-.143899E-03
   1 F= -.71843992E+03 E0= -.71843991E+03  d E =-.718440E+03
   2 F= -.71970598E+03 E0= -.71970597E+03  d E =-.719706E+03
   3 F= -.71934854E+03 E0= -.71934854E+03  d E =-.719349E+03
   4 F= -.71964828E+03 E0= -.71964827E+03  d E =-.719648E+03
   5 F= -.71974752E+03 E0= -.71974752E+03  d E =-.719748E+03
   6 F= -.71973052E+03 E0= -.71973052E+03  d E =-.719731E+03
   7 F= -.71972544E+03 E0= -.71972544E+03  d E =-.719725E+03
   8 F= -.71970602E+03 E0= -.71970601E+03  d E =-.719706E+03
   9 F= -.71972128E+03 E0= -.71972128E+03  d E =-.719721E+03
  10 F= -.71969247E+03 E0= -.71969245E+03  d E =-.719692E+03
  11 F= -.71977751E+03 E0= -.71977750E+03  d E =-.719778E+03
  12 F= -.71977213E+03 E0= -.71977208E+03  d E =-.719772E+03
  13 F= -.71976123E+03 E0= -.71976120E+03  d E =-.719761E+03
  14 F= -.71977156E+03 E0= -.71977142E+03  d E =-.719772E+03
  15 F= -.71973242E+03 E0= -.71973228E+03  d E =-.719732E+03
  16 F= -.71979768E+03 E0= -.71979747E+03  d E =-.719798E+03
  17 F= -.71978586E+03 E0= -.71978577E+03  d E =-.719786E+03
  18 F= -.71944063E+03 E0= -.71944051E+03  d E =-.719441E+03
  19 F= -.71978448E+03 E0= -.71978425E+03  d E =-.719784E+03
  20 F= -.71976752E+03 E0= -.71976703E+03  d E =-.719768E+03
  21 F= -.71978963E+03 E0= -.71978930E+03  d E =-.719790E+03
  22 F= -.71971304E+03 E0= -.71971269E+03  d E =-.719713E+03
  23 F= -.71980170E+03 E0= -.71980090E+03  d E =-.719802E+03
   1 F= -.71980673E+03 E0= -.71980644E+03  d E =-.574190E-03
   1 F= -.71908042E+03 E0= -.71908031E+03  d E =-.208807E-03
   1 F= -.71975136E+03 E0= -.71975089E+03  d E =-.928749E-03
   1 F= -.71977616E+03 E0= -.71977531E+03  d E =-.170818E-02
   1 F= -.71977034E+03 E0= -.71976941E+03  d E =-.187612E-02
   1 F= -.71977870E+03 E0= -.71977810E+03  d E =-.119106E-02
   1 F= -.71976518E+03 E0= -.71976449E+03  d E =-.137798E-02
   1 F= -.71976378E+03 E0= -.71976312E+03  d E =-.131118E-02
   1 F= -.71976378E+03 E0= -.71976307E+03  d E =-.142263E-02
   1 F= -.71940338E+03 E0= -.71940306E+03  d E =-.719403E+03
   2 F= -.71978382E+03 E0= -.71978298E+03  d E =-.719784E+03
   3 F= -.71974752E+03 E0= -.71974705E+03  d E =-.719748E+03
   4 F= -.71978267E+03 E0= -.71978181E+03  d E =-.719783E+03
   5 F= -.71968591E+03 E0= -.71968510E+03  d E =-.719686E+03
   6 F= -.71980844E+03 E0= -.71980745E+03  d E =-.719808E+03
   7 F= -.71977222E+03 E0= -.71977142E+03  d E =-.719772E+03
   8 F= -.71980963E+03 E0= -.71980889E+03  d E =-.719810E+03
   9 F= -.71978703E+03 E0= -.71978665E+03  d E =-.719787E+03
  10 F= -.71980855E+03 E0= -.71980800E+03  d E =-.719809E+03
  11 F= -.71978111E+03 E0= -.71978026E+03  d E =-.719781E+03
  12 F= -.71980965E+03 E0= -.71980910E+03  d E =-.719810E+03
  13 F= -.71979600E+03 E0= -.71979551E+03  d E =-.719796E+03
   1 F= -.71979804E+03 E0= -.71979777E+03  d E =-.548460E-03

       N       E                     dE             d eps       ncg     rms          rms(c)
DAV:   1    -0.719798291127E+03   -0.71980E+03   -0.25828E-03   232   0.597E-02    0.259E-01
DAV:   2    -0.719798083518E+03    0.20761E-03   -0.33007E-04   232   0.531E-02    0.180E-01
DAV:   3    -0.719798039928E+03    0.43590E-04   -0.12720E-04   208   0.232E-02
   1 F= -.71979804E+03 E0= -.71979777E+03  d E =-.548460E-03

  free  energy   TOTEN  =      -719.79803993 eV
  energy  without entropy=     -719.79749147  energy(sigma->0) =     -719.79776570
```

It started from the neutral state's atoms. In 47 steps F fell by 0.22 eV, E0 ended at −719.7978 eV, and the largest force ended at 0.375 eV/Å. Its electrons are even in number, and this run had no unpaired spins. The last 15 of those steps, a run of their own, and the second sampling of k took 35 min of wall time on 16 CPU cores.

Its atoms are B 1 to 24, O 25 to 66, Sr 67 to 70, Sn 71 and La 72. These are the relaxed atoms nearest to the defect, and any others that moved far.

| Atom | From the defect (Å) | Offset x, y, z (Å) | Moved (Å) |
|---|---|---|---|
| La72 (the defect's) | 0.00 | 0.00 0.00 0.00 | 0.21 |
| O44 | 2.44 | −1.60 1.85 −0.15 | 0.09 |
| O60 | 2.47 | −0.90 −0.39 −2.27 | 0.07 |
| O66 | 2.56 | 1.94 1.67 −0.13 | 0.31 |
| O48 | 2.67 | −1.10 −2.18 1.09 | 0.06 |
| O38 | 2.70 | −1.10 0.33 2.44 | 0.03 |
| O34 | 2.70 | 2.10 −0.62 −1.59 | 0.06 |
| O32 | 2.76 | 1.96 −1.90 0.41 | 0.14 |
| O43 | 2.79 | 0.51 1.42 −2.35 | 0.04 |
| O36 | 2.81 | −2.78 −0.11 0.38 | 0.16 |
| O61 | 2.86 | 1.27 0.42 2.52 | 0.13 |
| O33 | 3.01 | −2.06 −1.92 −1.07 | 0.18 |
| O49 | 3.07 | 0.12 −2.98 −0.74 | 0.06 |
| B17 | 3.12 | 2.86 −1.15 −0.46 | 0.03 |
| O65 | 4.56 | −1.99 −4.10 −0.21 | 0.34 |
| Sn71 | 6.09 | −6.09 0.09 0.11 | 0.26 |

VASP's levels round the last filled one were these, in eV.

```
 k-point     1 :       0.2300   -0.1880    0.2080
  band No.  band energies     occupation
    190       2.9812      2.00000
    191       3.0391      2.00000
    192       3.1332      2.00000
    193       3.2273      2.00000
    194       4.3371      2.00000
    195       9.6342      1.99360
    196       9.7113      0.00640
    197       9.7929      0.00000
    198       9.8503      0.00000
    199       9.8666      0.00000
    200       9.9130      0.00000
    201       9.9618      0.00000
```

The mean potential at the atoms differs from the perfect cell's so that −0.102 eV is added to each, and the perfect cell's highest filled level, 4.042 eV, is taken away. The shares are from VASP's projections on the atoms.

| Band | Level (eV) | Filling | Atoms spanned | Largest shares |
|---|---|---|---|---|
| 194 | 0.19 | 1.00 | 4 | Sn71 48%, O39 7%, O65 6% |
| 195 | 5.49 | 1.00 | 2.8 | Sn71 56%, La72 22%, O65 4% |
| 196 | 5.57 | 0.00 | 1.1 | La72 96% |

The orbital that holds the electron, or part of it, spans 2.8 atoms and lies near the conduction band's edge, so the electron has gone to the band. From this start the defect doesn't localise that carrier, so this isn't counted as a charge state of its own. The carrier is taken as free, which leaves out any weaker binding.

##### Its transition levels

Its lowest states cross where E_F = (−3.69 − (−8.88))/1 = 5.19 eV, from +1 to 0.

#### The H interstitial, from void 6

##### Charge +1

VASP printed this energy after each step of the relaxation, in eV, and then these last iterations.

```
   1 F= -.72959273E+03 E0= -.72959273E+03  d E =-.309884E-22
   1 F= -.72783938E+03 E0= -.72783938E+03  d E =-.727839E+03
   2 F= -.72977088E+03 E0= -.72977088E+03  d E =-.729771E+03
   3 F= -.72965109E+03 E0= -.72965109E+03  d E =-.729651E+03
   4 F= -.72990606E+03 E0= -.72990606E+03  d E =-.729906E+03
   5 F= -.72977839E+03 E0= -.72977839E+03  d E =-.729778E+03
   6 F= -.72992009E+03 E0= -.72992009E+03  d E =-.729920E+03
   7 F= -.72992214E+03 E0= -.72992214E+03  d E =-.729922E+03
   8 F= -.72991663E+03 E0= -.72991663E+03  d E =-.729917E+03
   9 F= -.72987353E+03 E0= -.72987353E+03  d E =-.729874E+03
  10 F= -.72994839E+03 E0= -.72994839E+03  d E =-.729948E+03
  11 F= -.72992996E+03 E0= -.72992996E+03  d E =-.729930E+03
  12 F= -.72996214E+03 E0= -.72996214E+03  d E =-.729962E+03
  13 F= -.72992881E+03 E0= -.72992881E+03  d E =-.729929E+03
  14 F= -.72998515E+03 E0= -.72998515E+03  d E =-.729985E+03
  15 F= -.72996600E+03 E0= -.72996600E+03  d E =-.729966E+03
  16 F= -.72999038E+03 E0= -.72999038E+03  d E =-.729990E+03
  17 F= -.72996406E+03 E0= -.72996406E+03  d E =-.729964E+03
  18 F= -.72999361E+03 E0= -.72999361E+03  d E =-.729994E+03
  19 F= -.72998962E+03 E0= -.72998962E+03  d E =-.729990E+03
  20 F= -.72999417E+03 E0= -.72999417E+03  d E =-.729994E+03
  21 F= -.72998967E+03 E0= -.72998967E+03  d E =-.729990E+03
  22 F= -.72999481E+03 E0= -.72999481E+03  d E =-.729995E+03
  23 F= -.72998757E+03 E0= -.72998757E+03  d E =-.729988E+03
   1 F= -.72998756E+03 E0= -.72998756E+03  d E =-.827695E-31

       N       E                     dE             d eps       ncg     rms          rms(c)
DAV:   1    -0.729987566574E+03   -0.72999E+03   -0.10387E-04   232   0.480E-02    0.126E-02
DAV:   2    -0.729987564169E+03    0.24047E-05   -0.35798E-05   232   0.240E-02    0.102E-02
DAV:   3    -0.729987561779E+03    0.23904E-05   -0.25363E-05   232   0.239E-02    0.264E-03
DAV:   4    -0.729987562438E+03   -0.65989E-06   -0.77792E-06   232   0.123E-02
   1 F= -.72998756E+03 E0= -.72998756E+03  d E =-.827695E-31

  free  energy   TOTEN  =      -729.98756244 eV
  energy  without entropy=     -729.98756244  energy(sigma->0) =     -729.98756244
```

At this charge every ion could keep its nominal one. It started from PET-MAD's structure, slightly shaken. In 25 steps F fell by 0.39 eV, E0 ended at −729.9876 eV, and the largest force ended at 0.150 eV/Å. Its electrons are even in number, and this run had no unpaired spins. The relaxation and the second sampling of k took 13 min of wall time on 16 CPU cores.

Its atoms are H 1, B 2 to 25, O 26 to 67, Sr 68 to 71 and Sn 72 to 73. These are the relaxed atoms nearest to the defect, and any others that moved far.

| Atom | From the defect (Å) | Offset x, y, z (Å) | Moved (Å) |
|---|---|---|---|
| H1 (the defect's) | 0.00 | 0.00 0.00 0.00 |  |
| O58 | 0.99 | −0.81 0.30 −0.49 | 0.08 |
| O60 | 1.91 | 0.76 0.72 1.60 | 0.06 |
| O28 | 1.93 | 0.70 −1.78 0.27 | 0.04 |
| B20 | 2.10 | −0.93 1.84 −0.37 | 0.11 |
| B18 | 2.12 | −1.41 −0.84 −1.34 | 0.09 |
| O66 | 2.53 | 0.29 2.32 −0.95 | 0.02 |
| O55 | 2.53 | −0.26 −1.65 −1.90 | 0.02 |
| Sn73 | 2.59 | 2.22 0.63 −1.18 | 0.54 |
| Sr68 | 2.64 | −1.34 −1.12 1.99 | 0.17 |
| O64 | 2.65 | −1.06 2.17 1.09 | 0.04 |
| O33 | 2.70 | −2.13 −1.61 −0.39 | 0.04 |
| B11 | 2.72 | 0.65 −2.46 −0.96 | 0.02 |
| B25 | 2.80 | 0.12 1.90 2.06 | 0.01 |

VASP's levels round the last filled one were these, in eV.

```
 k-point     1 :       0.2300   -0.1880    0.2080
  band No.  band energies     occupation
    191       2.8841      2.00000
    192       2.9268      2.00000
    193       3.0058      2.00000
    194       3.0267      2.00000
    195       3.8957      2.00000
    196       4.1729      2.00000
    197       9.5128      0.00000
    198       9.6913      0.00000
    199       9.9258      0.00000
    200      10.2103      0.00000
    201      10.6385      0.00000
    202      10.7486      0.00000
```

The mean potential at the atoms differs from the perfect cell's so that +0.001 eV is added to each, and the perfect cell's highest filled level, 4.042 eV, is taken away. The shares are from VASP's projections on the atoms.

| Band | Level (eV) | Filling | Atoms spanned | Largest shares |
|---|---|---|---|---|
| 196 | 0.13 | 1.00 | 8.8 | Sn73 26%, Sn72 16%, O66 7% |
| 197 | 5.47 | 0.00 | 2.3 | Sn72 65%, Sn73 7%, O49 4% |

VASP's potentials at the atoms were these, in eV.

```
       1 -37.2257       2 -29.6646       3 -30.2163       4 -29.6593       5 -30.1864
       6 -29.9869       7 -30.0278       8 -30.0945       9 -30.1980      10 -29.9310
      11 -30.1850      12 -29.8811      13 -30.0264      14 -29.7309      15 -30.1013
      16 -29.6077      17 -30.0251      18 -30.1350      19 -30.0356      20 -30.1680
      21 -30.1920      22 -30.0472      23 -30.1297      24 -30.0168      25 -30.0418
      26 -73.9399      27 -75.0331      28 -73.9660      29 -75.1278      30 -73.5149
      31 -74.0840      32 -74.1064      33 -74.0963      34 -75.2172      35 -74.0743
      36 -75.0138      37 -74.0436      38 -74.0720      39 -73.9726      40 -74.4534
      41 -73.8560      42 -75.1030      43 -75.1241      44 -73.8237      45 -74.5221
      46 -74.4747      47 -74.0101      48 -74.9633      49 -73.9629      50 -75.2256
      51 -73.5974      52 -74.1226      53 -74.1027      54 -73.9649      55 -75.3044
      56 -74.5310      57 -74.9762      58 -75.7544      59 -74.1011      60 -73.9360
      61 -74.4423      62 -73.8292      63 -75.1684      64 -75.1941      65 -74.3581
      66 -74.2666      67 -73.9973      68 -38.8975      69 -38.9184      70 -38.8520
      71 -38.9999      72-106.7401      73-106.7135
```

The point-charge model gives +0.108 eV for the images. Beyond 4.32 Å the 36 far atoms' potentials differ from the model's by +0.034 V, with a scatter of 0.144 V. So E_corr = 0.108 − (+1)(0.034) = +0.074 eV.

E_defect − E_perfect = −729.9876 − (−720.8383) = −9.149 eV.

With the second sampling of k the same atoms gave this.

```
   1 F= -.72987219E+03 E0= -.72987219E+03  d E =-.600856E-47
```

There the difference is −729.8722 − (−720.7272) = −9.145 eV. The error bar is √(0.004² + 0.144² + 0.013²), which is rounded to 0.15 eV.

Against the pure elements, with E_F = 0, E_f = −9.149 + (0.074) − (−3.410) + (+1)(3.495) = −2.17 ± 0.15 eV. It becomes −2.17 − (−0.36) = −1.81 eV when O-rich and −2.17 − (0.00) = −2.17 eV when O-poor.

##### Charge 0

VASP printed this energy after each step of the relaxation, in eV, and then these last iterations.

```
   1 F= -.71981823E+03 E0= -.71981823E+03  d E =-.915662E-09  mag=     1.0000
   1 F= -.72050435E+03 E0= -.72050435E+03  d E =-.720504E+03  mag=     1.0061
   2 F= -.72055375E+03 E0= -.72055375E+03  d E =-.720554E+03  mag=     0.9952
   3 F= -.72081072E+03 E0= -.72081072E+03  d E =-.720811E+03  mag=     1.0045
   4 F= -.72073909E+03 E0= -.72073909E+03  d E =-.720739E+03  mag=     1.0000
   5 F= -.72117562E+03 E0= -.72117562E+03  d E =-.721176E+03  mag=     1.0006
   6 F= -.72126164E+03 E0= -.72126164E+03  d E =-.721262E+03  mag=     1.0000
   7 F= -.72120257E+03 E0= -.72120257E+03  d E =-.721203E+03  mag=     0.9998
   8 F= -.72133118E+03 E0= -.72133118E+03  d E =-.721331E+03  mag=     0.9996
   9 F= -.72133038E+03 E0= -.72133038E+03  d E =-.721330E+03  mag=     1.0002
  10 F= -.72134270E+03 E0= -.72134270E+03  d E =-.721343E+03  mag=     1.0000
  11 F= -.72133477E+03 E0= -.72133477E+03  d E =-.721335E+03  mag=     0.9997
  12 F= -.72135201E+03 E0= -.72135201E+03  d E =-.721352E+03  mag=     1.0001
  13 F= -.72132843E+03 E0= -.72132843E+03  d E =-.721328E+03  mag=     1.0001
  14 F= -.72137535E+03 E0= -.72137535E+03  d E =-.721375E+03  mag=     1.0000
  15 F= -.72136244E+03 E0= -.72136244E+03  d E =-.721362E+03  mag=     1.0001
  16 F= -.72137651E+03 E0= -.72137651E+03  d E =-.721377E+03  mag=     0.9999
  17 F= -.72136114E+03 E0= -.72136114E+03  d E =-.721361E+03  mag=     0.9999
  18 F= -.72138480E+03 E0= -.72138480E+03  d E =-.721385E+03  mag=     1.0000
  19 F= -.72135926E+03 E0= -.72135926E+03  d E =-.721359E+03  mag=     0.9998
  20 F= -.72139676E+03 E0= -.72139676E+03  d E =-.721397E+03  mag=     1.0001
  21 F= -.72138883E+03 E0= -.72138883E+03  d E =-.721389E+03  mag=     1.0001
  22 F= -.72140401E+03 E0= -.72140401E+03  d E =-.721404E+03  mag=     1.0000
  23 F= -.72139128E+03 E0= -.72139128E+03  d E =-.721391E+03  mag=     1.0001
  24 F= -.72141225E+03 E0= -.72141225E+03  d E =-.721412E+03  mag=     1.0001
  25 F= -.72140396E+03 E0= -.72140396E+03  d E =-.721404E+03  mag=     1.0000
  26 F= -.72142317E+03 E0= -.72142317E+03  d E =-.721423E+03  mag=     0.9999
  27 F= -.72141250E+03 E0= -.72141250E+03  d E =-.721412E+03  mag=     1.0001
  28 F= -.72143899E+03 E0= -.72143899E+03  d E =-.721439E+03  mag=     1.0000
  29 F= -.72141497E+03 E0= -.72141497E+03  d E =-.721415E+03  mag=     1.0000
  30 F= -.72145099E+03 E0= -.72145099E+03  d E =-.721451E+03  mag=     1.0000
  31 F= -.72147023E+03 E0= -.72147023E+03  d E =-.721470E+03  mag=     1.0000
  32 F= -.72150028E+03 E0= -.72150028E+03  d E =-.721500E+03  mag=     1.0000
  33 F= -.72152348E+03 E0= -.72152348E+03  d E =-.721523E+03  mag=     1.0000
  34 F= -.72154272E+03 E0= -.72154272E+03  d E =-.721543E+03  mag=     1.0000
  35 F= -.72158948E+03 E0= -.72158948E+03  d E =-.721589E+03  mag=     1.0000
  36 F= -.72158247E+03 E0= -.72158247E+03  d E =-.721582E+03  mag=     1.0000
  37 F= -.72154760E+03 E0= -.72154760E+03  d E =-.721548E+03  mag=     1.0000
  38 F= -.72149533E+03 E0= -.72149533E+03  d E =-.721495E+03  mag=     1.0000
  39 F= -.72165424E+03 E0= -.72165424E+03  d E =-.721654E+03  mag=     1.0000
  40 F= -.72166868E+03 E0= -.72166868E+03  d E =-.721669E+03  mag=     1.0000
  41 F= -.72167079E+03 E0= -.72167079E+03  d E =-.721671E+03  mag=     1.0000
  42 F= -.72167964E+03 E0= -.72167964E+03  d E =-.721680E+03  mag=     1.0000
  43 F= -.72167676E+03 E0= -.72167676E+03  d E =-.721677E+03  mag=     1.0000
  44 F= -.72168680E+03 E0= -.72168680E+03  d E =-.721687E+03  mag=     1.0000
  45 F= -.72168175E+03 E0= -.72168175E+03  d E =-.721682E+03  mag=     1.0000
  46 F= -.72169144E+03 E0= -.72169144E+03  d E =-.721691E+03  mag=     1.0000
  47 F= -.72168343E+03 E0= -.72168343E+03  d E =-.721683E+03  mag=     1.0000
  48 F= -.72169610E+03 E0= -.72169610E+03  d E =-.721696E+03  mag=     1.0000
  49 F= -.72168572E+03 E0= -.72168572E+03  d E =-.721686E+03  mag=     1.0000
  50 F= -.72169956E+03 E0= -.72169956E+03  d E =-.721700E+03  mag=     1.0000
  51 F= -.72168773E+03 E0= -.72168773E+03  d E =-.721688E+03  mag=     1.0000
  52 F= -.72170222E+03 E0= -.72170222E+03  d E =-.721702E+03  mag=     1.0000
  53 F= -.72169092E+03 E0= -.72169092E+03  d E =-.721691E+03  mag=     1.0000
  54 F= -.72170495E+03 E0= -.72170495E+03  d E =-.721705E+03  mag=     1.0000
  55 F= -.72169640E+03 E0= -.72169640E+03  d E =-.721696E+03  mag=     1.0000
  56 F= -.72170755E+03 E0= -.72170755E+03  d E =-.721708E+03  mag=     1.0000
  57 F= -.72170132E+03 E0= -.72170132E+03  d E =-.721701E+03  mag=     1.0000
  58 F= -.72171045E+03 E0= -.72171045E+03  d E =-.721710E+03  mag=     1.0000
  59 F= -.72170582E+03 E0= -.72170582E+03  d E =-.721706E+03  mag=     1.0000
   1 F= -.72170580E+03 E0= -.72170580E+03  d E =-.302556E-13  mag=     1.0000

       N       E                     dE             d eps       ncg     rms          rms(c)
DAV:   1    -0.721705806575E+03   -0.72171E+03   -0.26088E-04   512   0.745E-02    0.206E-02
DAV:   2    -0.721705799974E+03    0.66007E-05   -0.86377E-05   448   0.374E-02    0.159E-02
DAV:   3    -0.721705796054E+03    0.39200E-05   -0.80479E-05   448   0.395E-02    0.630E-03
DAV:   4    -0.721705796291E+03   -0.23685E-06   -0.19199E-05   448   0.203E-02
   1 F= -.72170580E+03 E0= -.72170580E+03  d E =-.302556E-13  mag=     1.0000

  free  energy   TOTEN  =      -721.70579629 eV
  energy  without entropy=     -721.70579629  energy(sigma->0) =     -721.70579629
```

It has 1 electron more than the nominal charges would give. It started from PET-MAD's structure, with the bonds round one or two ions bent to hold the extra charge, slightly shaken. In 61 steps F fell by 1.89 eV, E0 ended at −721.7058 eV, and the largest force ended at 0.124 eV/Å. The cell's moment is 1.00 μB. The relaxation and the second sampling of k took 46 min of wall time on 16 CPU cores.

Its atoms are H 1, B 2 to 25, O 26 to 67, Sr 68 to 71 and Sn 72 to 73. These are the relaxed atoms nearest to the defect, and any others that moved far or hold much spin, with the moments that VASP found in their spheres.

| Atom | From the defect (Å) | Offset x, y, z (Å) | Moved (Å) | Moment (μB) |
|---|---|---|---|---|
| H1 (the defect's) | 0.00 | 0.00 0.00 0.00 |  | 0.18 |
| Sn73 | 1.72 | 0.08 1.50 −0.84 | 0.39 | 0.34 |
| O28 | 1.89 | −1.29 −1.24 0.59 | 0.22 | 0.05 |
| O29 | 2.25 | 0.13 −1.86 −1.26 | 0.06 | 0.01 |
| O54 | 2.31 | 2.11 −0.94 −0.12 | 0.10 | 0.01 |
| B11 | 2.33 | −1.28 −1.81 −0.69 | 0.08 | 0.00 |
| B2 | 2.33 | −0.40 −1.58 1.67 | 0.08 | 0.00 |
| O30 | 2.45 | 0.18 −0.48 2.40 | 0.05 | 0.00 |
| B17 | 2.48 | 1.31 −2.08 −0.31 | 0.05 | 0.00 |
| O60 | 2.63 | −1.11 1.47 1.88 | 0.02 | 0.00 |
| B16 | 2.67 | 0.08 0.95 2.49 | 0.05 | 0.00 |
| O48 | 2.77 | 0.75 −2.45 1.06 | 0.04 | 0.00 |
| O55 | 2.86 | −2.17 −0.95 −1.61 | 0.02 | 0.00 |
| O58 | 2.87 | −2.67 1.03 −0.26 | 0.04 | 0.00 |

VASP's levels round the last filled one were these, in eV.

```
 spin component 1
 k-point     1 :       0.2300   -0.1880    0.2080
  band No.  band energies     occupation
    192       2.8791      1.00000
    193       2.9967      1.00000
    194       3.0114      1.00000
    195       3.2426      1.00000
    196       4.0174      1.00000
    197       6.1867      1.00000
    198       9.5257      0.00000
    199       9.8244      0.00000
    200      10.1564      0.00000
    201      10.3757      0.00000
    202      10.5989      0.00000
    203      11.3311      0.00000
 spin component 2
 k-point     1 :       0.2300   -0.1880    0.2080
  band No.  band energies     occupation
    191       2.8660      1.00000
    192       2.8946      1.00000
    193       3.0093      1.00000
    194       3.0341      1.00000
    195       3.4255      1.00000
    196       4.0413      1.00000
    197       7.5650      0.00000
    198       9.5457      0.00000
    199       9.9863      0.00000
    200      10.2855      0.00000
    201      10.5340      0.00000
    202      10.8004      0.00000
```

The mean potential at the atoms differs from the perfect cell's so that −0.010 eV is added to each, and the perfect cell's highest filled level, 4.042 eV, is taken away. The shares are from VASP's projections on the atoms.

| Spin | Band | Level (eV) | Filling | Atoms spanned | Largest shares |
|---|---|---|---|---|---|
| up | 197 | 2.13 | 1.00 | 4.1 | Sn73 45%, H1 15%, O66 8% |
| up | 198 | 5.47 | 0.00 | 2.3 | Sn72 66%, O67 6%, Sn73 5% |
| down | 196 | −0.01 | 1.00 | 5.6 | Sn72 39%, O45 8%, O67 8% |
| down | 197 | 3.51 | 0.00 | 3.5 | Sn73 50%, H1 17%, O66 7% |

E_defect − E_perfect = −721.7058 − (−720.8383) = −0.867 eV.

With the second sampling of k the same atoms gave this.

```
   1 F= -.72159376E+03 E0= -.72159376E+03  d E =-.110032E-21  mag=     1.0000
```

There the difference is −721.5938 − (−720.7272) = −0.867 eV. The error bar is √(0.001² + 0.038²), which is rounded to 0.04 eV.

Against the pure elements, with E_F = 0, E_f = −0.867 − (−3.410) = 2.54 ± 0.04 eV. It becomes 2.54 − (−0.36) = 2.90 eV when O-rich and 2.54 − (0.00) = 2.54 eV when O-poor.

##### Charge −1

VASP printed this energy after each step of the relaxation, in eV, and then these last iterations.

```
   1 F= -.70962844E+03 E0= -.70961864E+03  d E =-.195970E-01
   1 F= -.71094967E+03 E0= -.71094967E+03  d E =-.710950E+03
   2 F= -.71151005E+03 E0= -.71151005E+03  d E =-.711510E+03
   3 F= -.71204490E+03 E0= -.71204490E+03  d E =-.712045E+03
   4 F= -.71266818E+03 E0= -.71266818E+03  d E =-.712668E+03
   5 F= -.71331037E+03 E0= -.71331037E+03  d E =-.713310E+03
   6 F= -.71372135E+03 E0= -.71372135E+03  d E =-.713721E+03
   7 F= -.71369510E+03 E0= -.71369510E+03  d E =-.713695E+03
   8 F= -.71414785E+03 E0= -.71414785E+03  d E =-.714148E+03
   9 F= -.71377609E+03 E0= -.71377609E+03  d E =-.713776E+03
  10 F= -.71432838E+03 E0= -.71432838E+03  d E =-.714328E+03
  11 F= -.71412553E+03 E0= -.71412553E+03  d E =-.714126E+03
  12 F= -.71440260E+03 E0= -.71440260E+03  d E =-.714403E+03
  13 F= -.71436561E+03 E0= -.71436561E+03  d E =-.714366E+03
  14 F= -.71443097E+03 E0= -.71443097E+03  d E =-.714431E+03
  15 F= -.71440259E+03 E0= -.71440259E+03  d E =-.714403E+03
  16 F= -.71444185E+03 E0= -.71444185E+03  d E =-.714442E+03
  17 F= -.71443975E+03 E0= -.71443975E+03  d E =-.714440E+03
  18 F= -.71444566E+03 E0= -.71444566E+03  d E =-.714446E+03
  19 F= -.71444223E+03 E0= -.71444223E+03  d E =-.714442E+03
  20 F= -.71444922E+03 E0= -.71444922E+03  d E =-.714449E+03
  21 F= -.71444030E+03 E0= -.71444030E+03  d E =-.714440E+03
  22 F= -.71445171E+03 E0= -.71445171E+03  d E =-.714452E+03
  23 F= -.71444065E+03 E0= -.71444065E+03  d E =-.714441E+03
  24 F= -.71445389E+03 E0= -.71445389E+03  d E =-.714454E+03
  25 F= -.71444421E+03 E0= -.71444421E+03  d E =-.714444E+03
  26 F= -.71445563E+03 E0= -.71445563E+03  d E =-.714456E+03
  27 F= -.71444514E+03 E0= -.71444514E+03  d E =-.714445E+03
  28 F= -.71445735E+03 E0= -.71445735E+03  d E =-.714457E+03
  29 F= -.71444991E+03 E0= -.71444991E+03  d E =-.714450E+03
   1 F= -.71444985E+03 E0= -.71444985E+03  d E =-.228576E-41

       N       E                     dE             d eps       ncg     rms          rms(c)
DAV:   1    -0.714449876889E+03   -0.71445E+03   -0.45946E-04   320   0.924E-02    0.302E-02
DAV:   2    -0.714449853736E+03    0.23152E-04   -0.11749E-04   224   0.498E-02    0.193E-02
DAV:   3    -0.714449858623E+03   -0.48873E-05   -0.24605E-04   232   0.577E-02    0.161E-02
DAV:   4    -0.714449853012E+03    0.56109E-05   -0.45670E-05   224   0.349E-02
   1 F= -.71444985E+03 E0= -.71444985E+03  d E =-.228576E-41

  free  energy   TOTEN  =      -714.44985301 eV
  energy  without entropy=     -714.44985301  energy(sigma->0) =     -714.44985301
```

It has 2 electrons more than the nominal charges would give. It started from PET-MAD's structure, slightly shaken. In 31 steps F fell by 4.82 eV, E0 ended at −714.4498 eV, and the largest force ended at 0.155 eV/Å. Its electrons are even in number, and this run had no unpaired spins. The relaxation and the second sampling of k took 25 min of wall time on 16 CPU cores.

Its atoms are H 1, B 2 to 25, O 26 to 67, Sr 68 to 71 and Sn 72 to 73. These are the relaxed atoms nearest to the defect, and any others that moved far.

| Atom | From the defect (Å) | Offset x, y, z (Å) | Moved (Å) |
|---|---|---|---|
| H1 (the defect's) | 0.00 | 0.00 0.00 0.00 |  |
| Sn73 | 1.64 | 1.35 0.70 0.62 | 0.38 |
| O55 | 1.99 | −1.04 −1.60 −0.55 | 0.05 |
| O40 | 2.00 | 0.15 −0.02 −1.99 | 0.31 |
| O58 | 2.05 | −1.78 0.40 0.93 | 0.32 |
| B18 | 2.29 | −2.19 −0.67 0.08 | 0.07 |
| B21 | 2.38 | −0.49 −1.24 −1.97 | 0.07 |
| B11 | 2.39 | −0.10 −2.36 0.38 | 0.05 |
| O28 | 2.39 | −0.04 −1.73 1.64 | 0.06 |
| O66 | 2.44 | −0.46 2.36 0.41 | 0.05 |
| B20 | 2.67 | −1.70 1.81 0.97 | 0.03 |
| O29 | 2.75 | 1.31 −2.40 −0.21 | 0.05 |
| B22 | 2.98 | 1.05 0.82 −2.66 | 0.06 |
| O65 | 2.99 | 1.58 1.82 −1.76 | 0.10 |

VASP's levels round the last filled one were these, in eV.

```
 k-point     1 :       0.2300   -0.1880    0.2080
  band No.  band energies     occupation
    192       2.9317      2.00000
    193       3.0465      2.00000
    194       3.0940      2.00000
    195       3.5374      2.00000
    196       3.9303      2.00000
    197       6.5955      2.00000
    198       9.3390      0.00000
    199       9.9087      0.00000
    200      10.0840      0.00000
    201      10.4002      0.00000
    202      10.6351      0.00000
    203      11.2029      0.00000
```

The mean potential at the atoms differs from the perfect cell's so that −0.008 eV is added to each, and the perfect cell's highest filled level, 4.042 eV, is taken away. The shares are from VASP's projections on the atoms.

| Band | Level (eV) | Filling | Atoms spanned | Largest shares |
|---|---|---|---|---|
| 197 | 2.55 | 1.00 | 3.4 | Sn73 49%, H1 20%, O46 6% |
| 198 | 5.29 | 0.00 | 2 | Sn72 69%, O67 5%, O61 4% |

VASP's potentials at the atoms were these, in eV.

```
       1 -31.1306       2 -29.9046       3 -30.2646       4 -29.8600       5 -30.0419
       6 -29.9274       7 -30.2289       8 -30.0381       9 -30.3874      10 -30.2385
      11 -30.1853      12 -30.1232      13 -30.2591      14 -29.9110      15 -30.2570
      16 -29.8928      17 -30.1314      18 -29.7378      19 -30.1245      20 -29.7955
      21 -30.0575      22 -29.8166      23 -30.2031      24 -29.9770      25 -30.2356
      26 -74.1589      27 -75.1291      28 -73.9250      29 -75.2063      30 -73.7299
      31 -74.2975      32 -74.1759      33 -73.8598      34 -75.1882      35 -74.1390
      36 -75.0686      37 -73.9224      38 -74.2323      39 -74.1101      40 -73.7440
      41 -73.9191      42 -75.3025      43 -75.2116      44 -74.2500      45 -74.5011
      46 -73.9368      47 -74.1956      48 -75.1244      49 -74.0242      50 -75.1682
      51 -73.7568      52 -74.2653      53 -74.1960      54 -74.0461      55 -74.8571
      56 -74.1301      57 -75.2245      58 -73.5240      59 -73.9860      60 -74.1251
      61 -74.6618      62 -73.9693      63 -75.1806      64 -75.0893      65 -73.8608
      66 -74.1952      67 -74.0397      68 -39.0128      69 -39.2923      70 -39.0708
      71 -39.2947      72-106.9763      73-105.3074
```

Sn73, 1.6 Å away, lies 1.5 V from the far atoms' median. So the alignment leaves out B5.

The point-charge model gives +0.108 eV for the images. Beyond 4.32 Å the 27 remaining far atoms' potentials differ from the model's by +0.056 V, with a scatter of 0.087 V. So E_corr = 0.108 − (−1)(0.056) = +0.164 eV.

E_defect − E_perfect = −714.4498 − (−720.8383) = 6.388 eV.

With the second sampling of k the same atoms gave this.

```
   1 F= -.71437281E+03 E0= -.71437281E+03  d E =-.748167E-51
```

There the difference is −714.3728 − (−720.7272) = 6.354 eV. The error bar is √(0.034² + 0.087² + 0.013²), which is rounded to 0.10 eV.

Against the pure elements, with E_F = 0, E_f = 6.388 + (0.164) − (−3.410) + (−1)(3.495) = 6.47 ± 0.10 eV. It becomes 6.47 − (−0.36) = 6.83 eV when O-rich and 6.47 − (0.00) = 6.47 eV when O-poor.

##### Its transition levels

Its lowest states cross where E_F = (6.47 − (−2.17))/2 = 4.32 eV, from +1 to −1.

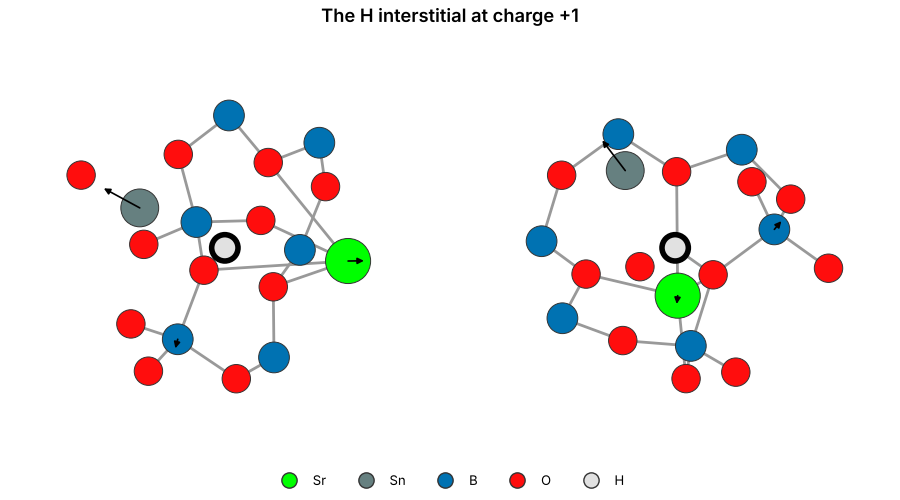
The relaxed atoms within 3.3 Å of the H interstitial at charge +1, in two views. The defect's own atom has a thick black ring. An arrow starts at an atom's new place and shows the move that brought it there, 2 times enlarged, where that is over 0.1 Å.

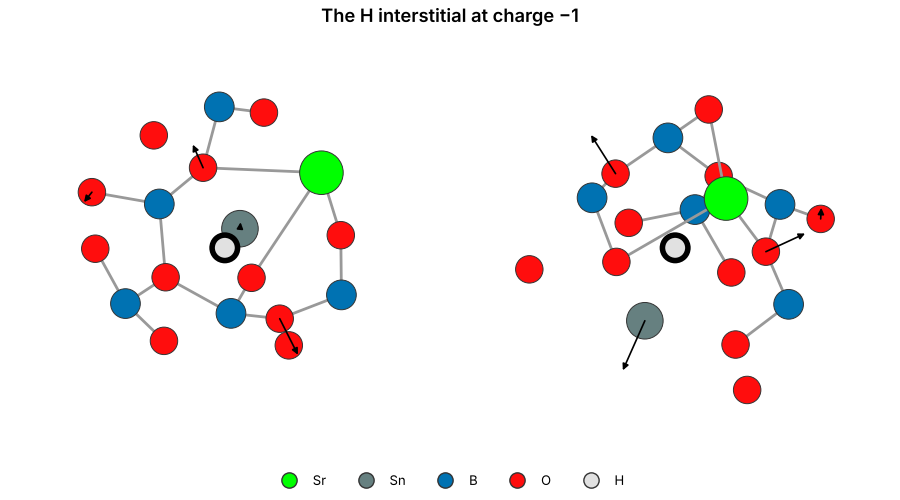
The relaxed atoms within 3.4 Å of the H interstitial at charge −1, in two views. The defect's own atom has a thick black ring. An arrow starts at an atom's new place and shows the move that brought it there, 3 times enlarged, where that is over 0.1 Å.

### All the dopants' energies

| Dopant | Charge | O-rich (eV) | O-poor (eV) | Error bar (eV) |
|---|---|---|---|---|
| Ag-on-Sn substitute | 0 | 2.06 | 2.97 | 0.06 |
| Ag-on-Sn substitute | −1 | 2.80 | 3.71 | 0.10 |
| Ag-on-Sr substitute | 0 | 1.77 | 2.68 | 0.02 |
| Ag-on-Sr substitute | −1 | 2.64 | 3.55 | 0.08 |
| N-on-O substitute | +1 | 1.29 | 1.75 | 0.19 |
| N-on-O substitute | 0 | 1.93 | 2.39 | 0.01 |
| N-on-O substitute | −1 | 3.19 | 3.65 | 0.13 |
| F-on-O substitute | +1 | −1.48 | −1.93 | 0.08 |
| F-on-O substitute | 0 | 3.86 | 3.41 | 0.02 |
| F-on-O substitute | −1 | 7.97 | 7.52 | 0.13 |
| Si-on-B substitute | +1 | −0.84 | −1.30 | 0.13 |
| La-on-Sn substitute | +1 | −3.99 | −4.44 | 0.13 |
| La-on-Sn substitute | 0 | 1.20 | 0.74 | 0.05 |
| H interstitial | +1 | −1.81 | −2.17 | 0.15 |
| H interstitial | 0 | 2.90 | 2.54 | 0.04 |
| H interstitial | −1 | 6.83 | 6.47 | 0.10 |

These are for a Fermi level at the valence band's top. A value that stays negative at the crystal's own Fermi level means that the dopant would alloy with it, or form a compound that wasn't counted.

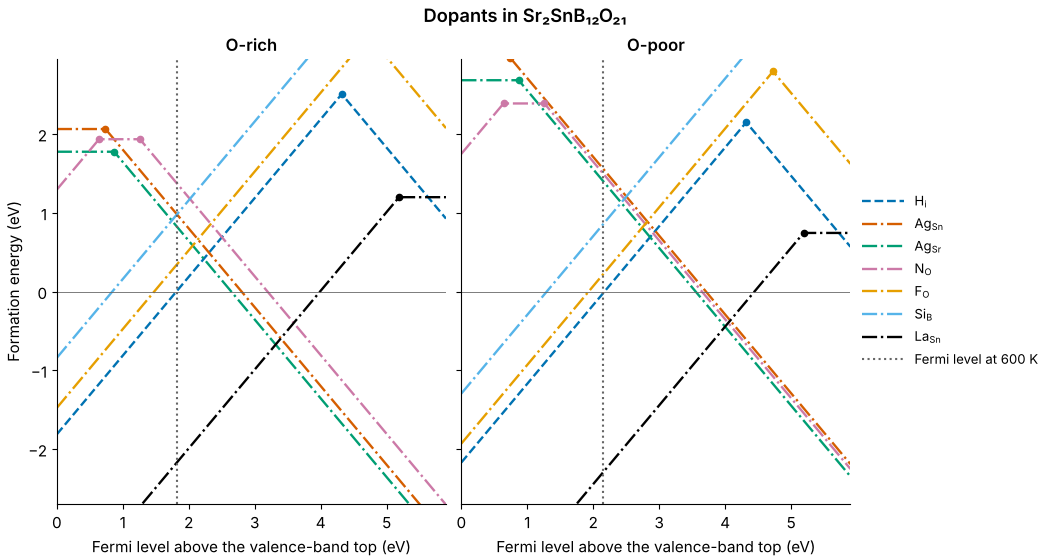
Each dopant's formation energy against the Fermi level, in the lowest of the charge states that gave an energy, under O-rich and O-poor conditions. A line's slope is the charge, and a dot is a transition level. Each dopant is as rich as its element and the binaries that were calculated allow, and its subscript is the site that it takes, or i between the sites. The dotted line is the Fermi level at which the undoped crystal is neutral at 600 K. Lines above 2.9 eV or below −2.7 eV are cut off.

| Dopant | Transition levels (eV above the valence band's top) |
|---|---|
| Ag-on-Sn substitute | (0/−1) at 0.74 ± 0.11; at 0 the hole is mainly on a host Sn |
| Ag-on-Sr substitute | (0/−1) at 0.87 ± 0.08; at 0 the hole is mainly on a host Sn |
| N-on-O substitute | (+1/0) at 0.64 ± 0.19; (0/−1) at 1.26 ± 0.13; at +1 a hole is mainly on a host Sn |
| F-on-O substitute | (+1/−1) at 4.73 ± 0.08; at −1 an electron is mainly on a host Sn |
| Si-on-B substitute | only +1 is known (no energy for charge 0) |
| La-on-Sn substitute | (+1/0) at 5.19 ± 0.12; at 0 the electron is mainly on a host Sn |
| H interstitial | (+1/−1) at 4.32 ± 0.09; at −1 an electron is mainly on a host Sn |

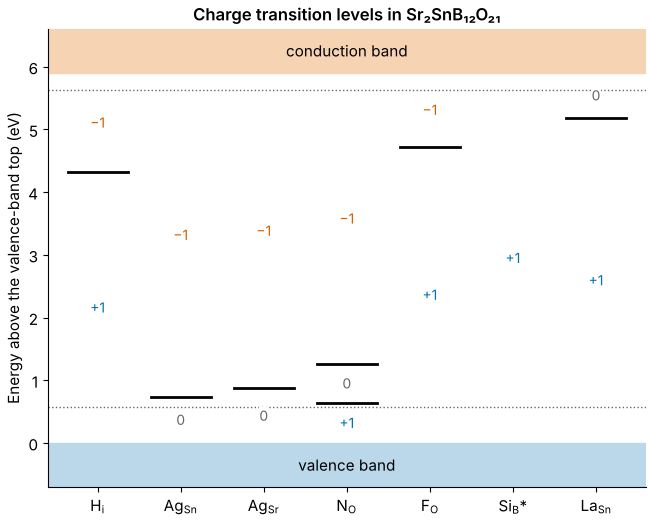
Each dopant's transition levels in the gap, as black bars, with the charge that it takes for a Fermi level between them. Only some charges were tried, so a level can be missing, most of all for a dear defect. One without a bar keeps one of those charges across the gap, and a range too narrow for a label has none. A star marks one for which some charge gave no energy, so that its levels may be incomplete or misplaced. The band edges are HSE06's, and the dotted lines are those of r²SCAN+rVV10.

### What doping would give

For each dopant the neutrality of the crystal was solved again, with 1.0×10¹⁸ of its atoms per cm³ put in whether or not they would dissolve. The native defects reach equilibrium with them at 600 K, and all are then frozen and cooled to 300 K. Where native defects are cheap they take up a dopant's charge, and the carriers stay near the undoped crystal's, which has 6.0×10⁰ holes and under 1 electrons per cm³ when O-rich and under 1 holes and under 1 electrons per cm³ when O-poor. Holes are taken to trap themselves, by 0.55 ± 0.09 eV with HSE06's edge, though with the semilocal edge they wouldn't, and those that have aren't counted as free. Electrons are taken to trap themselves, by 0.26 ± 0.10 eV with HSE06's edge, though with the semilocal edge they wouldn't, and those that have aren't counted as free.

| Dopant | Condition | Fermi level at 600 K (eV) | Commonest native defect (cm⁻³) | Fermi level at 300 K (eV) | Free holes (cm⁻³) | Free electrons (cm⁻³) | Self-trapped carriers (cm⁻³) | The sought free carrier, middle 68% of 150 draws from the error bars |
|---|---|---|---|---|---|---|---|---|
| Ag-on-Sn substitute | O-rich | 1.15 | Sr-on-Sn antisite, 1.9×10²¹ | 0.86 | 2.0×10⁶ | under 1 | 2.4×10¹⁶ | holes, 3.9×10³ to 7.9×10⁶ |
| Ag-on-Sn substitute | O-poor | 1.60 | Sr-on-Sn antisite, 1.9×10²¹ | 1.08 | 3.1×10² | under 1 | 3.8×10¹² | holes, under 1 to 2.7×10³ |
| Ag-on-Sr substitute | O-rich | 1.15 | Sr-on-Sn antisite, 1.9×10²¹ | 0.95 | 5.0×10⁴ | under 1 | 6.1×10¹⁴ | holes, 4.4×10² to 8.7×10⁵ |
| Ag-on-Sr substitute | O-poor | 1.60 | Sr-on-Sn antisite, 1.9×10²¹ | 1.18 | 7.6×10⁰ | under 1 | 9.3×10¹⁰ | holes, under 1 to 3.1×10² |
| N-on-O substitute | O-rich | 1.19 | Sr-on-Sn antisite, 1.9×10²¹ | 1.22 | 1.5×10⁰ | under 1 | 1.9×10¹⁰ | holes, under 1 to 5.2×10² |
| N-on-O substitute | O-poor | 1.60 | Sr-on-Sn antisite, 1.9×10²¹ | 1.43 | under 1 | under 1 | 6.1×10⁶ | holes, under 1 |
| F-on-O substitute | O-rich | 2.25 | Sr-on-Sn antisite, 1.9×10²¹ | 1.63 | under 1 | under 1 | 2.2×10³ | electrons, under 1 |
| F-on-O substitute | O-poor | 2.70 | Sr-on-Sn antisite, 1.9×10²¹ | 1.86 | under 1 | under 1 | under 1 | electrons, under 1 |
| Si-on-B substitute | O-rich | 2.25 | Sr-on-Sn antisite, 1.9×10²¹ | 1.63 | under 1 | under 1 | 2.2×10³ | electrons, under 1 |
| Si-on-B substitute | O-poor | 2.70 | Sr-on-Sn antisite, 1.9×10²¹ | 1.86 | under 1 | under 1 | under 1 | electrons, under 1 |
| La-on-Sn substitute | O-rich | 2.25 | Sr-on-Sn antisite, 1.9×10²¹ | 1.63 | under 1 | under 1 | 2.2×10³ | electrons, under 1 |
| La-on-Sn substitute | O-poor | 2.70 | Sr-on-Sn antisite, 1.9×10²¹ | 1.86 | under 1 | under 1 | under 1 | electrons, under 1 |
| H interstitial | O-rich | 2.25 | Sr-on-Sn antisite, 1.9×10²¹ | 1.63 | under 1 | under 1 | 2.2×10³ | electrons, under 1 |
| H interstitial | O-poor | 2.70 | Sr-on-Sn antisite, 1.9×10²¹ | 1.86 | under 1 | under 1 | under 1 | electrons, under 1 |

### Limits

Each dopant was tried on one site, from one start for each charge, or from two spin states for a second carrier on an anion or in a d shell, and all of hydrogen's charges started from its neutral structure. One that would rather sit elsewhere, or pair with a native defect, could compensate itself, and that wasn't tested. The error bars leave out the cell's size and the functional. The levels and the carriers lack the Si-on-B substitute at 0, for which no run reached a usable energy. A missing state could change that dopant's free carriers either way.
